# Simulated properties of Sr3Y13Al4, polymorph F2

Sr3Y13Al4 is treated as an alloy, with no charges. A structure search gave the polymorphs and their orderings their names. “The learned potential” is the interatomic potential of that search. PET-MAD and PET-OMat are open learned potentials, and are named wherever they're used. Our DFT code, like VASP, is a plane-wave DFT code. These logs supplement a report on the compound, whose other calculations supply the inputs that aren't derived here.

F2-1, one ordering of polymorph F2, as relaxed in r²SCAN+rVV10 with no U, in fractional coordinates:
Cm; a 12.681, b 3.761, c 26.693, α 90.0, β 94.4, γ 90.0
Sr 2a 0.424 0.000 0.237
Sr 2a 0.150 0.000 0.154
Sr 2a 0.194 0.500 0.307
Y 2a 0.243 0.000 0.426
Y 2a 0.124 0.000 0.689
Y 2a 0.387 0.500 0.102
Y 2a 0.494 0.500 0.837
Y 2a 0.475 0.500 0.383
Y 2a 0.462 0.000 0.607
Y 2a 0.219 0.000 0.024
Y 2a 0.157 0.500 0.921
Y 2a 0.182 0.000 0.556
Y 2a 0.435 0.500 0.969
Y 2a 0.403 0.500 0.504
Y 2a 0.394 0.000 0.728
Y 2a 0.223 0.500 0.798
Al 2a 0.333 0.000 0.884
Al 2a 0.284 0.500 0.642
Al 2a 0.041 0.500 0.053
Al 2a 0.078 0.500 0.470
Sr has 9 or 12 neighbours at 3.51–4.48 Å (uncounted ones from 3.50, among them Al); Y has 11 to 14 neighbours at 3.08–4.06 Å (uncounted ones from 3.92); Al has 8 neighbours at 3.08–3.50 Å.

A calculation below may use another cell or other axes, or relax the structure again.

## Charges and bonding of Sr3Y13Al4 in polymorph F2

Values are weighted means over 2 orderings of this polymorph, ordering F2-1 (Cm) (97%) and ordering F2-3 (P1) (3%), which together stand for 100% of its weight at 300 K. Each one's share includes the orderings that it stands for, which have no DFT of their own.

Bader's analysis divides space at the surfaces across which the electron density has no gradient, so that each nucleus has a basin. The basins were found in the density of all electrons, rebuilt from the projector-augmented waves, with the weights of Yu and Trinkle in critic2. The smooth valence density was then added up in them, since a grid can't resolve the cusps at the nuclei.

### Ordering F2-1 (Cm)

The cell has 20 atoms, and these vectors in Å, which fix the axes x, y and z and all fractional coordinates: a₁ = (0.0000, -3.7608, 0.0000); a₂ = (-6.3403, 1.8804, 0.0259); a₃ = (1.9497, 0.0000, -26.6212). The density is that of r²SCAN+rVV10 in VASP at 600 eV, on a 9×5×2 mesh of k-points, and is tabulated on a grid of 64×120×450 points.

```
       N       E                     dE             d eps       ncg     rms          rms(c)
DAV:   1    -0.125210682490E+04   -0.12521E+04   -0.79345E+03 15712   0.118E+02    0.187E+02
DAV:   2    -0.286097467507E+04   -0.16089E+04   -0.42120E+04 18344   0.284E+02    0.295E+02
DAV:   3    -0.292857157201E+03    0.25681E+04   -0.14410E+04 15512   0.232E+02    0.135E+02
DAV:   4    -0.620980143261E+03   -0.32812E+03   -0.48841E+03 14880   0.114E+02    0.107E+02
DAV:   5    -0.505301706710E+03    0.11568E+03   -0.44049E+03 14528   0.550E+01    0.937E+01
DAV:   6    -0.352429510896E+03    0.15287E+03   -0.11601E+03 15384   0.366E+01    0.595E+01
DAV:   7    -0.351119962620E+03    0.13095E+01   -0.23766E+02 13912   0.203E+01    0.579E+01
DAV:   8    -0.356044201719E+03   -0.49242E+01   -0.47058E+01 13736   0.891E+00    0.618E+01
DAV:   9    -0.355991031511E+03    0.53170E-01   -0.35099E+00 14032   0.339E+00    0.550E+01
DAV:  10    -0.353439660495E+03    0.25514E+01   -0.15361E+01 14648   0.472E+00    0.470E+01
DAV:  11    -0.353672556130E+03   -0.23290E+00   -0.12608E+00 13648   0.264E+00    0.490E+01
DAV:  12    -0.353957885532E+03   -0.28533E+00   -0.31233E+00 13848   0.200E+00    0.513E+01
DAV:  13    -0.353431106444E+03    0.52678E+00   -0.12609E+00 13456   0.203E+00    0.512E+01
DAV:  14    -0.354165379232E+03   -0.73427E+00   -0.40478E-01 13088   0.102E+00    0.511E+01
DAV:  15    -0.352407160974E+03    0.17582E+01   -0.12916E+01 12480   0.559E+00    0.541E+01
DAV:  16    -0.362658623881E+03   -0.10251E+02   -0.40593E+01 14328   0.117E+01    0.963E+01
DAV:  17    -0.361299721860E+03    0.13589E+01   -0.49943E+00 13840   0.481E+00    0.968E+01
DAV:  18    -0.357815414811E+03    0.34843E+01   -0.16774E+00 13712   0.220E+00    0.924E+01
DAV:  19    -0.368222361695E+03   -0.10407E+02   -0.19161E+01 13424   0.714E+00    0.113E+02
DAV:  20    -0.367327665608E+03    0.89470E+00   -0.41549E+00 14080   0.379E+00    0.110E+02
DAV:  21    -0.365454574174E+03    0.18731E+01   -0.87659E-01 14520   0.173E+00    0.103E+02
DAV:  22    -0.360323729880E+03    0.51308E+01   -0.28915E+00 13832   0.303E+00    0.873E+01
DAV:  23    -0.355288134748E+03    0.50356E+01   -0.46100E+00 15088   0.341E+00    0.690E+01
DAV:  24    -0.351461236691E+03    0.38269E+01   -0.84096E+00 14448   0.421E+00    0.461E+01
DAV:  25    -0.351618103255E+03   -0.15687E+00   -0.81579E-01 14176   0.197E+00    0.487E+01
DAV:  26    -0.351591462468E+03    0.26641E-01   -0.37632E-02 15504   0.386E-01    0.480E+01
DAV:  27    -0.351729184975E+03   -0.13772E+00   -0.47886E-02 12712   0.280E-01    0.494E+01
DAV:  28    -0.351430392590E+03    0.29879E+00   -0.16038E-01 12920   0.613E-01    0.462E+01
DAV:  29    -0.351065419961E+03    0.36497E+00   -0.15478E+00 13696   0.268E+00    0.401E+01
DAV:  30    -0.350476773253E+03    0.58865E+00   -0.60190E-01 14208   0.173E+00    0.350E+01
DAV:  31    -0.350149768316E+03    0.32700E+00   -0.32472E-01 15376   0.946E-01    0.308E+01
DAV:  32    -0.350139126613E+03    0.10642E-01   -0.26083E-02 14512   0.403E-01    0.308E+01
DAV:  33    -0.350155009713E+03   -0.15883E-01   -0.40168E-02 13072   0.287E-01    0.319E+01
DAV:  34    -0.349945963646E+03    0.20905E+00   -0.34644E-01 13272   0.949E-01    0.269E+01
DAV:  35    -0.349804010928E+03    0.14195E+00   -0.14342E+00 13432   0.166E+00    0.183E+01
DAV:  36    -0.349879944468E+03   -0.75934E-01   -0.13817E-01 14680   0.954E-01    0.178E+01
DAV:  37    -0.350006721570E+03   -0.12678E+00   -0.45959E-02 14024   0.467E-01    0.173E+01
DAV:  38    -0.350035389124E+03   -0.28668E-01   -0.68355E-02 14208   0.601E-01    0.161E+01
DAV:  39    -0.350341244264E+03   -0.30586E+00   -0.75396E-01 13624   0.142E+00    0.184E+01
DAV:  40    -0.350272212065E+03    0.69032E-01   -0.49951E-02 14200   0.624E-01    0.180E+01
DAV:  41    -0.350307812941E+03   -0.35601E-01   -0.52986E-03 15080   0.128E-01    0.183E+01
DAV:  42    -0.350196864150E+03    0.11095E+00   -0.29941E-02 13576   0.472E-01    0.188E+01
DAV:  43    -0.349993803722E+03    0.20306E+00   -0.11415E-01 12960   0.977E-01    0.197E+01
DAV:  44    -0.349853894692E+03    0.13991E+00   -0.10247E-01 14480   0.855E-01    0.199E+01
DAV:  45    -0.349592237406E+03    0.26166E+00   -0.10776E-01 13600   0.627E-01    0.168E+01
DAV:  46    -0.349478964940E+03    0.11327E+00   -0.11405E-01 13104   0.906E-01    0.176E+01
DAV:  47    -0.348879350487E+03    0.59961E+00   -0.35508E+00 12816   0.402E+00    0.567E+00
DAV:  48    -0.348971229562E+03   -0.91879E-01   -0.48123E-01 13992   0.163E+00    0.688E+00
DAV:  49    -0.348965274960E+03    0.59546E-02   -0.21079E-02 15776   0.320E-01    0.651E+00
DAV:  50    -0.348965030776E+03    0.24418E-03   -0.15903E-03 14056   0.849E-02    0.645E+00
DAV:  51    -0.348943122609E+03    0.21908E-01   -0.50535E-02 13880   0.527E-01    0.548E+00
DAV:  52    -0.348924097587E+03    0.19025E-01   -0.28995E-01 12960   0.150E+00    0.283E+00
DAV:  53    -0.348926205252E+03   -0.21077E-02   -0.41626E-02 13328   0.550E-01    0.230E+00
DAV:  54    -0.348925619844E+03    0.58541E-03   -0.35231E-03 15128   0.161E-01    0.246E+00
DAV:  55    -0.348919550293E+03    0.60696E-02   -0.65906E-03 12992   0.229E-01    0.219E+00
DAV:  56    -0.348911980509E+03    0.75698E-02   -0.10832E-02 13752   0.192E-01    0.181E+00
DAV:  57    -0.348908887047E+03    0.30935E-02   -0.19277E-02 13008   0.269E-01    0.216E+00
DAV:  58    -0.348909578214E+03   -0.69117E-03   -0.48619E-03 12480   0.166E-01    0.203E+00
DAV:  59    -0.348909823934E+03   -0.24572E-03   -0.64100E-04 13696   0.644E-02    0.191E+00
DAV:  60    -0.348909264225E+03    0.55971E-03   -0.61235E-04 13184   0.651E-02    0.177E+00
DAV:  61    -0.348909472842E+03   -0.20862E-03   -0.11663E-03 13560   0.825E-02    0.158E+00
DAV:  62    -0.348908927872E+03    0.54497E-03   -0.19320E-03 13272   0.108E-01    0.107E+00
DAV:  63    -0.348908495708E+03    0.43216E-03   -0.70444E-04 13688   0.571E-02    0.853E-01
DAV:  64    -0.348908408181E+03    0.87527E-04   -0.13124E-04 13704   0.285E-02    0.758E-01
DAV:  65    -0.348908178643E+03    0.22954E-03   -0.61297E-04 13024   0.455E-02    0.443E-01
DAV:  66    -0.348908178356E+03    0.28611E-06   -0.47356E-04 13736   0.515E-02    0.250E-01
DAV:  67    -0.348908189517E+03   -0.11161E-04   -0.42440E-04 13136   0.479E-02    0.272E-01
DAV:  68    -0.348908155026E+03    0.34491E-04   -0.11784E-04 12392   0.343E-02    0.179E-01
DAV:  69    -0.348908132447E+03    0.22580E-04   -0.15173E-04 12832   0.358E-02    0.208E-01
DAV:  70    -0.348908135149E+03   -0.27022E-05   -0.41989E-05 12440   0.209E-02
   1 F= -.34890814E+03 E0= -.34885139E+03  d E =-.113489E+00
```

This is critic2's table, with the atoms in order of atomic number. Volumes are in bohr³, each of 0.14818 Å³. The last column has the valence electrons in each basin, and the columns cp, ncp and mult, which label the sites, aren't used. Nor are Pop and Lap, the sums of the whole density and its Laplacian, which the cusps spoil.

```
* Integrated atomic properties
# Integrable properties 1 to 4
# Id   cp   ncp   Name  Z   mult     Volume            Pop             Lap          electrons
  1    1    1      Al   13  --   2.58836639E+02  1.51826399E+01  1.71151965E-01  5.15465725E+00
  2    2    2      Al   13  --   2.58083307E+02  1.51405331E+01  3.32573154E-01  5.12578254E+00
  3    3    3      Al   13  --   2.72684793E+02  1.49984476E+01 -1.16011737E+00  5.11638125E+00
  4    4    4      Al   13  --   2.63682844E+02  1.51189524E+01 -3.39491808E-01  5.20438176E+00
  5    5    5      Sr   38  --   2.46530660E+02  4.00521026E+01  4.19151740E-01  9.41695598E+00
  6    6    6      Sr   38  --   1.93687202E+02  3.56273285E+01  2.09159606E-02  9.10020753E+00
  7    7    7      Sr   38  --   2.23597543E+02  3.59608343E+01  1.53301984E-02  9.30987380E+00
  8    8    8      Y    39  --   2.04068576E+02  3.73124930E+01 -2.01244844E-02  1.05603181E+01
  9    9    9      Y    39  --   1.88370725E+02  3.80396109E+01 -1.79585651E-01  1.04794335E+01
  10   10   10     Y    39  --   2.81724900E+02  4.58013295E+01  4.38719113E-01  1.10792076E+01
  11   11   11     Y    39  --   1.88903170E+02  3.69314357E+01 -4.20345352E-01  1.04769643E+01
  12   12   12     Y    39  --   2.93894544E+02  3.78022798E+01 -3.22225558E-01  1.10466070E+01
  13   13   13     Y    39  --   1.75352497E+02  3.78457419E+01  2.20512309E-01  1.04326212E+01
  14   14   14     Y    39  --   1.78838862E+02  3.71331025E+01  2.58508375E-01  1.04223579E+01
  15   15   15     Y    39  --   1.73778673E+02  3.72942135E+01  1.82225225E-01  1.03922523E+01
  16   16   16     Y    39  --   1.45233870E+02  3.64244865E+01  7.06646755E-02  9.82265728E+00
  17   17   17     Y    39  --   1.44252212E+02  3.70438779E+01  4.19212763E-01  9.81937598E+00
  18   18   18     Y    39  --   1.78579878E+02  3.82305818E+01  1.80651686E-01  1.05250377E+01
  19   19   19     Y    39  --   1.77541921E+02  3.68082096E+01  1.00190826E-01  1.02980319E+01
  20   20   20     Y    39  --   1.79976138E+02  3.72907666E+01  4.94389263E-02  1.03303331E+01
  21    --   --    ??   --  --   1.43010794E+01  2.35990499E-01 -1.45875197E-01  2.35970283E-01
  22    --   --    ??   --  --   1.48066459E+01  2.40962466E-01 -2.39414844E-01  2.40934526E-01
  23    --   --    ??   --  --   1.33514541E+01  2.15204432E-01 -2.91619039E-02  2.15264330E-01
  24    --   --    ??   --  --   1.22723118E+01  1.94578741E-01 -2.29047523E-02  1.94392942E-01
------------------------------------------------------------------------------------------------
  Sum                            4.28235044E+03  6.66925704E+02 -3.96630298E-12  1.85000000E+02
```

critic2 took 11.3 s, reading the grids included, with 16 threads (AMD EPYC).

The basins hold 185.000 of the cell's 185 valence electrons, and fill 634.58 of its 634.58 Å³. An atom's charge is the valence count that the calculation gives it, less the electrons N in its basin. Its radius is that of a sphere of the basin's volume.

| Site | Atoms | Fractional position | Valence | N | Charge (e) | Volume (Å³) | Radius (Å) |
| --- | --- | --- | --- | --- | --- | --- | --- |
| Sr1 | 1 | 0.424 0.849 0.237 | 10 | 9.417 | +0.583 | 36.53 | 2.06 |
| Sr2 | 1 | 0.150 0.301 0.154 | 10 | 9.100 | +0.900 | 28.70 | 1.90 |
| Sr3 | 1 | 0.694 0.388 0.307 | 10 | 9.310 | +0.690 | 33.13 | 1.99 |
| Y1 | 1 | 0.243 0.485 0.426 | 11 | 10.560 | +0.440 | 30.24 | 1.93 |
| Y2 | 1 | 0.124 0.247 0.689 | 11 | 10.479 | +0.521 | 27.91 | 1.88 |
| Y3 | 1 | 0.887 0.775 0.102 | 11 | 11.079 | -0.079 | 41.75 | 2.15 |
| Y4 | 1 | 0.994 0.988 0.837 | 11 | 10.477 | +0.523 | 27.99 | 1.88 |
| Y5 | 1 | 0.975 0.950 0.383 | 11 | 11.047 | -0.047 | 43.55 | 2.18 |
| Y6 | 1 | 0.462 0.924 0.607 | 11 | 10.433 | +0.567 | 25.98 | 1.84 |
| Y7 | 1 | 0.219 0.439 0.024 | 11 | 10.422 | +0.578 | 26.50 | 1.85 |
| Y8 | 1 | 0.657 0.314 0.921 | 11 | 10.392 | +0.608 | 25.75 | 1.83 |
| Y9 | 1 | 0.182 0.363 0.556 | 11 | 9.823 | +1.177 | 21.52 | 1.73 |
| Y10 | 1 | 0.935 0.871 0.969 | 11 | 9.819 | +1.181 | 21.38 | 1.72 |
| Y11 | 1 | 0.903 0.805 0.504 | 11 | 10.525 | +0.475 | 26.46 | 1.85 |
| Y12 | 1 | 0.394 0.788 0.728 | 11 | 10.298 | +0.702 | 26.31 | 1.85 |
| Y13 | 1 | 0.723 0.446 0.798 | 11 | 10.330 | +0.670 | 26.67 | 1.85 |
| Al1 | 1 | 0.333 0.666 0.884 | 3 | 5.155 | -2.155 | 38.36 | 2.09 |
| Al2 | 1 | 0.784 0.568 0.642 | 3 | 5.126 | -2.126 | 38.24 | 2.09 |
| Al3 | 1 | 0.541 0.081 0.053 | 3 | 5.116 | -2.116 | 40.41 | 2.13 |
| Al4 | 1 | 0.578 0.155 0.470 | 3 | 5.204 | -2.204 | 39.07 | 2.11 |

The density also has 4 maxima away from the nuclei, whose 0.89 electrons a cell belong to no atom here. The largest holds 0.24.

For an error bar the charges were found again in r²SCAN with lighter settings: 500 eV, a 7×4×1 mesh, a grid of 54×96×384 points and no rVV10.

```
* Integrated atomic properties
# Integrable properties 1 to 4
# Id   cp   ncp   Name  Z   mult     Volume            Pop             Lap          electrons
  1    1    1      Al   13  --   2.58451247E+02  1.51341007E+01 -9.64521257E-01  5.14857225E+00
  2    2    2      Al   13  --   2.57885236E+02  1.48671439E+01  1.24971566E-01  5.12319098E+00
  3    3    3      Al   13  --   2.72499069E+02  1.52451509E+01 -3.43161102E+00  5.11283609E+00
  4    4    4      Al   13  --   2.63251611E+02  1.51416087E+01 -5.64030154E-01  5.20084805E+00
  5    5    5      Sr   38  --   2.48229686E+02  3.60995342E+01 -1.60181707E-01  9.42826059E+00
  6    6    6      Sr   38  --   1.91863791E+02  3.73754265E+01  1.31605215E+00  9.08749462E+00
  7    7    7      Sr   38  --   2.23675923E+02  3.59265630E+01 -1.35319751E-01  9.31152442E+00
  8    8    8      Y    39  --   2.04827272E+02  3.71512007E+01 -2.14559607E-01  1.05695014E+01
  9    9    9      Y    39  --   1.88236541E+02  3.72735532E+01  9.62088423E-02  1.04777415E+01
  10   10   10     Y    39  --   2.83271500E+02  3.77903221E+01 -7.06243385E-01  1.10966265E+01
  11   11   11     Y    39  --   1.88681123E+02  3.76802101E+01 -2.24366861E-01  1.04749580E+01
  12   12   12     Y    39  --   2.94120971E+02  3.80081352E+01 -5.13925103E-02  1.10530101E+01
  13   13   13     Y    39  --   1.75517497E+02  4.04952907E+01  7.82452189E-01  1.04358384E+01
  14   14   14     Y    39  --   1.79633692E+02  4.53974734E+01  5.06412967E+00  1.04369459E+01
  15   15   15     Y    39  --   1.74130185E+02  3.67834158E+01  4.17505066E-02  1.03991476E+01
  16   16   16     Y    39  --   1.45834124E+02  3.65978344E+01 -4.80005500E-01  9.83193979E+00
  17   17   17     Y    39  --   1.44755289E+02  3.63136854E+01 -4.94569194E-01  9.82736157E+00
  18   18   18     Y    39  --   1.78478218E+02  3.69115869E+01  2.00515847E-01  1.05256744E+01
  19   19   19     Y    39  --   1.79123370E+02  3.67042279E+01 -1.07302865E-01  1.03200705E+01
  20   20   20     Y    39  --   1.81668830E+02  3.69690603E+01 -1.11382815E-01  1.03544634E+01
  21    --   --    ??   --  --   1.29243245E+01  2.13771563E-01 -2.13728629E-02  2.13827063E-01
  22    --   --    ??   --  --   1.28382610E+01  2.09791623E-01 -3.54214544E-02  2.09753133E-01
  23    --   --    ??   --  --   1.17722639E+01  1.90511624E-01  1.14631439E-01  1.90604589E-01
  24    --   --    ??   --  --   1.06804196E+01  1.69932250E-01 -3.84312686E-02  1.69809152E-01
------------------------------------------------------------------------------------------------
  Sum                            4.28235044E+03  6.64649531E+02  6.77356782E-12  1.85000000E+02
```

critic2 took 4.9 s, reading the grids included, with 16 threads (AMD EPYC).

The error bar is the size of the change in each element's mean. It covers the settings, but neither the functional nor the choice of how to divide space.

| Element | First run (e) | Lighter settings (e) | ± |
| --- | --- | --- | --- |
| Sr | +0.724 | +0.724 | 0.000 |
| Y | +0.563 | +0.554 | 0.009 |
| Al | -2.150 | -2.146 | 0.004 |

Hirshfeld's rule divides space otherwise. It shares the density at each point among the atoms in proportion to their free, neutral densities, and usually gives smaller charges. Here it was applied to the smooth valence density of the first run.

```
* Integrated atomic properties
# Integrable properties 1 to 4
# Id   cp   ncp   Name  Z   mult     Volume            Pop             Lap          electrons
  1    1    1      Al   13  --   1.42376587E+02  1.31263098E+01 -2.58394700E-01  3.14817982E+00
  2    2    2      Al   13  --   1.42717119E+02  1.31099615E+01 -2.58737091E-01  3.14413009E+00
  3    3    3      Al   13  --   1.48570186E+02  1.30010176E+01 -2.83093190E-01  3.16680036E+00
  4    4    4      Al   13  --   1.42551376E+02  1.30243874E+01 -2.63613913E-01  3.15975426E+00
  5    5    5      Sr   38  --   3.07220811E+02  4.05955548E+01  5.03115395E-02  9.96058085E+00
  6    6    6      Sr   38  --   2.76080287E+02  3.64921190E+01  1.14295968E-01  9.95888107E+00
  7    7    7      Sr   38  --   2.92415851E+02  3.66347193E+01  6.17058229E-02  9.98354173E+00
  8    8    8      Y    39  --   2.22409365E+02  3.77562370E+01  3.99946164E-02  1.09909172E+01
  9    9    9      Y    39  --   2.16030316E+02  3.85344677E+01  5.64940652E-02  1.09615112E+01
  10   10   10     Y    39  --   2.40016296E+02  4.57022771E+01  4.30602061E-03  1.09656572E+01
  11   11   11     Y    39  --   2.16584002E+02  3.74259866E+01  5.85605937E-02  1.09585273E+01
  12   12   12     Y    39  --   2.53493225E+02  3.77038607E+01  7.43907141E-03  1.09373817E+01
  13   13   13     Y    39  --   2.06701690E+02  3.84033269E+01  7.39524011E-02  1.09764940E+01
  14   14   14     Y    39  --   2.11321304E+02  3.77123458E+01  6.79767135E-02  1.09864725E+01
  15   15   15     Y    39  --   2.07260681E+02  3.78877166E+01  7.69333894E-02  1.09717453E+01
  16   16   16     Y    39  --   2.09265993E+02  3.75290630E+01  1.32160157E-01  1.09043635E+01
  17   17   17     Y    39  --   2.08349284E+02  3.81567549E+01  1.29424678E-01  1.09078924E+01
  18   18   18     Y    39  --   2.04540581E+02  3.87125955E+01  6.32304637E-02  1.09926892E+01
  19   19   19     Y    39  --   2.17181909E+02  3.74832934E+01  6.41908186E-02  1.09622937E+01
  20   20   20     Y    39  --   2.17263581E+02  3.79337094E+01  6.28625748E-02  1.09621865E+01
------------------------------------------------------------------------------------------------
  Sum                            4.28235044E+03  6.66925704E+02  2.92935121E-11  1.85000000E+02
```

critic2 took 23.9 s, reading the grids included, with 16 threads (AMD EPYC).

| Element | Valence | Mean N | Hirshfeld charge (e) | Bader charge (e) |
| --- | --- | --- | --- | --- |
| Sr | 10 | 9.968 | +0.032 | +0.724 |
| Y | 11 | 10.960 | +0.040 | +0.563 |
| Al | 3 | 3.155 | -0.155 | -2.150 |

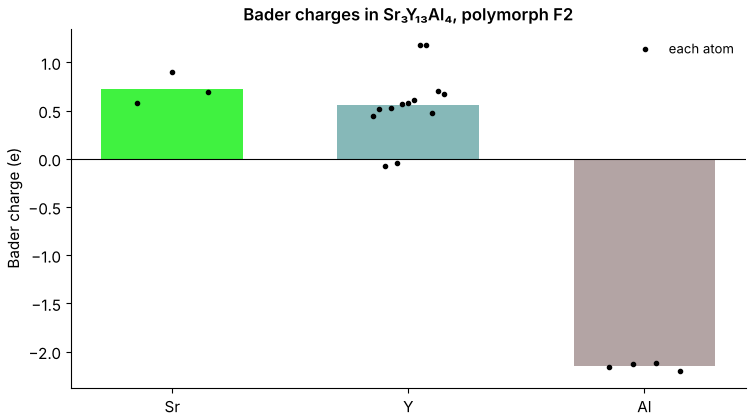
Ordering F2-1 (Cm). The Bader charge of each atom (dots) and each element's mean (bars).

Neighbours are pairs with no third atom in the sphere that they span, and within 1.2 times either atom's nearest distance, with each distance scaled by the two covalent radii. A contact with under a fifth of the density of the densest one between the same elements is left out, as is one whose line dips twice. Along each pair's straight line the density of all electrons was interpolated, and its least value found. That lies close to the bond critical point of an unbent bond. It is low where closed shells touch, and higher where electrons are shared. Its place divides the distance into two radii.

| Pair | Distance (Å) | In the cell | Least density (e/Å³) | First radius (Å) | Second radius (Å) |
| --- | --- | --- | --- | --- | --- |
| Y3–Al3 | 3.078 | 2 | 0.159 | 1.51 | 1.57 |
| Y7–Al3 | 3.087 | 2 | 0.149 | 1.51 | 1.57 |
| Y11–Al4 | 3.101 | 2 | 0.147 | 1.52 | 1.58 |
| Y1–Al4 | 3.103 | 2 | 0.150 | 1.52 | 1.58 |
| Y2–Al2 | 3.116 | 2 | 0.145 | 1.53 | 1.59 |
| Y4–Al1 | 3.118 | 2 | 0.145 | 1.50 | 1.62 |
| Y8–Al1 | 3.132 | 2 | 0.144 | 1.50 | 1.63 |
| Y6–Al2 | 3.134 | 2 | 0.143 | 1.50 | 1.63 |
| Y10–Al3 | 3.139 | 2 | 0.141 | 1.51 | 1.63 |
| Y10–Al1 | 3.145 | 2 | 0.141 | 1.51 | 1.64 |
| Y9–Al2 | 3.155 | 2 | 0.138 | 1.51 | 1.64 |
| Y9–Al4 | 3.183 | 2 | 0.135 | 1.53 | 1.66 |
| Y5–Al4 | 3.185 | 2 | 0.147 | 1.53 | 1.66 |
| Y13–Al1 | 3.203 | 2 | 0.137 | 1.54 | 1.67 |
| Y12–Al2 | 3.212 | 2 | 0.136 | 1.54 | 1.67 |
| Y11–Y6 | 3.358 | 2 | 0.098 | 1.68 | 1.68 |
| Y1–Y11 | 3.362 | 2 | 0.100 | 1.68 | 1.68 |
| Y7–Y8 | 3.372 | 2 | 0.098 | 1.69 | 1.69 |
| Y12–Y6 | 3.416 | 1 | 0.100 | 1.71 | 1.71 |
| Y11–Y5 | 3.429 | 1 | 0.102 | 1.75 | 1.68 |
| Y3–Y7 | 3.435 | 2 | 0.099 | 1.72 | 1.72 |
| Y13–Y8 | 3.441 | 1 | 0.099 | 1.72 | 1.72 |
| Y2–Y6 | 3.451 | 2 | 0.097 | 1.73 | 1.73 |
| Y4–Y8 | 3.481 | 2 | 0.096 | 1.74 | 1.74 |
| Y1–Y5 | 3.504 | 1 | 0.090 | 1.79 | 1.72 |
| Y12–Y2 | 3.507 | 1 | 0.100 | 1.75 | 1.75 |
| Y13–Y4 | 3.513 | 1 | 0.100 | 1.76 | 1.76 |
| Y12–Y13 | 3.518 | 2 | 0.099 | 1.76 | 1.76 |
| Y12–Y4 | 3.602 | 2 | 0.089 | 1.80 | 1.80 |
| Y13–Y2 | 3.602 | 2 | 0.089 | 1.80 | 1.80 |
| Y1–Y9 | 3.608 | 1 | 0.099 | 1.84 | 1.77 |
| Y10–Y3 | 3.659 | 1 | 0.097 | 1.79 | 1.87 |
| Y10–Y4 | 3.663 | 1 | 0.093 | 1.79 | 1.87 |
| Y10–Y8 | 3.663 | 1 | 0.091 | 1.79 | 1.87 |
| Y13–Y4 | 3.670 | 2 | 0.089 | 1.87 | 1.80 |
| Y12–Y2 | 3.677 | 2 | 0.089 | 1.88 | 1.80 |
| Y2–Y9 | 3.686 | 1 | 0.094 | 1.88 | 1.81 |
| Y10–Y8 | 3.693 | 2 | 0.089 | 1.85 | 1.85 |
| Y6–Y9 | 3.699 | 2 | 0.090 | 1.85 | 1.85 |
| Y11–Y9 | 3.700 | 1 | 0.093 | 1.89 | 1.81 |
| Y6–Y9 | 3.703 | 1 | 0.090 | 1.89 | 1.81 |
| Y10–Y7 | 3.714 | 2 | 0.091 | 1.86 | 1.86 |
| Y11–Y9 | 3.731 | 2 | 0.092 | 1.87 | 1.87 |
| Y1–Y5 | 3.752 | 2 | 0.098 | 1.84 | 1.91 |
| Y1–Y1 | 3.761 | 1 | 0.100 | 1.88 | 1.88 |
| Y2–Y2 | 3.761 | 1 | 0.098 | 1.88 | 1.88 |
| Y3–Y3 | 3.761 | 1 | 0.096 | 1.88 | 1.88 |
| Y4–Y4 | 3.761 | 1 | 0.097 | 1.88 | 1.88 |
| Y5–Y5 | 3.761 | 1 | 0.069 | 1.88 | 1.88 |
| Y6–Y6 | 3.761 | 1 | 0.105 | 1.88 | 1.88 |
| Y7–Y7 | 3.761 | 1 | 0.110 | 1.88 | 1.88 |
| Y8–Y8 | 3.761 | 1 | 0.103 | 1.88 | 1.88 |
| Y9–Y9 | 3.761 | 1 | 0.080 | 1.88 | 1.88 |
| Y10–Y10 | 3.761 | 1 | 0.081 | 1.88 | 1.88 |
| Y11–Y11 | 3.761 | 1 | 0.108 | 1.88 | 1.88 |
| Y12–Y12 | 3.761 | 1 | 0.091 | 1.88 | 1.88 |
| Y13–Y13 | 3.761 | 1 | 0.092 | 1.88 | 1.88 |
| Y10–Y7 | 3.780 | 1 | 0.094 | 1.81 | 1.97 |
| Sr2–Al3 | 3.505 | 2 | 0.093 | 1.61 | 1.89 |
| Sr2–Y3 | 3.514 | 1 | 0.062 | 1.76 | 1.76 |
| Sr2–Y7 | 3.663 | 1 | 0.064 | 1.76 | 1.90 |
| Sr3–Y1 | 3.711 | 2 | 0.067 | 1.78 | 1.93 |
| Sr2–Y3 | 3.892 | 2 | 0.071 | 1.83 | 2.06 |
| Sr3–Y5 | 3.958 | 1 | 0.060 | 1.86 | 2.10 |
| Sr3–Y5 | 4.031 | 2 | 0.067 | 1.81 | 2.22 |
| Sr1–Y3 | 4.064 | 2 | 0.061 | 1.83 | 2.24 |
| Sr1–Y5 | 4.316 | 2 | 0.055 | 1.90 | 2.42 |
| Sr1–Sr1 | 3.761 | 1 | 0.048 | 1.88 | 1.88 |
| Sr2–Sr2 | 3.761 | 1 | 0.039 | 1.88 | 1.88 |
| Sr3–Sr3 | 3.761 | 1 | 0.052 | 1.88 | 1.88 |
| Sr1–Sr3 | 3.762 | 1 | 0.041 | 1.88 | 1.88 |
| Sr1–Sr2 | 3.975 | 1 | 0.046 | 1.99 | 1.99 |
| Sr1–Sr3 | 4.043 | 2 | 0.044 | 2.02 | 2.02 |
| Sr1–Sr2 | 4.201 | 2 | 0.051 | 2.06 | 2.14 |
| Sr2–Sr3 | 4.481 | 2 | 0.046 | 2.06 | 2.42 |

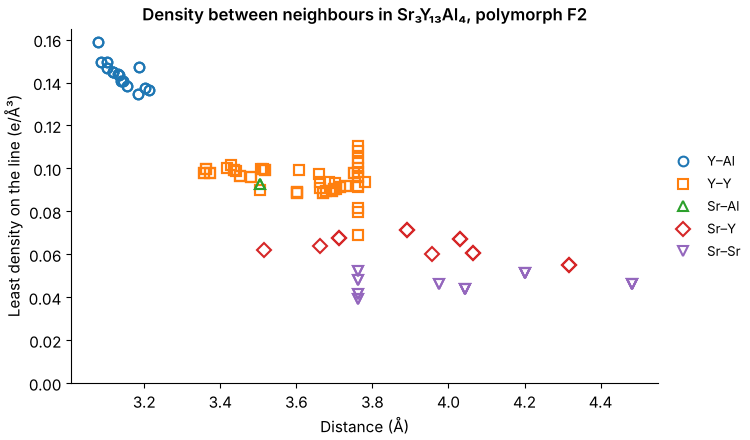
Ordering F2-1 (Cm). The least electron density on the straight line between each pair of neighbours, against their distance.

This is the density in e/Å³ along the densest contact of each pair of elements, against the share of the way from the first atom to the second.

| Share | Y–Al, 3.08 Å | Y–Y, 3.76 Å | Sr–Al, 3.50 Å | Sr–Y, 3.89 Å | Sr–Sr, 3.76 Å |
| --- | --- | --- | --- | --- | --- |
| 0.15 | 6.62 | 4.04 | 4.35 | 3.39 | 3.66 |
| 0.20 | 3.3 | 1.87 | 2.19 | 1.59 | 1.78 |
| 0.25 | 1.71 | 0.739 | 1.02 | 0.645 | 0.752 |
| 0.30 | 0.799 | 0.303 | 0.441 | 0.254 | 0.298 |
| 0.35 | 0.384 | 0.162 | 0.199 | 0.12 | 0.129 |
| 0.40 | 0.221 | 0.122 | 0.115 | 0.0804 | 0.0729 |
| 0.45 | 0.167 | 0.112 | 0.0931 | 0.0718 | 0.0558 |
| 0.50 | 0.16 | 0.11 | 0.0971 | 0.0724 | 0.052 |
| 0.55 | 0.17 | 0.112 | 0.113 | 0.0765 | 0.0558 |
| 0.60 | 0.188 | 0.122 | 0.135 | 0.0871 | 0.0729 |
| 0.65 | 0.209 | 0.162 | 0.163 | 0.121 | 0.129 |
| 0.70 | 0.237 | 0.303 | 0.193 | 0.24 | 0.298 |
| 0.75 | 0.323 | 0.739 | 0.237 | 0.619 | 0.752 |
| 0.80 | 0.813 | 1.87 | 0.434 | 1.66 | 1.78 |
| 0.85 | 3.63 | 4.04 | 1.88 | 3.78 | 3.66 |

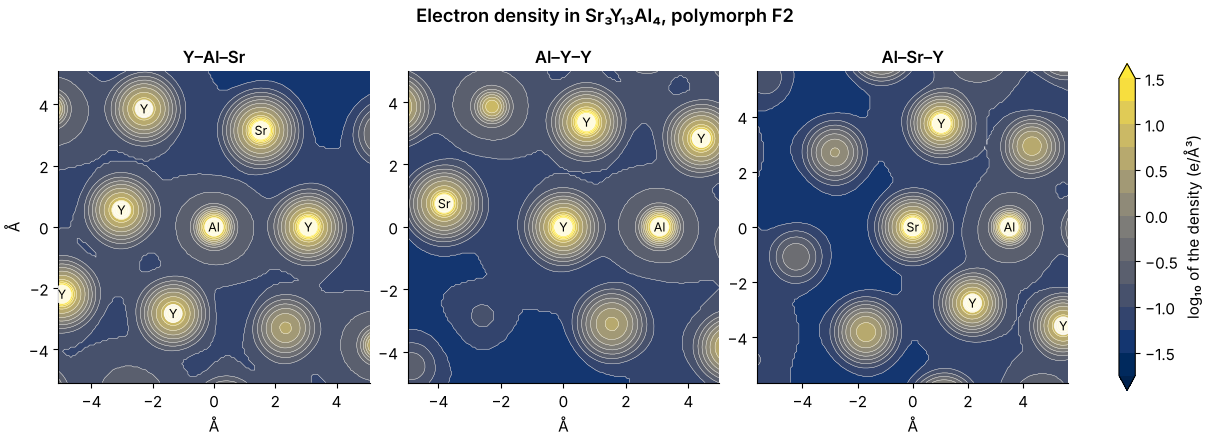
Ordering F2-1 (Cm). The density of all electrons in planes through Y–Al–Sr, Al–Y–Y and Al–Sr–Y, with contours a quarter of a decade apart. Atoms within 0.35 Å of a plane are labelled.

The electron localisation function, ELF, is near 1 where electrons pair, 0.5 in a uniform gas, and near 0 between closed shells. It was found from the smooth valence orbitals on a grid of 24×40×160 points, so it is only qualitative near a nucleus, and means nothing inside the cores. These are its values along the same lines.

| Share | Y–Al | Y–Y | Sr–Al | Sr–Y | Sr–Sr |
| --- | --- | --- | --- | --- | --- |
| 0.25 | 0.64 | 0.49 | 0.83 | 0.73 | 0.78 |
| 0.30 | 0.49 | 0.24 | 0.59 | 0.34 | 0.45 |
| 0.35 | 0.28 | 0.11 | 0.21 | 0.10 | 0.13 |
| 0.40 | 0.13 | 0.17 | 0.08 | 0.09 | 0.06 |
| 0.45 | 0.14 | 0.32 | 0.11 | 0.21 | 0.07 |
| 0.50 | 0.29 | 0.40 | 0.30 | 0.33 | 0.09 |
| 0.55 | 0.50 | 0.32 | 0.54 | 0.27 | 0.07 |
| 0.60 | 0.63 | 0.17 | 0.68 | 0.13 | 0.06 |
| 0.65 | 0.68 | 0.11 | 0.73 | 0.09 | 0.13 |
| 0.70 | 0.65 | 0.24 | 0.73 | 0.20 | 0.45 |
| 0.75 | 0.53 | 0.49 | 0.66 | 0.48 | 0.78 |

| Pair | Mean ELF where the density is least |
| --- | --- |
| Y–Al | 0.21 |
| Y–Y | 0.22 |
| Sr–Al | 0.14 |
| Sr–Y | 0.21 |
| Sr–Sr | 0.20 |

Only the outer shell of Al counts in this ELF, which raises it beside that element even where a bond is ionic. A high value there doesn't show covalent bonding.

Its maxima above 0.6 that lie over 0.45 Å from every nucleus mark bonding pairs, lone pairs, or the closed outer shell of an anion or a cation. One this close to a heavy atom can lie inside its core. In a void with almost no density the function is unreliable. This is the highest beside each site.

| Nearest site | ELF | Fractional position | Distance (Å) | Next nearest | Its distance (Å) |
| --- | --- | --- | --- | --- | --- |
| Sr1 | 0.89 | 0.417 0.850 0.212 | 0.67 | Y3 | 3.48 |
| Sr3 | 0.89 | 0.667 0.375 0.331 | 0.66 | Y1 | 3.15 |
| Sr2 | 0.89 | 0.042 0.350 0.169 | 0.69 | Sr1 | 3.57 |
| Y5 | 0.85 | 0.833 0.675 0.425 | 2.14 | Y11 | 2.21 |
| Y9 | 0.83 | 0.333 0.650 0.519 | 2.14 | Y11 | 2.14 |
| Y7 | 0.82 | 0.792 0.600 0.012 | 2.15 | Y10 | 2.15 |
| Al2 | 0.82 | 0.667 0.375 0.625 | 1.27 | Y9 | 2.57 |
| Al1 | 0.82 | 0.458 0.875 0.900 | 1.36 | Y10 | 2.57 |
| Al3 | 0.82 | 0.583 0.150 0.006 | 1.34 | Y8 | 2.58 |
| Al4 | 0.81 | 0.667 0.350 0.488 | 1.29 | Y9 | 2.60 |
| Y12 | 0.81 | 0.875 0.775 0.769 | 2.14 | Y4 | 2.18 |
| Y2 | 0.81 | 0.208 0.450 0.756 | 2.12 | Y13 | 2.13 |
| Y6 | 0.80 | 0.042 0.075 0.594 | 2.14 | Y9 | 2.15 |
| Y8 | 0.79 | 0.583 0.175 0.844 | 2.17 | Y13 | 2.18 |
| Y10 | 0.73 | 0.833 0.900 0.975 | 0.50 | Al3 | 2.70 |
| Y13 | 0.67 | 0.542 0.100 0.781 | 2.20 | Y12 | 2.34 |
| Y4 | 0.65 | 0.000 0.025 0.756 | 2.18 | Y2 | 2.36 |
| Y3 | 0.64 | 0.958 0.925 0.181 | 2.25 | Sr1 | 2.46 |

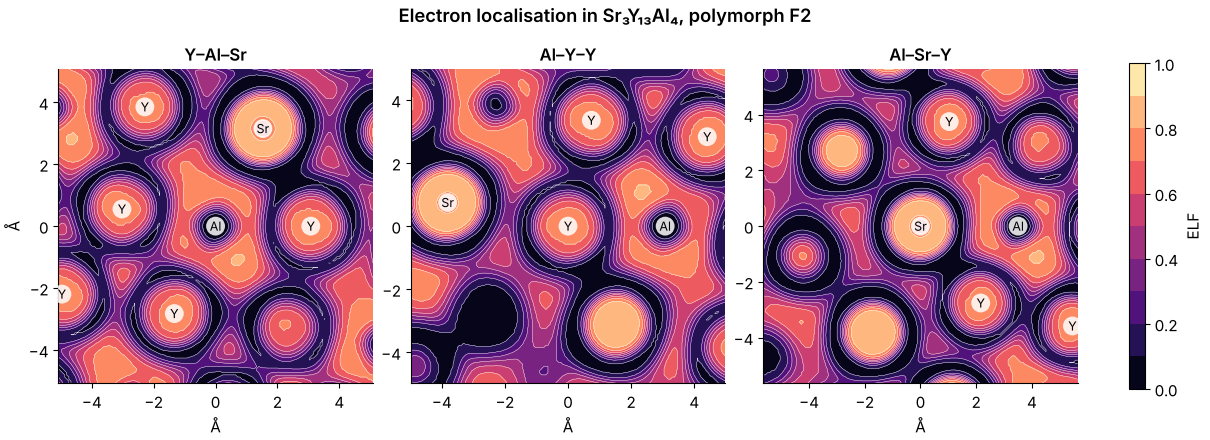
Ordering F2-1 (Cm). The electron localisation function of the valence electrons in planes through Y–Al–Sr, Al–Y–Y and Al–Sr–Y. Atoms within 0.35 Å of a plane are labelled, and values inside their cores mean nothing. Any specks or ragged edges where the density is low are numerical noise.

VASP averages an electron's electrostatic energy in the smooth density over a small sphere round each nucleus. Between atoms of one element, a lower energy tends to bind the core electrons more tightly. It isn't a core level, which also feels exchange and correlation, and the true shape of the atom's own shells inside its sphere. So calculated core levels can split by more or less. These are VASP's values in eV, with the atoms in order of atomic number.

```
 average (electrostatic) potential at core
       1 -79.2804       2 -79.2923       3 -79.2073       4 -79.2513       5 -63.6532
       6 -63.2194       7 -63.3985       8 -41.4242       9 -41.4131      10 -41.6749
      11 -41.4377      12 -41.9584      13 -41.2741      14 -41.2405      15 -41.3007
      16 -41.4655      17 -41.4431      18 -41.1891      19 -41.4443      20 -41.4452
```

| Site | Energy at the core (eV) | Below the element's mean (eV) | Madelung potential of the Bader charges (V) |
| --- | --- | --- | --- |
| Sr1 | -63.653 | +0.23 | +9.98 |
| Sr2 | -63.219 | -0.20 | +2.24 |
| Sr3 | -63.398 | -0.03 | +6.92 |
| Y1 | -41.424 | -0.02 | -6.34 |
| Y2 | -41.413 | -0.03 | -6.38 |
| Y3 | -41.675 | +0.24 | +2.01 |
| Y4 | -41.438 | 0.00 | -5.15 |
| Y5 | -41.958 | +0.52 | +0.19 |
| Y6 | -41.274 | -0.17 | -9.67 |
| Y7 | -41.240 | -0.20 | -6.33 |
| Y8 | -41.301 | -0.14 | -7.14 |
| Y9 | -41.465 | +0.03 | -16.59 |
| Y10 | -41.443 | 0.00 | -13.24 |
| Y11 | -41.189 | -0.25 | -10.37 |
| Y12 | -41.444 | +0.01 | -6.42 |
| Y13 | -41.445 | +0.01 | -5.70 |
| Al1 | -79.280 | +0.02 | +10.91 |
| Al2 | -79.292 | +0.03 | +8.62 |
| Al3 | -79.207 | -0.05 | +12.00 |
| Al4 | -79.251 | -0.01 | +7.32 |

The Madelung potentials are Ewald sums over point charges at the other nuclei. A higher one binds electrons more tightly, but it leaves out the atom's own charge and the shapes of its neighbours, so it need not follow small shifts. Their energy, E = ½ Σ qV, is -3.50 eV per atom with the Bader charges.

### Ordering F2-3 (P1)

The cell has 60 atoms, and these vectors in Å, which fix the axes x, y and z and all fractional coordinates: a₁ = (8.4856, 0.0000, 0.0000); a₂ = (1.0494, 8.4231, 0.0000); a₃ = (1.5764, 1.3026, 26.6471). The density is that of r²SCAN+rVV10 in VASP at 600 eV, on a 3×3×1 mesh of k-points, and is tabulated on a grid of 144×144×450 points.

```
       N       E                     dE             d eps       ncg     rms          rms(c)
DAV:   1    -0.520259184575E+04   -0.52026E+04   -0.27883E+04  5430   0.188E+02    0.326E+02
DAV:   2    -0.199491894391E+05   -0.14747E+05   -0.35274E+05  6180   0.416E+02    0.953E+02
DAV:   3    -0.497481826657E+04    0.14974E+05   -0.23849E+04  5460   0.248E+02    0.526E+02
DAV:   4    -0.954679206304E+03    0.40201E+04   -0.36581E+04  5910   0.200E+02    0.336E+02
DAV:   5    -0.117771027801E+04   -0.22303E+03   -0.54858E+03  4650   0.970E+01    0.172E+02
DAV:   6    -0.134739729612E+04   -0.16969E+03   -0.23821E+03  5370   0.419E+01    0.188E+02
DAV:   7    -0.105216490448E+04    0.29523E+03   -0.55414E+02  5175   0.199E+01    0.109E+02
DAV:   8    -0.109758664499E+04   -0.45422E+02   -0.36491E+02  5010   0.151E+01    0.132E+02
DAV:   9    -0.109687048898E+04    0.71616E+00   -0.50543E+01  4905   0.619E+00    0.122E+02
DAV:  10    -0.109090630103E+04    0.59642E+01   -0.48671E+00  4830   0.215E+00    0.119E+02
DAV:  11    -0.108570749877E+04    0.51988E+01   -0.37184E+00  4635   0.213E+00    0.107E+02
DAV:  12    -0.106827157460E+04    0.17436E+02   -0.22796E+01  4665   0.611E+00    0.680E+01
DAV:  13    -0.105950778202E+04    0.87638E+01   -0.24403E+01  4710   0.512E+00    0.546E+01
DAV:  14    -0.106095170372E+04   -0.14439E+01   -0.10521E+01  4695   0.331E+00    0.530E+01
DAV:  15    -0.106078247884E+04    0.16922E+00   -0.93661E-01  4575   0.126E+00    0.548E+01
DAV:  16    -0.106061588643E+04    0.16659E+00   -0.19595E-01  4770   0.427E-01    0.548E+01
DAV:  17    -0.105924257210E+04    0.13733E+01   -0.41431E-01  4455   0.623E-01    0.518E+01
DAV:  18    -0.105090120126E+04    0.83414E+01   -0.21539E+01  4365   0.495E+00    0.353E+01
DAV:  19    -0.105079368137E+04    0.10752E+00   -0.32227E+00  4590   0.219E+00    0.350E+01
DAV:  20    -0.105035132387E+04    0.44236E+00   -0.31383E-01  4725   0.758E-01    0.337E+01
DAV:  21    -0.104983828184E+04    0.51304E+00   -0.70050E-01  4425   0.122E+00    0.327E+01
DAV:  22    -0.104859796361E+04    0.12403E+01   -0.12971E+00  4395   0.130E+00    0.269E+01
DAV:  23    -0.104822558315E+04    0.37238E+00   -0.30641E-01  4590   0.757E-01    0.260E+01
DAV:  24    -0.104818985232E+04    0.35731E-01   -0.62057E-02  4710   0.340E-01    0.266E+01
DAV:  25    -0.104765156915E+04    0.53828E+00   -0.51050E-01  4080   0.111E+00    0.257E+01
DAV:  26    -0.104722750974E+04    0.42406E+00   -0.11487E+00  4215   0.194E+00    0.244E+01
DAV:  27    -0.104713905353E+04    0.88456E-01   -0.51020E-01  4860   0.935E-01    0.231E+01
DAV:  28    -0.104713750098E+04    0.15525E-02   -0.86512E-02  4425   0.405E-01    0.229E+01
DAV:  29    -0.104702908486E+04    0.10842E+00   -0.89808E-02  4560   0.328E-01    0.214E+01
DAV:  30    -0.104669269456E+04    0.33639E+00   -0.49429E-01  4155   0.118E+00    0.161E+01
DAV:  31    -0.104664918008E+04    0.43514E-01   -0.24614E-01  4770   0.698E-01    0.135E+01
DAV:  32    -0.104663996093E+04    0.92191E-02   -0.36347E-02  4290   0.260E-01    0.131E+01
DAV:  33    -0.104664470356E+04   -0.47426E-02   -0.46837E-03  4770   0.767E-02    0.130E+01
DAV:  34    -0.104664481863E+04   -0.11507E-03   -0.44853E-04  4335   0.281E-02    0.130E+01
DAV:  35    -0.104662079881E+04    0.24020E-01   -0.14522E-01  4215   0.636E-01    0.836E+00
DAV:  36    -0.104661727675E+04    0.35221E-02   -0.93121E-02  4590   0.587E-01    0.681E+00
DAV:  37    -0.104662613318E+04   -0.88564E-02   -0.24625E-02  4380   0.205E-01    0.663E+00
DAV:  38    -0.104662337091E+04    0.27623E-02   -0.24487E-03  4680   0.698E-02    0.661E+00
DAV:  39    -0.104661437217E+04    0.89987E-02   -0.10719E-02  4455   0.135E-01    0.549E+00
DAV:  40    -0.104658715976E+04    0.27212E-01   -0.24210E-02  4710   0.281E-01    0.428E+00
DAV:  41    -0.104657838515E+04    0.87746E-02   -0.15329E-02  4695   0.205E-01    0.372E+00
DAV:  42    -0.104657901945E+04   -0.63430E-03   -0.16934E-03  4515   0.567E-02    0.371E+00
DAV:  43    -0.104657771519E+04    0.13043E-02   -0.40537E-04  3975   0.373E-02    0.365E+00
DAV:  44    -0.104656681209E+04    0.10903E-01   -0.35418E-02  5085   0.322E-01    0.333E+00
DAV:  45    -0.104656004432E+04    0.67678E-02   -0.21856E-02  4515   0.306E-01    0.274E+00
DAV:  46    -0.104655891005E+04    0.11343E-02   -0.40358E-03  4605   0.985E-02    0.246E+00
DAV:  47    -0.104655463415E+04    0.42759E-02   -0.73463E-02  4365   0.549E-01    0.223E+00
DAV:  48    -0.104655546622E+04   -0.83207E-03   -0.14343E-02  4680   0.190E-01    0.221E+00
DAV:  49    -0.104655408605E+04    0.13802E-02   -0.14154E-03  4665   0.684E-02    0.195E+00
DAV:  50    -0.104655069061E+04    0.33954E-02   -0.64493E-03  4635   0.154E-01    0.984E-01
DAV:  51    -0.104655065263E+04    0.37975E-04   -0.23784E-03  4710   0.850E-02    0.743E-01
DAV:  52    -0.104655053612E+04    0.11652E-03   -0.43231E-03  4335   0.144E-01    0.955E-01
DAV:  53    -0.104654999991E+04    0.53621E-03   -0.19990E-03  4305   0.880E-02    0.373E-01
DAV:  54    -0.104654992608E+04    0.73828E-04   -0.12261E-03  4215   0.730E-02    0.254E-01
DAV:  55    -0.104654991405E+04    0.12028E-04   -0.26886E-04  4110   0.273E-02    0.215E-01
DAV:  56    -0.104654990810E+04    0.59553E-05   -0.68979E-05  3255   0.164E-02
   1 F= -.10465499E+04 E0= -.10463881E+04  d E =-.323675E+00
```

This is critic2's table, with the atoms in order of atomic number. Volumes are in bohr³, each of 0.14818 Å³. The last column has the valence electrons in each basin, and the columns cp, ncp and mult, which label the sites, aren't used. Nor are Pop and Lap, the sums of the whole density and its Laplacian, which the cusps spoil.

```
* Integrated atomic properties
# Integrable properties 1 to 4
# Id   cp   ncp   Name  Z   mult     Volume            Pop             Lap          electrons
  1    1    1      Al   13  --   2.58652059E+02  1.50307809E+01  1.40510144E+00  5.12884435E+00
  2    2    2      Al   13  --   2.57629050E+02  1.56726541E+01 -1.98935701E+00  5.13599126E+00
  3    3    3      Al   13  --   2.65590401E+02  1.49791447E+01  1.00531462E+00  5.12514403E+00
  4    4    4      Al   13  --   2.62284123E+02  1.50741859E+01  4.16957544E-01  5.19686807E+00
  5    5    5      Al   13  --   2.57920552E+02  1.50167059E+01  1.49838346E+00  5.14080299E+00
  6    6    6      Al   13  --   2.58358847E+02  1.51488633E+01 -1.09309033E+00  5.12524437E+00
  7    7    7      Al   13  --   2.66008351E+02  1.52465730E+01 -5.64869068E-01  5.13691406E+00
  8    8    8      Al   13  --   2.66518512E+02  1.50131395E+01 -1.70982238E-01  5.11062557E+00
  9    9    9      Al   13  --   2.57897918E+02  1.50257614E+01  2.52836269E+00  5.14048634E+00
  10   10   10     Al   13  --   2.58270921E+02  1.58102270E+01 -1.77129915E+00  5.12300960E+00
  11   11   11     Al   13  --   2.71458612E+02  1.49963830E+01  7.19030206E-02  5.07616583E+00
  12   12   12     Al   13  --   2.67088737E+02  1.50881657E+01  2.29580124E-01  5.12316283E+00
  13   13   13     Sr   38  --   1.80839758E+02  3.62885176E+01 -1.01547862E-01  9.02552989E+00
  14   14   14     Sr   38  --   2.32090441E+02  3.71243057E+01 -8.33693746E-02  9.32553024E+00
  15   15   15     Sr   38  --   2.26103473E+02  3.77340452E+01 -2.85542393E-01  9.32293453E+00
  16   16   16     Sr   38  --   2.42173972E+02  3.60906650E+01  7.87731732E-02  9.43224204E+00
  17   17   17     Sr   38  --   1.85398917E+02  4.03561175E+01 -6.83900432E-01  9.04973266E+00
  18   18   18     Sr   38  --   2.38317329E+02  3.59646294E+01 -1.73170600E-01  9.42368296E+00
  19   19   19     Sr   38  --   2.46052763E+02  3.59707298E+01  1.06510769E-01  9.42955233E+00
  20   20   20     Sr   38  --   1.88479310E+02  3.64930903E+01 -1.84274182E-02  9.06585918E+00
  21   21   21     Sr   38  --   2.33051825E+02  3.60468891E+01  3.46619258E-02  9.33992297E+00
  22   22   22     Y    39  --   2.26390622E+02  3.74802117E+01  2.31667064E-01  1.07238553E+01
  23   23   23     Y    39  --   1.88549343E+02  4.29488123E+01  1.66384203E+00  1.04771143E+01
  24   24   24     Y    39  --   2.40429274E+02  4.85596004E+01  1.52438827E+00  1.07839211E+01
  25   25   25     Y    39  --   1.88856364E+02  3.69939570E+01  9.89567641E-02  1.04762534E+01
  26   26   26     Y    39  --   1.75539255E+02  3.72920862E+01  5.59523871E-01  1.04244823E+01
  27   27   27     Y    39  --   1.80879583E+02  3.76916710E+01 -5.60290774E-01  1.05514348E+01
  28   28   28     Y    39  --   1.74551394E+02  3.71111703E+01 -2.93114440E-01  1.03993810E+01
  29   29   29     Y    39  --   1.45455252E+02  3.67938471E+01  1.56629123E-02  9.82612497E+00
  30   30   30     Y    39  --   1.44499033E+02  3.65042335E+01 -5.31040675E-01  9.81789566E+00
  31   31   31     Y    39  --   1.79905444E+02  3.77638044E+01 -1.35415711E-01  1.04566636E+01
  32   32   32     Y    39  --   1.79216530E+02  4.07784464E+01 -2.27751164E-01  1.03239744E+01
  33   33   33     Y    39  --   3.34260720E+02  3.83628647E+01 -2.46175856E-01  1.13348205E+01
  34   34   34     Y    39  --   1.81233747E+02  3.69916421E+01 -1.20659690E-01  1.03468150E+01
  35   35   35     Y    39  --   2.16772219E+02  3.74570349E+01  1.15497639E-01  1.06263862E+01
  36   36   36     Y    39  --   1.88716059E+02  4.05953312E+01  8.21857800E-01  1.04761929E+01
  37   37   37     Y    39  --   2.45251108E+02  3.75905763E+01  2.99748563E-01  1.08268133E+01
  38   38   38     Y    39  --   1.88937357E+02  3.71263586E+01  1.79760244E-01  1.04777480E+01
  39   39   39     Y    39  --   3.06027344E+02  3.78407105E+01 -1.71249243E-02  1.11346115E+01
  40   40   40     Y    39  --   1.74739146E+02  3.72486054E+01  4.65782323E-01  1.04061380E+01
  41   41   41     Y    39  --   1.79345422E+02  3.70903422E+01 -3.54416333E-01  1.04379722E+01
  42   42   42     Y    39  --   1.74296076E+02  3.70833399E+01 -4.00807459E-01  1.03975972E+01
  43   43   43     Y    39  --   1.44672339E+02  3.65161856E+01  3.72141220E-01  9.81115464E+00
  44   44   44     Y    39  --   1.44459596E+02  3.82934391E+01 -1.44315055E-01  9.81667243E+00
  45   45   45     Y    39  --   1.80324576E+02  3.79975523E+01 -9.26920094E-01  1.05436862E+01
  46   46   46     Y    39  --   1.79943689E+02  5.03407877E+01 -1.46484640E+00  1.03305336E+01
  47   47   47     Y    39  --   1.80975895E+02  3.69793657E+01  9.46214362E-03  1.03472634E+01
  48   48   48     Y    39  --   2.26302253E+02  3.83961774E+01  6.12349706E-02  1.07083177E+01
  49   49   49     Y    39  --   1.88588558E+02  4.59530786E+01  1.72296973E+00  1.04769040E+01
  50   50   50     Y    39  --   2.54943059E+02  3.74562769E+01  3.49100157E-01  1.09175415E+01
  51   51   51     Y    39  --   1.88586586E+02  3.71962415E+01  2.40177285E-01  1.04728789E+01
  52   52   52     Y    39  --   3.09266944E+02  3.76769839E+01 -1.47953467E-01  1.11530488E+01
  53   53   53     Y    39  --   1.75329711E+02  3.73055175E+01  6.31840036E-01  1.04216190E+01
  54   54   54     Y    39  --   1.80135946E+02  4.10373548E+01 -1.58864236E+00  1.04511641E+01
  55   55   55     Y    39  --   1.74930186E+02  3.74292289E+01 -6.33189837E-01  1.04128333E+01
  56   56   56     Y    39  --   1.45564113E+02  3.71601625E+01  1.92507109E-01  9.82746618E+00
  57   57   57     Y    39  --   1.45727384E+02  3.64874852E+01 -1.21849324E-01  9.83445889E+00
  58   58   58     Y    39  --   1.81166529E+02  3.76907132E+01 -6.24350755E-01  1.05555591E+01
  59   59   59     Y    39  --   1.79378768E+02  4.83455802E+01 -1.25999337E+00  1.03229808E+01
  60   60   60     Y    39  --   1.80059255E+02  3.69795634E+01 -9.60052237E-03  1.03341098E+01
  61    --   --    ??   --  --   1.43535793E+01  2.33933583E-01 -2.68807807E-02  2.33858884E-01
  62    --   --    ??   --  --   1.46551649E+01  2.39851901E-01 -1.29756922E-01  2.39891762E-01
  63    --   --    ??   --  --   1.39536409E+01  2.27713040E-01  8.51184882E-03  2.27763478E-01
  64    --   --    ??   --  --   1.45904827E+01  2.38325024E-01 -1.12725102E-01  2.38362381E-01
  65    --   --    ??   --  --   1.44212075E+01  2.35366358E-01  2.17421643E-01  2.35331001E-01
  66    --   --    ??   --  --   1.44826756E+01  2.35875673E-01 -8.94320583E-03  2.35842615E-01
  67    --   --    ??   --  --   1.13977204E+01  1.81129144E-01  4.24790708E-02  1.81039185E-01
  68    --   --    ??   --  --   1.27863215E+01  2.04405001E-01 -5.12533213E-02  2.04296633E-01
  69    --   --    ??   --  --   1.28464961E+01  2.04872717E-01 -6.46689241E-02  2.04763924E-01
  70    --   --    ??   --  --   1.15181706E+01  1.82670658E-01  7.35060431E-03  1.82698719E-01
  71    --   --    ??   --  --   1.09962632E+01  1.74241225E-01  3.49352335E-02  1.74270198E-01
  72    --   --    ??   --  --   1.25793497E+01  1.99226365E-01 -1.04124963E-01  1.99247218E-01
------------------------------------------------------------------------------------------------
  Sum                            1.28529736E+04  2.03327553E+03 -3.27736449E-11  5.55000000E+02
```

critic2 took 35.5 s, reading the grids included, with 16 threads (Intel(R) Xeon(R) Processor).

The basins hold 555.000 of the cell's 555 valence electrons, and fill 1904.61 of its 1904.61 Å³. An atom's charge is the valence count that the calculation gives it, less the electrons N in its basin. Its radius is that of a sphere of the basin's volume.

| Site | Atoms | Fractional position | Valence | N | Charge (e) | Volume (Å³) | Radius (Å) |
| --- | --- | --- | --- | --- | --- | --- | --- |
| Sr1 | 1 | 0.969 0.972 0.627 | 10 | 9.025 | +0.975 | 26.80 | 1.86 |
| Sr2 | 1 | 0.748 0.077 0.770 | 10 | 9.325 | +0.675 | 34.39 | 2.02 |
| Sr3 | 1 | 0.680 0.689 0.698 | 10 | 9.323 | +0.677 | 33.51 | 2.00 |
| Sr4 | 1 | 0.427 0.426 0.767 | 10 | 9.432 | +0.568 | 35.89 | 2.05 |
| Sr5 | 1 | 0.154 0.145 0.845 | 10 | 9.050 | +0.950 | 27.47 | 1.87 |
| Sr6 | 1 | 0.371 0.036 0.696 | 10 | 9.424 | +0.576 | 35.31 | 2.04 |
| Sr7 | 1 | 0.109 0.760 0.767 | 10 | 9.430 | +0.570 | 36.46 | 2.06 |
| Sr8 | 1 | 0.816 0.486 0.844 | 10 | 9.066 | +0.934 | 27.93 | 1.88 |
| Sr9 | 1 | 0.024 0.370 0.697 | 10 | 9.340 | +0.660 | 34.53 | 2.02 |
| Y1 | 1 | 0.567 0.909 0.574 | 11 | 10.724 | +0.276 | 33.55 | 2.00 |
| Y2 | 1 | 0.457 0.792 0.309 | 11 | 10.477 | +0.523 | 27.94 | 1.88 |
| Y3 | 1 | 0.882 0.883 0.898 | 11 | 10.784 | +0.216 | 35.63 | 2.04 |
| Y4 | 1 | 0.995 0.995 0.163 | 11 | 10.476 | +0.524 | 27.99 | 1.88 |
| Y5 | 1 | 0.794 0.129 0.393 | 11 | 10.425 | +0.575 | 26.01 | 1.84 |
| Y6 | 1 | 0.555 0.885 0.976 | 11 | 10.551 | +0.449 | 26.80 | 1.86 |
| Y7 | 1 | 0.659 0.656 0.078 | 11 | 10.399 | +0.601 | 25.87 | 1.83 |
| Y8 | 1 | 0.515 0.850 0.442 | 11 | 9.826 | +1.174 | 21.55 | 1.73 |
| Y9 | 1 | 0.940 0.935 0.030 | 11 | 9.818 | +1.182 | 21.41 | 1.72 |
| Y10 | 1 | 0.900 0.903 0.496 | 11 | 10.457 | +0.543 | 26.66 | 1.85 |
| Y11 | 1 | 0.728 0.062 0.271 | 11 | 10.324 | +0.676 | 26.56 | 1.85 |
| Y12 | 1 | 0.482 0.811 0.856 | 11 | 11.335 | -0.335 | 49.53 | 2.28 |
| Y13 | 1 | 0.724 0.724 0.201 | 11 | 10.347 | +0.653 | 26.86 | 1.86 |
| Y14 | 1 | 0.240 0.245 0.573 | 11 | 10.626 | +0.374 | 32.12 | 1.97 |
| Y15 | 1 | 0.123 0.125 0.309 | 11 | 10.476 | +0.524 | 27.96 | 1.88 |
| Y16 | 1 | 0.553 0.211 0.897 | 11 | 10.827 | +0.173 | 36.34 | 2.05 |
| Y17 | 1 | 0.663 0.328 0.163 | 11 | 10.478 | +0.522 | 28.00 | 1.88 |
| Y18 | 1 | 0.634 0.313 0.617 | 11 | 11.135 | -0.135 | 45.35 | 2.21 |
| Y19 | 1 | 0.461 0.464 0.393 | 11 | 10.406 | +0.594 | 25.89 | 1.84 |
| Y20 | 1 | 0.220 0.219 0.975 | 11 | 10.438 | +0.562 | 26.58 | 1.85 |
| Y21 | 1 | 0.325 0.991 0.078 | 11 | 10.398 | +0.602 | 25.83 | 1.83 |
| Y22 | 1 | 0.180 0.183 0.443 | 11 | 9.811 | +1.189 | 21.44 | 1.72 |
| Y23 | 1 | 0.604 0.270 0.030 | 11 | 9.817 | +1.183 | 21.41 | 1.72 |
| Y24 | 1 | 0.567 0.236 0.496 | 11 | 10.544 | +0.456 | 26.72 | 1.85 |
| Y25 | 1 | 0.395 0.396 0.271 | 11 | 10.331 | +0.669 | 26.66 | 1.85 |
| Y26 | 1 | 0.391 0.058 0.201 | 11 | 10.347 | +0.653 | 26.82 | 1.86 |
| Y27 | 1 | 0.904 0.571 0.574 | 11 | 10.708 | +0.292 | 33.53 | 2.00 |
| Y28 | 1 | 0.791 0.458 0.309 | 11 | 10.477 | +0.523 | 27.95 | 1.88 |
| Y29 | 1 | 0.224 0.553 0.896 | 11 | 10.918 | +0.082 | 37.78 | 2.08 |
| Y30 | 1 | 0.329 0.662 0.162 | 11 | 10.473 | +0.527 | 27.95 | 1.88 |
| Y31 | 1 | 0.309 0.638 0.617 | 11 | 11.153 | -0.153 | 45.83 | 2.22 |
| Y32 | 1 | 0.128 0.797 0.393 | 11 | 10.422 | +0.578 | 25.98 | 1.84 |
| Y33 | 1 | 0.889 0.550 0.975 | 11 | 10.451 | +0.549 | 26.69 | 1.85 |
| Y34 | 1 | 0.992 0.324 0.078 | 11 | 10.413 | +0.587 | 25.92 | 1.84 |
| Y35 | 1 | 0.847 0.518 0.442 | 11 | 9.828 | +1.172 | 21.57 | 1.73 |
| Y36 | 1 | 0.270 0.602 0.030 | 11 | 9.835 | +1.165 | 21.59 | 1.73 |
| Y37 | 1 | 0.232 0.571 0.496 | 11 | 10.556 | +0.444 | 26.85 | 1.86 |
| Y38 | 1 | 0.062 0.728 0.271 | 11 | 10.323 | +0.677 | 26.58 | 1.85 |
| Y39 | 1 | 0.058 0.391 0.200 | 11 | 10.334 | +0.666 | 26.68 | 1.85 |
| Al1 | 1 | 0.669 0.000 0.114 | 3 | 5.129 | -2.129 | 38.33 | 2.09 |
| Al2 | 1 | 0.784 0.785 0.358 | 3 | 5.136 | -2.136 | 38.18 | 2.09 |
| Al3 | 1 | 0.545 0.540 0.945 | 3 | 5.125 | -2.125 | 39.36 | 2.11 |
| Al4 | 1 | 0.575 0.579 0.528 | 3 | 5.197 | -2.197 | 38.87 | 2.10 |
| Al5 | 1 | 0.336 0.334 0.114 | 3 | 5.141 | -2.141 | 38.22 | 2.09 |
| Al6 | 1 | 0.449 0.119 0.358 | 3 | 5.125 | -2.125 | 38.28 | 2.09 |
| Al7 | 1 | 0.210 0.875 0.945 | 3 | 5.137 | -2.137 | 39.42 | 2.11 |
| Al8 | 1 | 0.243 0.914 0.528 | 3 | 5.111 | -2.111 | 39.49 | 2.11 |
| Al9 | 1 | 0.002 0.668 0.114 | 3 | 5.141 | -2.141 | 38.22 | 2.09 |
| Al10 | 1 | 0.117 0.451 0.358 | 3 | 5.123 | -2.123 | 38.27 | 2.09 |
| Al11 | 1 | 0.876 0.206 0.946 | 3 | 5.076 | -2.076 | 40.23 | 2.13 |
| Al12 | 1 | 0.909 0.246 0.528 | 3 | 5.123 | -2.123 | 39.58 | 2.11 |

The density also has 12 maxima away from the nuclei, whose 2.56 electrons a cell belong to no atom here. The largest holds 0.24.

For an error bar the charges were found again in r²SCAN with lighter settings: 500 eV, a 3×3×1 mesh, a grid of 120×120×384 points and no rVV10.

```
* Integrated atomic properties
# Integrable properties 1 to 4
# Id   cp   ncp   Name  Z   mult     Volume            Pop             Lap          electrons
  1    1    1      Al   13  --   2.58377890E+02  1.54913351E+01  3.61978365E+00  5.12689441E+00
  2    2    2      Al   13  --   2.57353117E+02  1.52486234E+01  1.81316672E+00  5.13441502E+00
  3    3    3      Al   13  --   2.65295720E+02  1.50527664E+01  9.66740295E-01  5.12402039E+00
  4    4    4      Al   13  --   2.61953598E+02  1.51141622E+01  7.18084657E-01  5.19406544E+00
  5    5    5      Al   13  --   2.57646421E+02  1.53658537E+01  4.02427318E+00  5.13879793E+00
  6    6    6      Al   13  --   2.58075776E+02  1.50124252E+01  1.37219057E+00  5.12357533E+00
  7    7    7      Al   13  --   2.65698944E+02  1.55711858E+01  2.19190382E+00  5.13558473E+00
  8    8    8      Al   13  --   2.66290697E+02  1.51185205E+01  5.44186563E-01  5.10999975E+00
  9    9    9      Al   13  --   2.57621211E+02  1.54737054E+01  3.55680048E+00  5.13843523E+00
  10   10   10     Al   13  --   2.57989733E+02  1.52134255E+01  1.64826155E+00  5.12140242E+00
  11   11   11     Al   13  --   2.71298221E+02  1.55914478E+01  3.64071681E+00  5.07691390E+00
  12   12   12     Al   13  --   2.66850581E+02  1.50643085E+01  3.93677550E-03  5.12250859E+00
  13   13   13     Sr   38  --   1.80717775E+02  3.55561659E+01 -2.20358268E-01  9.02377172E+00
  14   14   14     Sr   38  --   2.31499541E+02  3.85242247E+01 -1.72250284E-02  9.32173591E+00
  15   15   15     Sr   38  --   2.25656338E+02  3.57265189E+01 -7.84253173E-02  9.31973988E+00
  16   16   16     Sr   38  --   2.42570354E+02  3.59775168E+01  3.26831073E-02  9.43481488E+00
  17   17   17     Sr   38  --   1.85083091E+02  3.54077277E+01  2.76566192E-02  9.04692127E+00
  18   18   18     Sr   38  --   2.39057585E+02  3.58019193E+01  2.56677819E-01  9.42911273E+00
  19   19   19     Sr   38  --   2.46374372E+02  3.76615724E+01 -1.50579986E-01  9.43192305E+00
  20   20   20     Sr   38  --   1.87965065E+02  3.58729964E+01 -4.77439880E-02  9.06164531E+00
  21   21   21     Sr   38  --   2.31894204E+02  3.63634633E+01 -4.78822636E-03  9.33207737E+00
  22   22   22     Y    39  --   2.26887255E+02  3.76988543E+01 -4.18610395E-01  1.07306603E+01
  23   23   23     Y    39  --   1.88379922E+02  3.99978923E+01 -8.74750125E-02  1.04736406E+01
  24   24   24     Y    39  --   2.41405294E+02  4.29953587E+01 -4.47075331E-01  1.07947052E+01
  25   25   25     Y    39  --   1.88607929E+02  3.68137873E+01  5.29024856E+00  1.04719460E+01
  26   26   26     Y    39  --   1.75918262E+02  3.69554095E+01 -5.69699587E-01  1.04310167E+01
  27   27   27     Y    39  --   1.80329462E+02  3.70297146E+01  5.51694481E-01  1.05459234E+01
  28   28   28     Y    39  --   1.75218055E+02  4.10164305E+01 -2.06470386E+00  1.04102484E+01
  29   29   29     Y    39  --   1.46265129E+02  3.86255973E+01 -4.39763677E-01  9.83732696E+00
  30   30   30     Y    39  --   1.45241171E+02  3.64467635E+01 -3.30578160E-02  9.82768703E+00
  31   31   31     Y    39  --   1.79853485E+02  3.69336361E+01 -1.43239337E-01  1.04572164E+01
  32   32   32     Y    39  --   1.80616668E+02  3.67539842E+01  1.81033616E-02  1.03439842E+01
  33   33   33     Y    39  --   3.36037609E+02  3.79971345E+01 -3.76920129E-02  1.13549603E+01
  34   34   34     Y    39  --   1.82501806E+02  5.15104878E+01 -3.36811119E+00  1.03650496E+01
  35   35   35     Y    39  --   2.17014263E+02  3.72672470E+01 -7.62725741E-02  1.06296807E+01
  36   36   36     Y    39  --   1.88533287E+02  3.72032699E+01  2.62839505E-01  1.04724625E+01
  37   37   37     Y    39  --   2.46439382E+02  3.71982281E+01 -3.61845185E-02  1.08393721E+01
  38   38   38     Y    39  --   1.88708797E+02  3.68231837E+01  4.17245907E+00  1.04736916E+01
  39   39   39     Y    39  --   3.07188581E+02  3.82810705E+01  1.76850310E-01  1.11491917E+01
  40   40   40     Y    39  --   1.75276999E+02  3.70026843E+01 -6.81053318E-01  1.04152570E+01
  41   41   41     Y    39  --   1.79751845E+02  3.68090799E+01  5.29424491E-01  1.04463302E+01
  42   42   42     Y    39  --   1.75070749E+02  4.99362188E+01 -6.59554249E+00  1.04102413E+01
  43   43   43     Y    39  --   1.45405896E+02  3.65159365E+01 -1.36201660E-01  9.82098538E+00
  44   44   44     Y    39  --   1.45200355E+02  3.61711326E+01  1.67347444E-02  9.82643709E+00
  45   45   45     Y    39  --   1.80147659E+02  3.72348533E+01 -1.81782096E-01  1.05429030E+01
  46   46   46     Y    39  --   1.81336224E+02  3.67483919E+01 -4.59350632E-02  1.03504447E+01
  47   47   47     Y    39  --   1.82214620E+02  5.68334885E+01 -4.34639074E+00  1.03651685E+01
  48   48   48     Y    39  --   2.27158633E+02  3.70593055E+01 -1.71374588E-02  1.07178073E+01
  49   49   49     Y    39  --   1.88414259E+02  3.97531204E+01 -1.26291709E-01  1.04733518E+01
  50   50   50     Y    39  --   2.56374439E+02  3.84290699E+01  1.30567631E-01  1.09320244E+01
  51   51   51     Y    39  --   1.88358031E+02  3.68127642E+01  2.32854480E+00  1.04689297E+01
  52   52   52     Y    39  --   3.10311802E+02  3.78841394E+01  1.59637169E-01  1.11670213E+01
  53   53   53     Y    39  --   1.75761123E+02  3.70003809E+01 -6.91890040E-01  1.04290020E+01
  54   54   54     Y    39  --   1.80573311E+02  3.70268604E+01 -1.68352846E-01  1.04600923E+01
  55   55   55     Y    39  --   1.75413067E+02  5.44915960E+01 -9.22623606E+00  1.04210806E+01
  56   56   56     Y    39  --   1.46373657E+02  3.69322562E+01 -1.89017162E-01  9.83867588E+00
  57   57   57     Y    39  --   1.46536335E+02  3.62320280E+01  5.14646704E-02  9.84543255E+00
  58   58   58     Y    39  --   1.80898429E+02  3.69901642E+01  8.18647557E-02  1.05538621E+01
  59   59   59     Y    39  --   1.80796008E+02  3.67314576E+01  5.32667343E-02  1.03431562E+01
  60   60   60     Y    39  --   1.81430846E+02  7.19911052E+01 -7.05452194E+00  1.03538033E+01
  61    --   --    ??   --  --   1.22552591E+01  2.00424511E-01 -1.88280092E-02  2.00357005E-01
  62    --   --    ??   --  --   1.30566845E+01  2.14245008E-01  2.67238427E-02  2.14315810E-01
  63    --   --    ??   --  --   1.29126895E+01  2.11302280E-01 -6.21568877E-02  2.11357932E-01
  64    --   --    ??   --  --   1.30002880E+01  2.12891369E-01  4.24116715E-02  2.12962890E-01
  65    --   --    ??   --  --   1.30116049E+01  2.12958149E-01 -1.49145600E-01  2.12882549E-01
  66    --   --    ??   --  --   1.30092407E+01  2.12462122E-01  2.53205581E-02  2.12383409E-01
  67    --   --    ??   --  --   1.02547560E+01  1.63509536E-01 -3.06662459E-02  1.63618576E-01
  68    --   --    ??   --  --   1.10214323E+01  1.76506607E-01  4.04539623E-02  1.76640416E-01
  69    --   --    ??   --  --   1.11157767E+01  1.77576151E-01  1.19883221E-02  1.77715887E-01
  70    --   --    ??   --  --   9.76318279E+00  1.55393900E-01 -3.02765844E-01  1.55352644E-01
  71    --   --    ??   --  --   9.33250966E+00  1.48394802E-01 -1.18370577E-01  1.48357514E-01
  72    --   --    ??   --  --   1.10193187E+01  1.74969880E-01 -4.36939490E-03  1.74930445E-01
------------------------------------------------------------------------------------------------
  Sum                            1.28529736E+04  2.07460458E+03  2.69348198E-11  5.55000001E+02
```

critic2 took 25.2 s, reading the grids included, with 16 threads (AMD EPYC).

The error bar is the size of the change in each element's mean. It covers the settings, but neither the functional nor the choice of how to divide space. The runs have the same k-points, so it doesn't cover those either.

| Element | First run (e) | Lighter settings (e) | ± |
| --- | --- | --- | --- |
| Sr | +0.732 | +0.733 | 0.001 |
| Y | +0.552 | +0.544 | 0.008 |
| Al | -2.130 | -2.129 | 0.001 |

Hirshfeld's rule divides space otherwise. It shares the density at each point among the atoms in proportion to their free, neutral densities, and usually gives smaller charges. Here it was applied to the smooth valence density of the first run.

```
* Integrated atomic properties
# Integrable properties 1 to 4
# Id   cp   ncp   Name  Z   mult     Volume            Pop             Lap          electrons
  1    1    1      Al   13  --   1.42931488E+02  1.29994134E+01 -2.62302264E-01  3.14637809E+00
  2    2    2      Al   13  --   1.42382308E+02  1.36342198E+01 -2.52964167E-01  3.14742119E+00
  3    3    3      Al   13  --   1.45854309E+02  1.29679648E+01 -2.74582477E-01  3.16295400E+00
  4    4    4      Al   13  --   1.42643679E+02  1.29893769E+01 -2.64299712E-01  3.16170856E+00
  5    5    5      Al   13  --   1.42392517E+02  1.29749278E+01 -2.61039931E-01  3.14850418E+00
  6    6    6      Al   13  --   1.42915013E+02  1.31201307E+01 -2.59134889E-01  3.14583062E+00
  7    7    7      Al   13  --   1.45686045E+02  1.32239514E+01 -2.69215680E-01  3.16345088E+00
  8    8    8      Al   13  --   1.46330087E+02  1.30122557E+01 -2.74087281E-01  3.15781175E+00
  9    9    9      Al   13  --   1.42376109E+02  1.29841317E+01 -2.60750977E-01  3.14831924E+00
  10   10   10     Al   13  --   1.42906638E+02  1.37834663E+01 -2.54029054E-01  3.14553617E+00
  11   11   11     Al   13  --   1.48929685E+02  1.30325767E+01 -2.82274618E-01  3.16039767E+00
  12   12   12     Al   13  --   1.46140567E+02  1.30756200E+01 -2.72555720E-01  3.15881531E+00
  13   13   13     Sr   38  --   2.67585691E+02  3.72370246E+01  1.22570805E-01  9.96644743E+00
  14   14   14     Sr   38  --   3.04372210E+02  3.77644682E+01  4.82472144E-02  9.96543161E+00
  15   15   15     Sr   38  --   2.95744738E+02  3.83890532E+01  6.15662338E-02  9.97758024E+00
  16   16   16     Sr   38  --   2.99266089E+02  3.66305066E+01  6.33473075E-02  9.97172029E+00
  17   17   17     Sr   38  --   2.71550695E+02  4.12770692E+01  1.14064983E-01  9.96329634E+00
  18   18   18     Sr   38  --   2.95155948E+02  3.65197193E+01  5.68865209E-02  9.97840955E+00
  19   19   19     Sr   38  --   3.04227283E+02  3.65058878E+01  5.49973425E-02  9.96438612E+00
  20   20   20     Sr   38  --   2.72519758E+02  3.73949900E+01  1.17015368E-01  9.96045227E+00
  21   21   21     Sr   38  --   3.01079513E+02  3.66765303E+01  5.24648846E-02  9.96926514E+00
  22   22   22     Y    39  --   2.27934885E+02  3.77560638E+01  2.42809891E-02  1.09862859E+01
  23   23   23     Y    39  --   2.16524523E+02  4.34454879E+01  5.43222672E-02  1.09608663E+01
  24   24   24     Y    39  --   2.33251365E+02  4.87626332E+01  1.98692454E-02  1.09735443E+01
  25   25   25     Y    39  --   2.16779812E+02  3.74891329E+01  6.01319466E-02  1.09586506E+01
  26   26   26     Y    39  --   2.07357574E+02  3.78556571E+01  7.65235445E-02  1.09744450E+01
  27   27   27     Y    39  --   2.05715425E+02  3.81523124E+01  6.14942100E-02  1.09975698E+01
  28   28   28     Y    39  --   2.07622937E+02  3.76959854E+01  7.93612514E-02  1.09703809E+01
  29   29   29     Y    39  --   2.09191222E+02  3.78961785E+01  1.31063665E-01  1.09050932E+01
  30   30   30     Y    39  --   2.08713174E+02  3.76184141E+01  1.30565732E-01  1.09079340E+01
  31   31   31     Y    39  --   2.09886907E+02  3.83046067E+01  6.81221984E-02  1.09827771E+01
  32   32   32     Y    39  --   2.17163779E+02  4.14292793E+01  6.16193920E-02  1.09639157E+01
  33   33   33     Y    39  --   2.60650319E+02  3.79743061E+01  1.47457883E-04  1.09366554E+01
  34   34   34     Y    39  --   2.17483061E+02  3.76181850E+01  6.53943115E-02  1.09624665E+01
  35   35   35     Y    39  --   2.26972427E+02  3.78240791E+01  3.99529602E-02  1.09807259E+01
  36   36   36     Y    39  --   2.16667940E+02  4.10910331E+01  5.78342312E-02  1.09589013E+01
  37   37   37     Y    39  --   2.33417938E+02  3.77498970E+01  2.85101305E-02  1.09728240E+01
  38   38   38     Y    39  --   2.16814026E+02  3.76202289E+01  6.01532247E-02  1.09588562E+01
  39   39   39     Y    39  --   2.56900082E+02  3.76531577E+01  3.14781848E-03  1.09371165E+01
  40   40   40     Y    39  --   2.07516786E+02  3.78280335E+01  7.93419623E-02  1.09718104E+01
  41   41   41     Y    39  --   2.10667211E+02  3.76512140E+01  6.73628054E-02  1.09841197E+01
  42   42   42     Y    39  --   2.07562786E+02  3.76707727E+01  7.84466031E-02  1.09712948E+01
  43   43   43     Y    39  --   2.09419281E+02  3.76345234E+01  1.30754853E-01  1.09057843E+01
  44   44   44     Y    39  --   2.08781157E+02  3.94086209E+01  1.28621702E-01  1.09076212E+01
  45   45   45     Y    39  --   2.05476800E+02  3.84627869E+01  6.26728485E-02  1.09943577E+01
  46   46   46     Y    39  --   2.17437082E+02  5.09843159E+01  5.52030624E-02  1.09631190E+01
  47   47   47     Y    39  --   2.17276530E+02  3.76064443E+01  6.48943680E-02  1.09634877E+01
  48   48   48     Y    39  --   2.28369547E+02  3.86871179E+01  2.25090784E-02  1.09857966E+01
  49   49   49     Y    39  --   2.16583015E+02  4.64499057E+01  5.18433319E-02  1.09607673E+01
  50   50   50     Y    39  --   2.34484623E+02  3.75319892E+01  5.35061015E-03  1.09796313E+01
  51   51   51     Y    39  --   2.16747597E+02  3.76956611E+01  6.00204139E-02  1.09595276E+01
  52   52   52     Y    39  --   2.57352247E+02  3.74682087E+01  2.86895885E-03  1.09343947E+01
  53   53   53     Y    39  --   2.07274275E+02  3.78719165E+01  7.64155828E-02  1.09743422E+01
  54   54   54     Y    39  --   2.10597441E+02  4.15857053E+01  6.39849496E-02  1.09847709E+01
  55   55   55     Y    39  --   2.07334137E+02  3.80034970E+01  7.75306382E-02  1.09734473E+01
  56   56   56     Y    39  --   2.09214011E+02  3.82612300E+01  1.30386704E-01  1.09051920E+01
  57   57   57     Y    39  --   2.08854715E+02  3.75823212E+01  1.30777050E-01  1.09056155E+01
  58   58   58     Y    39  --   2.05442361E+02  3.81452844E+01  6.28071078E-02  1.09955971E+01
  59   59   59     Y    39  --   2.17340525E+02  4.89963981E+01  5.64313309E-02  1.09628983E+01
  60   60   60     Y    39  --   2.17203729E+02  3.76196558E+01  6.53575712E-02  1.09632993E+01
------------------------------------------------------------------------------------------------
  Sum                            1.28529736E+04  2.03327553E+03  5.07625886E-12  5.55000000E+02
```

critic2 took 52.6 s, reading the grids included, with 16 threads (Intel(R) Xeon(R) Processor).

| Element | Valence | Mean N | Hirshfeld charge (e) | Bader charge (e) |
| --- | --- | --- | --- | --- |
| Sr | 10 | 9.969 | +0.031 | +0.732 |
| Y | 11 | 10.960 | +0.040 | +0.552 |
| Al | 3 | 3.154 | -0.154 | -2.130 |

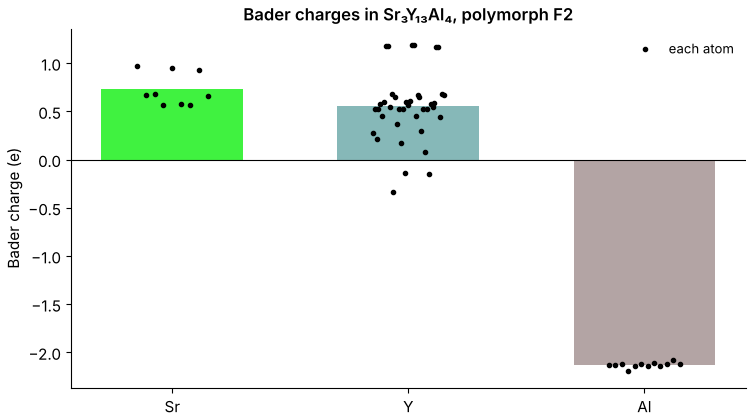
Ordering F2-3 (P1). The Bader charge of each atom (dots) and each element's mean (bars).

Neighbours are pairs with no third atom in the sphere that they span, and within 1.2 times either atom's nearest distance, with each distance scaled by the two covalent radii. A contact with under a fifth of the density of the densest one between the same elements is left out, as is one whose line dips twice. Along each pair's straight line the density of all electrons was interpolated, and its least value found. That lies close to the bond critical point of an unbent bond. It is low where closed shells touch, and higher where electrons are shared. Its place divides the distance into two radii.

| Pair | Distance (Å) | In the cell | Least density (e/Å³) | First radius (Å) | Second radius (Å) |
| --- | --- | --- | --- | --- | --- |
| Y27–Al12 | 3.070 | 1 | 0.158 | 1.50 | 1.57 |
| Y1–Al8 | 3.072 | 1 | 0.157 | 1.51 | 1.57 |
| Y29–Al7 | 3.077 | 1 | 0.157 | 1.51 | 1.57 |
| Y29–Al3 | 3.077 | 1 | 0.158 | 1.51 | 1.57 |
| Y3–Al11 | 3.082 | 1 | 0.157 | 1.51 | 1.57 |
| Y16–Al11 | 3.083 | 1 | 0.157 | 1.51 | 1.57 |
| Y33–Al11 | 3.088 | 1 | 0.150 | 1.51 | 1.57 |
| Y20–Al7 | 3.089 | 1 | 0.149 | 1.51 | 1.58 |
| Y33–Al3 | 3.090 | 1 | 0.148 | 1.51 | 1.58 |
| Y20–Al11 | 3.092 | 1 | 0.150 | 1.52 | 1.58 |
| Y10–Al12 | 3.094 | 1 | 0.149 | 1.52 | 1.58 |
| Y6–Al7 | 3.096 | 1 | 0.148 | 1.52 | 1.58 |
| Y10–Al8 | 3.097 | 1 | 0.149 | 1.52 | 1.58 |
| Y24–Al12 | 3.097 | 1 | 0.148 | 1.52 | 1.58 |
| Y37–Al8 | 3.098 | 1 | 0.147 | 1.52 | 1.58 |
| Y6–Al3 | 3.099 | 1 | 0.147 | 1.52 | 1.58 |
| Y24–Al4 | 3.100 | 1 | 0.146 | 1.52 | 1.58 |
| Y37–Al4 | 3.100 | 1 | 0.146 | 1.52 | 1.58 |
| Y27–Al4 | 3.104 | 1 | 0.150 | 1.52 | 1.58 |
| Y1–Al4 | 3.107 | 1 | 0.149 | 1.52 | 1.58 |
| Y3–Al7 | 3.111 | 1 | 0.151 | 1.52 | 1.59 |
| Y14–Al12 | 3.118 | 1 | 0.149 | 1.53 | 1.59 |
| Y15–Al6 | 3.118 | 1 | 0.144 | 1.50 | 1.62 |
| Y15–Al10 | 3.120 | 1 | 0.144 | 1.50 | 1.62 |
| Y16–Al3 | 3.120 | 1 | 0.149 | 1.53 | 1.59 |
| Y17–Al5 | 3.120 | 1 | 0.144 | 1.50 | 1.62 |
| Y28–Al2 | 3.120 | 1 | 0.144 | 1.50 | 1.62 |
| Y2–Al2 | 3.121 | 1 | 0.144 | 1.50 | 1.62 |
| Y4–Al9 | 3.121 | 1 | 0.144 | 1.50 | 1.62 |
| Y28–Al10 | 3.121 | 1 | 0.144 | 1.50 | 1.62 |
| Y30–Al9 | 3.121 | 1 | 0.145 | 1.50 | 1.62 |
| Y2–Al6 | 3.122 | 1 | 0.144 | 1.50 | 1.62 |
| Y4–Al1 | 3.122 | 1 | 0.144 | 1.50 | 1.62 |
| Y14–Al8 | 3.122 | 1 | 0.148 | 1.53 | 1.59 |
| Y30–Al5 | 3.122 | 1 | 0.144 | 1.50 | 1.62 |
| Y17–Al1 | 3.123 | 1 | 0.144 | 1.50 | 1.62 |
| Y36–Al9 | 3.131 | 1 | 0.143 | 1.50 | 1.63 |
| Y36–Al5 | 3.131 | 1 | 0.143 | 1.50 | 1.63 |
| Y7–Al9 | 3.132 | 1 | 0.144 | 1.50 | 1.63 |
| Y8–Al2 | 3.133 | 1 | 0.142 | 1.50 | 1.63 |
| Y35–Al2 | 3.133 | 1 | 0.142 | 1.50 | 1.63 |
| Y21–Al5 | 3.134 | 1 | 0.144 | 1.50 | 1.63 |
| Y32–Al2 | 3.134 | 1 | 0.144 | 1.50 | 1.63 |
| Y19–Al10 | 3.135 | 1 | 0.144 | 1.50 | 1.63 |
| Y23–Al5 | 3.135 | 1 | 0.142 | 1.50 | 1.63 |
| Y5–Al2 | 3.136 | 1 | 0.144 | 1.51 | 1.63 |
| Y9–Al9 | 3.136 | 1 | 0.141 | 1.51 | 1.63 |
| Y19–Al6 | 3.136 | 1 | 0.143 | 1.51 | 1.63 |
| Y7–Al1 | 3.139 | 1 | 0.143 | 1.51 | 1.63 |
| Y21–Al1 | 3.139 | 1 | 0.143 | 1.51 | 1.63 |
| Y23–Al3 | 3.140 | 1 | 0.140 | 1.51 | 1.63 |
| Y34–Al5 | 3.140 | 1 | 0.143 | 1.51 | 1.63 |
| Y23–Al11 | 3.142 | 1 | 0.140 | 1.51 | 1.63 |
| Y34–Al9 | 3.142 | 1 | 0.143 | 1.51 | 1.63 |
| Y32–Al10 | 3.143 | 1 | 0.143 | 1.51 | 1.63 |
| Y5–Al6 | 3.144 | 1 | 0.143 | 1.51 | 1.63 |
| Y8–Al6 | 3.144 | 1 | 0.140 | 1.51 | 1.63 |
| Y9–Al7 | 3.144 | 1 | 0.140 | 1.51 | 1.63 |
| Y35–Al10 | 3.144 | 1 | 0.140 | 1.51 | 1.63 |
| Y9–Al11 | 3.145 | 1 | 0.140 | 1.51 | 1.64 |
| Y9–Al1 | 3.150 | 1 | 0.139 | 1.51 | 1.64 |
| Y22–Al8 | 3.151 | 1 | 0.139 | 1.51 | 1.64 |
| Y23–Al1 | 3.152 | 1 | 0.139 | 1.51 | 1.64 |
| Y22–Al6 | 3.153 | 1 | 0.139 | 1.51 | 1.64 |
| Y22–Al12 | 3.153 | 1 | 0.139 | 1.51 | 1.64 |
| Y22–Al10 | 3.155 | 1 | 0.138 | 1.51 | 1.64 |
| Y8–Al4 | 3.176 | 1 | 0.135 | 1.52 | 1.65 |
| Y35–Al4 | 3.176 | 1 | 0.135 | 1.52 | 1.65 |
| Y36–Al7 | 3.176 | 1 | 0.135 | 1.52 | 1.65 |
| Y36–Al3 | 3.177 | 1 | 0.135 | 1.52 | 1.65 |
| Y8–Al8 | 3.186 | 1 | 0.134 | 1.53 | 1.66 |
| Y35–Al12 | 3.188 | 1 | 0.133 | 1.53 | 1.66 |
| Y31–Al4 | 3.197 | 1 | 0.149 | 1.53 | 1.66 |
| Y18–Al4 | 3.200 | 1 | 0.148 | 1.54 | 1.66 |
| Y13–Al9 | 3.206 | 1 | 0.137 | 1.54 | 1.67 |
| Y26–Al5 | 3.207 | 1 | 0.137 | 1.54 | 1.67 |
| Y39–Al5 | 3.207 | 1 | 0.137 | 1.54 | 1.67 |
| Y39–Al9 | 3.208 | 1 | 0.137 | 1.54 | 1.67 |
| Y11–Al2 | 3.210 | 1 | 0.137 | 1.54 | 1.67 |
| Y13–Al1 | 3.210 | 1 | 0.136 | 1.54 | 1.67 |
| Y38–Al2 | 3.210 | 1 | 0.137 | 1.54 | 1.67 |
| Y25–Al6 | 3.212 | 1 | 0.137 | 1.54 | 1.67 |
| Y25–Al10 | 3.213 | 1 | 0.136 | 1.54 | 1.67 |
| Y26–Al1 | 3.213 | 1 | 0.136 | 1.54 | 1.67 |
| Y11–Al6 | 3.217 | 1 | 0.136 | 1.54 | 1.67 |
| Y38–Al10 | 3.218 | 1 | 0.135 | 1.54 | 1.67 |
| Y12–Al7 | 3.234 | 1 | 0.149 | 1.55 | 1.68 |
| Y12–Al3 | 3.243 | 1 | 0.148 | 1.56 | 1.69 |
| Y18–Al12 | 3.249 | 1 | 0.142 | 1.53 | 1.72 |
| Y31–Al8 | 3.263 | 1 | 0.140 | 1.53 | 1.73 |
| Y14–Y24 | 3.356 | 1 | 0.101 | 1.68 | 1.68 |
| Y32–Y37 | 3.356 | 1 | 0.098 | 1.68 | 1.68 |
| Y14–Y37 | 3.359 | 1 | 0.101 | 1.68 | 1.68 |
| Y24–Y5 | 3.361 | 1 | 0.098 | 1.68 | 1.68 |
| Y33–Y34 | 3.361 | 1 | 0.099 | 1.68 | 1.68 |
| Y10–Y5 | 3.364 | 1 | 0.099 | 1.68 | 1.68 |
| Y6–Y7 | 3.365 | 1 | 0.097 | 1.68 | 1.68 |
| Y20–Y34 | 3.365 | 1 | 0.099 | 1.68 | 1.68 |
| Y10–Y32 | 3.366 | 1 | 0.099 | 1.68 | 1.68 |
| Y21–Y6 | 3.366 | 1 | 0.097 | 1.68 | 1.68 |
| Y19–Y37 | 3.369 | 1 | 0.097 | 1.68 | 1.68 |
| Y19–Y24 | 3.372 | 1 | 0.097 | 1.69 | 1.69 |
| Y3–Y6 | 3.374 | 1 | 0.100 | 1.69 | 1.69 |
| Y33–Y7 | 3.376 | 1 | 0.098 | 1.69 | 1.69 |
| Y20–Y21 | 3.377 | 1 | 0.098 | 1.69 | 1.69 |
| Y1–Y24 | 3.380 | 1 | 0.099 | 1.69 | 1.69 |
| Y12–Y29 | 3.380 | 1 | 0.092 | 1.66 | 1.72 |
| Y16–Y6 | 3.380 | 1 | 0.101 | 1.69 | 1.69 |
| Y27–Y37 | 3.383 | 1 | 0.099 | 1.69 | 1.69 |
| Y3–Y33 | 3.404 | 1 | 0.100 | 1.70 | 1.70 |
| Y12–Y6 | 3.407 | 1 | 0.096 | 1.67 | 1.74 |
| Y16–Y20 | 3.409 | 1 | 0.100 | 1.70 | 1.70 |
| Y1–Y10 | 3.412 | 1 | 0.099 | 1.71 | 1.71 |
| Y10–Y27 | 3.415 | 1 | 0.099 | 1.71 | 1.71 |
| Y11–Y5 | 3.423 | 1 | 0.099 | 1.71 | 1.71 |
| Y32–Y38 | 3.426 | 1 | 0.099 | 1.71 | 1.71 |
| Y19–Y25 | 3.431 | 1 | 0.098 | 1.72 | 1.72 |
| Y18–Y24 | 3.432 | 1 | 0.098 | 1.68 | 1.75 |
| Y34–Y39 | 3.434 | 1 | 0.098 | 1.72 | 1.72 |
| Y21–Y26 | 3.436 | 1 | 0.098 | 1.72 | 1.72 |
| Y31–Y37 | 3.437 | 1 | 0.098 | 1.68 | 1.75 |
| Y13–Y7 | 3.440 | 1 | 0.098 | 1.72 | 1.72 |
| Y29–Y33 | 3.440 | 1 | 0.098 | 1.72 | 1.72 |
| Y20–Y29 | 3.441 | 1 | 0.098 | 1.72 | 1.72 |
| Y18–Y27 | 3.461 | 1 | 0.090 | 1.70 | 1.77 |
| Y2–Y32 | 3.473 | 1 | 0.096 | 1.74 | 1.74 |
| Y19–Y2 | 3.473 | 1 | 0.096 | 1.74 | 1.74 |
| Y1–Y31 | 3.474 | 1 | 0.089 | 1.77 | 1.70 |
| Y19–Y28 | 3.474 | 1 | 0.096 | 1.74 | 1.74 |
| Y28–Y5 | 3.475 | 1 | 0.096 | 1.74 | 1.74 |
| Y15–Y5 | 3.477 | 1 | 0.096 | 1.74 | 1.74 |
| Y15–Y32 | 3.478 | 1 | 0.096 | 1.74 | 1.74 |
| Y21–Y30 | 3.481 | 1 | 0.096 | 1.74 | 1.74 |
| Y30–Y7 | 3.484 | 1 | 0.095 | 1.74 | 1.74 |
| Y21–Y4 | 3.486 | 1 | 0.096 | 1.74 | 1.74 |
| Y17–Y34 | 3.487 | 1 | 0.096 | 1.74 | 1.74 |
| Y17–Y7 | 3.487 | 1 | 0.096 | 1.74 | 1.74 |
| Y34–Y4 | 3.489 | 1 | 0.096 | 1.74 | 1.74 |
| Y11–Y2 | 3.509 | 1 | 0.099 | 1.75 | 1.75 |
| Y17–Y26 | 3.516 | 1 | 0.099 | 1.76 | 1.76 |
| Y28–Y38 | 3.516 | 1 | 0.099 | 1.76 | 1.76 |
| Y30–Y39 | 3.517 | 1 | 0.099 | 1.76 | 1.76 |
| Y13–Y4 | 3.520 | 1 | 0.099 | 1.76 | 1.76 |
| Y15–Y25 | 3.521 | 1 | 0.099 | 1.76 | 1.76 |
| Y11–Y26 | 3.522 | 1 | 0.100 | 1.76 | 1.76 |
| Y25–Y26 | 3.522 | 1 | 0.099 | 1.76 | 1.76 |
| Y13–Y38 | 3.523 | 1 | 0.099 | 1.76 | 1.76 |
| Y25–Y39 | 3.523 | 1 | 0.099 | 1.76 | 1.76 |
| Y38–Y39 | 3.523 | 1 | 0.100 | 1.76 | 1.76 |
| Y11–Y13 | 3.525 | 1 | 0.099 | 1.76 | 1.76 |
| Y15–Y26 | 3.598 | 1 | 0.089 | 1.80 | 1.80 |
| Y17–Y25 | 3.599 | 1 | 0.089 | 1.80 | 1.80 |
| Y11–Y17 | 3.600 | 1 | 0.089 | 1.80 | 1.80 |
| Y15–Y39 | 3.601 | 1 | 0.089 | 1.80 | 1.80 |
| Y38–Y4 | 3.601 | 1 | 0.089 | 1.80 | 1.80 |
| Y2–Y26 | 3.602 | 1 | 0.089 | 1.80 | 1.80 |
| Y11–Y4 | 3.602 | 1 | 0.089 | 1.80 | 1.80 |
| Y13–Y2 | 3.603 | 1 | 0.089 | 1.80 | 1.80 |
| Y13–Y28 | 3.603 | 1 | 0.089 | 1.80 | 1.80 |
| Y25–Y30 | 3.604 | 1 | 0.089 | 1.80 | 1.80 |
| Y28–Y39 | 3.605 | 1 | 0.089 | 1.80 | 1.80 |
| Y30–Y38 | 3.605 | 1 | 0.089 | 1.80 | 1.80 |
| Y14–Y22 | 3.626 | 1 | 0.099 | 1.85 | 1.78 |
| Y3–Y9 | 3.640 | 1 | 0.099 | 1.86 | 1.78 |
| Y27–Y35 | 3.643 | 1 | 0.098 | 1.86 | 1.79 |
| Y18–Y31 | 3.648 | 1 | 0.074 | 1.82 | 1.82 |
| Y1–Y8 | 3.651 | 1 | 0.097 | 1.86 | 1.79 |
| Y16–Y23 | 3.654 | 1 | 0.098 | 1.86 | 1.79 |
| Y11–Y15 | 3.668 | 1 | 0.089 | 1.87 | 1.80 |
| Y39–Y4 | 3.668 | 1 | 0.089 | 1.87 | 1.80 |
| Y17–Y39 | 3.669 | 1 | 0.089 | 1.80 | 1.87 |
| Y26–Y4 | 3.669 | 1 | 0.089 | 1.87 | 1.80 |
| Y30–Y36 | 3.670 | 1 | 0.094 | 1.87 | 1.80 |
| Y13–Y30 | 3.671 | 1 | 0.089 | 1.87 | 1.80 |
| Y15–Y38 | 3.671 | 1 | 0.089 | 1.80 | 1.87 |
| Y26–Y30 | 3.671 | 1 | 0.089 | 1.87 | 1.80 |
| Y34–Y36 | 3.671 | 1 | 0.091 | 1.87 | 1.80 |
| Y2–Y38 | 3.673 | 1 | 0.089 | 1.80 | 1.87 |
| Y11–Y28 | 3.673 | 1 | 0.089 | 1.87 | 1.80 |
| Y13–Y17 | 3.674 | 1 | 0.089 | 1.87 | 1.80 |
| Y25–Y28 | 3.676 | 1 | 0.089 | 1.87 | 1.80 |
| Y29–Y36 | 3.676 | 1 | 0.095 | 1.87 | 1.80 |
| Y2–Y25 | 3.677 | 1 | 0.089 | 1.80 | 1.88 |
| Y2–Y8 | 3.679 | 1 | 0.094 | 1.88 | 1.80 |
| Y21–Y9 | 3.681 | 1 | 0.089 | 1.84 | 1.84 |
| Y23–Y7 | 3.683 | 1 | 0.089 | 1.84 | 1.84 |
| Y28–Y35 | 3.685 | 1 | 0.094 | 1.88 | 1.81 |
| Y5–Y8 | 3.689 | 1 | 0.090 | 1.88 | 1.81 |
| Y17–Y23 | 3.689 | 1 | 0.092 | 1.88 | 1.81 |
| Y19–Y8 | 3.689 | 1 | 0.090 | 1.84 | 1.84 |
| Y19–Y35 | 3.689 | 1 | 0.090 | 1.84 | 1.84 |
| Y16–Y3 | 3.691 | 1 | 0.103 | 1.85 | 1.85 |
| Y4–Y9 | 3.692 | 1 | 0.092 | 1.88 | 1.81 |
| Y21–Y23 | 3.693 | 1 | 0.089 | 1.88 | 1.81 |
| Y22–Y5 | 3.695 | 1 | 0.089 | 1.85 | 1.85 |
| Y22–Y32 | 3.695 | 1 | 0.089 | 1.85 | 1.85 |
| Y34–Y9 | 3.696 | 1 | 0.089 | 1.85 | 1.85 |
| Y23–Y34 | 3.698 | 1 | 0.089 | 1.85 | 1.85 |
| Y32–Y35 | 3.698 | 1 | 0.090 | 1.89 | 1.81 |
| Y7–Y9 | 3.699 | 1 | 0.089 | 1.89 | 1.81 |
| Y21–Y36 | 3.699 | 1 | 0.089 | 1.85 | 1.85 |
| Y36–Y7 | 3.699 | 1 | 0.089 | 1.85 | 1.85 |
| Y32–Y8 | 3.700 | 1 | 0.090 | 1.85 | 1.85 |
| Y35–Y5 | 3.703 | 1 | 0.090 | 1.85 | 1.85 |
| Y14–Y31 | 3.711 | 1 | 0.099 | 1.82 | 1.89 |
| Y33–Y36 | 3.711 | 1 | 0.092 | 1.86 | 1.86 |
| Y15–Y22 | 3.715 | 1 | 0.092 | 1.89 | 1.82 |
| Y14–Y27 | 3.716 | 1 | 0.101 | 1.86 | 1.86 |
| Y20–Y36 | 3.720 | 1 | 0.092 | 1.86 | 1.86 |
| Y20–Y33 | 3.721 | 1 | 0.112 | 1.86 | 1.86 |
| Y14–Y18 | 3.723 | 1 | 0.100 | 1.82 | 1.90 |
| Y10–Y22 | 3.725 | 1 | 0.094 | 1.90 | 1.83 |
| Y19–Y22 | 3.725 | 1 | 0.088 | 1.90 | 1.83 |
| Y1–Y14 | 3.726 | 1 | 0.102 | 1.86 | 1.86 |
| Y23–Y6 | 3.726 | 1 | 0.091 | 1.86 | 1.86 |
| Y35–Y37 | 3.726 | 1 | 0.092 | 1.86 | 1.86 |
| Y20–Y23 | 3.727 | 1 | 0.091 | 1.86 | 1.86 |
| Y6–Y9 | 3.728 | 1 | 0.091 | 1.86 | 1.86 |
| Y10–Y8 | 3.728 | 1 | 0.091 | 1.86 | 1.86 |
| Y10–Y35 | 3.729 | 1 | 0.091 | 1.86 | 1.86 |
| Y33–Y9 | 3.729 | 1 | 0.091 | 1.86 | 1.86 |
| Y24–Y8 | 3.731 | 1 | 0.092 | 1.87 | 1.87 |
| Y35–Y8 | 3.731 | 1 | 0.082 | 1.87 | 1.87 |
| Y10–Y37 | 3.733 | 1 | 0.110 | 1.87 | 1.87 |
| Y36–Y9 | 3.733 | 1 | 0.082 | 1.87 | 1.87 |
| Y22–Y24 | 3.735 | 1 | 0.091 | 1.87 | 1.87 |
| Y17–Y4 | 3.736 | 1 | 0.098 | 1.87 | 1.87 |
| Y22–Y37 | 3.736 | 1 | 0.091 | 1.87 | 1.87 |
| Y15–Y28 | 3.737 | 1 | 0.098 | 1.87 | 1.87 |
| Y23–Y36 | 3.737 | 1 | 0.083 | 1.87 | 1.87 |
| Y34–Y7 | 3.738 | 1 | 0.103 | 1.87 | 1.87 |
| Y10–Y24 | 3.739 | 1 | 0.110 | 1.87 | 1.87 |
| Y21–Y34 | 3.742 | 1 | 0.103 | 1.87 | 1.87 |
| Y25–Y38 | 3.743 | 1 | 0.092 | 1.87 | 1.87 |
| Y11–Y25 | 3.744 | 1 | 0.092 | 1.87 | 1.87 |
| Y13–Y39 | 3.744 | 1 | 0.092 | 1.87 | 1.87 |
| Y32–Y5 | 3.744 | 1 | 0.103 | 1.87 | 1.87 |
| Y19–Y32 | 3.745 | 1 | 0.104 | 1.87 | 1.87 |
| Y26–Y39 | 3.745 | 1 | 0.093 | 1.87 | 1.87 |
| Y19–Y5 | 3.746 | 1 | 0.104 | 1.87 | 1.87 |
| Y13–Y26 | 3.747 | 1 | 0.092 | 1.87 | 1.87 |
| Y15–Y2 | 3.747 | 1 | 0.098 | 1.87 | 1.87 |
| Y30–Y4 | 3.748 | 1 | 0.097 | 1.87 | 1.87 |
| Y11–Y38 | 3.750 | 1 | 0.092 | 1.88 | 1.88 |
| Y22–Y35 | 3.750 | 1 | 0.081 | 1.88 | 1.88 |
| Y2–Y28 | 3.752 | 1 | 0.097 | 1.88 | 1.88 |
| Y17–Y30 | 3.752 | 1 | 0.097 | 1.88 | 1.88 |
| Y37–Y8 | 3.752 | 1 | 0.092 | 1.91 | 1.84 |
| Y24–Y35 | 3.753 | 1 | 0.092 | 1.91 | 1.84 |
| Y20–Y6 | 3.756 | 1 | 0.109 | 1.88 | 1.88 |
| Y21–Y7 | 3.756 | 1 | 0.104 | 1.88 | 1.88 |
| Y22–Y8 | 3.756 | 1 | 0.081 | 1.88 | 1.88 |
| Y33–Y6 | 3.760 | 1 | 0.110 | 1.88 | 1.88 |
| Y12–Y16 | 3.761 | 1 | 0.101 | 1.96 | 1.81 |
| Y20–Y9 | 3.764 | 1 | 0.094 | 1.96 | 1.81 |
| Y24–Y37 | 3.764 | 1 | 0.108 | 1.88 | 1.88 |
| Y23–Y9 | 3.766 | 1 | 0.081 | 1.88 | 1.88 |
| Y12–Y3 | 3.769 | 1 | 0.102 | 1.96 | 1.81 |
| Y16–Y29 | 3.770 | 1 | 0.096 | 1.89 | 1.89 |
| Y23–Y33 | 3.774 | 1 | 0.094 | 1.81 | 1.96 |
| Y29–Y3 | 3.777 | 1 | 0.095 | 1.89 | 1.89 |
| Y36–Y6 | 3.785 | 1 | 0.091 | 1.82 | 1.97 |
| Y1–Y27 | 3.794 | 1 | 0.095 | 1.90 | 1.90 |
| Y1–Y18 | 3.799 | 1 | 0.100 | 1.82 | 1.98 |
| Y27–Y31 | 3.802 | 1 | 0.100 | 1.82 | 1.98 |
| Sr1–Al8 | 3.425 | 1 | 0.095 | 1.61 | 1.82 |
| Sr1–Al12 | 3.429 | 1 | 0.094 | 1.61 | 1.82 |
| Sr8–Al3 | 3.443 | 1 | 0.096 | 1.62 | 1.82 |
| Sr5–Al7 | 3.445 | 1 | 0.095 | 1.62 | 1.83 |
| Sr5–Al11 | 3.496 | 1 | 0.091 | 1.61 | 1.89 |
| Sr8–Al11 | 3.514 | 1 | 0.089 | 1.62 | 1.90 |
| Sr5–Y3 | 3.584 | 1 | 0.060 | 1.76 | 1.83 |
| Sr8–Y16 | 3.597 | 1 | 0.060 | 1.76 | 1.83 |
| Sr1–Y14 | 3.646 | 1 | 0.060 | 1.79 | 1.86 |
| Sr5–Y20 | 3.669 | 1 | 0.065 | 1.76 | 1.91 |
| Sr1–Y10 | 3.672 | 1 | 0.066 | 1.76 | 1.91 |
| Sr8–Y33 | 3.674 | 1 | 0.065 | 1.76 | 1.91 |
| Sr8–Y12 | 3.710 | 1 | 0.051 | 1.82 | 1.89 |
| Sr5–Y12 | 3.731 | 1 | 0.051 | 1.83 | 1.90 |
| Sr6–Y1 | 3.731 | 1 | 0.066 | 1.79 | 1.94 |
| Sr9–Y27 | 3.761 | 1 | 0.065 | 1.81 | 1.96 |
| Sr1–Y31 | 3.798 | 1 | 0.048 | 1.86 | 1.94 |
| Sr6–Y14 | 3.806 | 1 | 0.067 | 1.83 | 1.98 |
| Sr1–Y18 | 3.807 | 1 | 0.049 | 1.87 | 1.94 |
| Sr9–Y14 | 3.826 | 1 | 0.067 | 1.80 | 2.03 |
| Sr3–Y1 | 3.835 | 1 | 0.067 | 1.80 | 2.03 |
| Sr8–Y3 | 3.848 | 1 | 0.072 | 1.81 | 2.04 |
| Sr3–Y27 | 3.853 | 1 | 0.066 | 1.81 | 2.04 |
| Sr2–Y16 | 3.855 | 1 | 0.065 | 1.81 | 2.04 |
| Sr5–Y16 | 3.858 | 1 | 0.072 | 1.81 | 2.04 |
| Sr2–Y3 | 3.870 | 1 | 0.065 | 1.82 | 2.05 |
| Sr1–Y27 | 3.872 | 1 | 0.071 | 1.82 | 2.05 |
| Sr1–Y1 | 3.872 | 1 | 0.071 | 1.82 | 2.05 |
| Sr7–Y29 | 3.898 | 1 | 0.064 | 1.83 | 2.07 |
| Sr6–Y18 | 3.902 | 1 | 0.060 | 1.83 | 2.07 |
| Sr5–Y29 | 3.917 | 1 | 0.071 | 1.80 | 2.12 |
| Sr4–Y29 | 3.919 | 1 | 0.063 | 1.80 | 2.12 |
| Sr8–Y29 | 3.923 | 1 | 0.071 | 1.80 | 2.12 |
| Sr2–Y12 | 3.936 | 1 | 0.058 | 1.85 | 2.09 |
| Sr9–Y31 | 3.978 | 1 | 0.057 | 1.87 | 2.11 |
| Sr4–Y16 | 3.988 | 1 | 0.063 | 1.83 | 2.15 |
| Sr7–Y3 | 4.009 | 1 | 0.063 | 1.84 | 2.16 |
| Sr3–Y31 | 4.013 | 1 | 0.066 | 1.81 | 2.21 |
| Sr3–Y18 | 4.028 | 1 | 0.066 | 1.81 | 2.22 |
| Sr7–Y12 | 4.135 | 1 | 0.063 | 1.82 | 2.32 |
| Sr9–Y18 | 4.139 | 1 | 0.065 | 1.82 | 2.32 |
| Sr6–Y31 | 4.195 | 1 | 0.067 | 1.85 | 2.35 |
| Sr4–Y12 | 4.236 | 1 | 0.064 | 1.82 | 2.41 |
| Sr3–Sr4 | 3.630 | 1 | 0.044 | 1.81 | 1.81 |
| Sr4–Sr7 | 3.662 | 1 | 0.051 | 1.83 | 1.83 |
| Sr3–Sr6 | 3.696 | 1 | 0.052 | 1.85 | 1.85 |
| Sr3–Sr9 | 3.729 | 1 | 0.051 | 1.86 | 1.86 |
| Sr2–Sr4 | 3.772 | 1 | 0.050 | 1.89 | 1.89 |
| Sr6–Sr7 | 3.786 | 1 | 0.041 | 1.89 | 1.89 |
| Sr2–Sr7 | 3.819 | 1 | 0.049 | 1.91 | 1.91 |
| Sr5–Sr8 | 3.819 | 1 | 0.038 | 1.91 | 1.91 |
| Sr6–Sr9 | 3.825 | 1 | 0.051 | 1.91 | 1.91 |
| Sr2–Sr6 | 3.924 | 1 | 0.045 | 1.96 | 1.96 |
| Sr4–Sr5 | 3.950 | 1 | 0.048 | 2.01 | 1.94 |
| Sr2–Sr9 | 3.977 | 1 | 0.038 | 1.99 | 1.99 |
| Sr1–Sr3 | 3.983 | 1 | 0.048 | 1.95 | 2.03 |
| Sr4–Sr6 | 3.990 | 1 | 0.044 | 2.00 | 2.00 |
| Sr7–Sr8 | 4.017 | 1 | 0.046 | 2.05 | 1.97 |
| Sr2–Sr3 | 4.027 | 1 | 0.044 | 2.01 | 2.01 |
| Sr5–Sr7 | 4.033 | 1 | 0.051 | 2.02 | 2.02 |
| Sr1–Sr9 | 4.045 | 1 | 0.052 | 2.02 | 2.02 |
| Sr7–Sr9 | 4.059 | 1 | 0.045 | 2.03 | 2.03 |
| Sr4–Sr9 | 4.079 | 1 | 0.045 | 2.04 | 2.04 |
| Sr1–Sr6 | 4.091 | 1 | 0.054 | 2.05 | 2.05 |
| Sr4–Sr8 | 4.096 | 1 | 0.052 | 2.05 | 2.05 |
| Sr2–Sr5 | 4.192 | 1 | 0.053 | 2.14 | 2.05 |
| Sr2–Sr8 | 4.207 | 1 | 0.053 | 2.10 | 2.10 |
| Sr1–Sr7 | 4.252 | 1 | 0.046 | 2.04 | 2.21 |
| Sr1–Sr2 | 4.261 | 1 | 0.045 | 2.00 | 2.26 |
| Sr3–Sr7 | 4.303 | 1 | 0.045 | 2.15 | 2.15 |
| Sr8–Sr9 | 4.332 | 1 | 0.046 | 2.04 | 2.30 |
| Sr3–Sr8 | 4.336 | 1 | 0.046 | 2.30 | 2.04 |
| Sr5–Sr6 | 4.369 | 1 | 0.046 | 2.01 | 2.36 |
| Sr5–Sr9 | 4.420 | 1 | 0.046 | 2.03 | 2.39 |

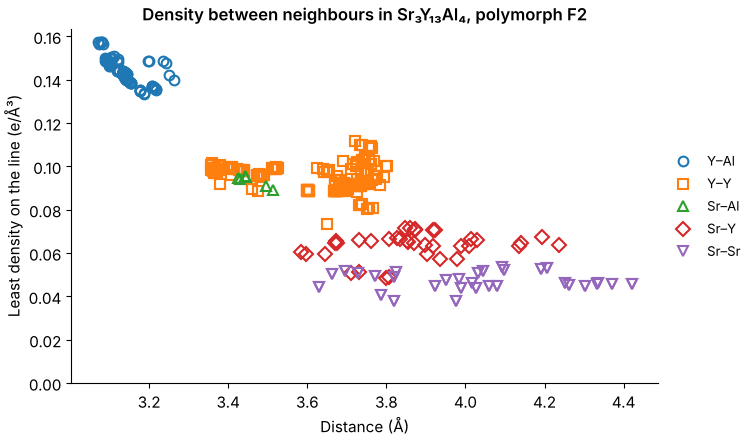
Ordering F2-3 (P1). The least electron density on the straight line between each pair of neighbours, against their distance.

This is the density in e/Å³ along the densest contact of each pair of elements, against the share of the way from the first atom to the second.

| Share | Y–Al, 3.08 Å | Y–Y, 3.72 Å | Sr–Al, 3.44 Å | Sr–Y, 3.86 Å | Sr–Sr, 4.09 Å |
| --- | --- | --- | --- | --- | --- |
| 0.15 | 6.63 | 4.13 | 4.56 | 3.46 | 3.04 |
| 0.20 | 3.31 | 1.94 | 2.3 | 1.64 | 1.35 |
| 0.25 | 1.71 | 0.777 | 1.1 | 0.67 | 0.509 |
| 0.30 | 0.8 | 0.32 | 0.481 | 0.264 | 0.192 |
| 0.35 | 0.383 | 0.169 | 0.218 | 0.124 | 0.0903 |
| 0.40 | 0.219 | 0.125 | 0.122 | 0.0814 | 0.0613 |
| 0.45 | 0.166 | 0.114 | 0.0966 | 0.0721 | 0.0545 |
| 0.50 | 0.158 | 0.112 | 0.0992 | 0.0725 | 0.0536 |
| 0.55 | 0.168 | 0.114 | 0.114 | 0.0765 | 0.0547 |
| 0.60 | 0.186 | 0.125 | 0.137 | 0.0874 | 0.0611 |
| 0.65 | 0.207 | 0.169 | 0.164 | 0.124 | 0.0883 |
| 0.70 | 0.235 | 0.32 | 0.194 | 0.248 | 0.186 |
| 0.75 | 0.321 | 0.778 | 0.241 | 0.642 | 0.496 |
| 0.80 | 0.813 | 1.94 | 0.466 | 1.71 | 1.33 |
| 0.85 | 3.63 | 4.13 | 2.06 | 3.85 | 3.03 |

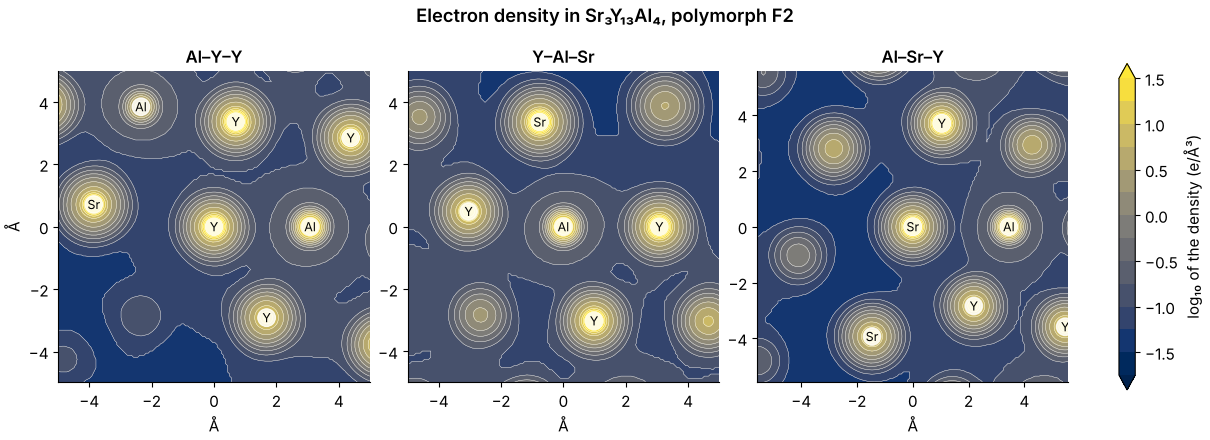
Ordering F2-3 (P1). The density of all electrons in planes through Al–Y–Y, Y–Al–Sr and Al–Sr–Y, with contours a quarter of a decade apart. Atoms within 0.35 Å of a plane are labelled.

The electron localisation function, ELF, is near 1 where electrons pair, 0.5 in a uniform gas, and near 0 between closed shells. It was found from the smooth valence orbitals on a grid of 54×54×160 points, so it is only qualitative near a nucleus, and means nothing inside the cores. These are its values along the same lines.

| Share | Y–Al | Y–Y | Sr–Al | Sr–Y | Sr–Sr |
| --- | --- | --- | --- | --- | --- |
| 0.25 | 0.64 | 0.50 | 0.84 | 0.74 | 0.68 |
| 0.30 | 0.49 | 0.25 | 0.62 | 0.35 | 0.27 |
| 0.35 | 0.28 | 0.12 | 0.24 | 0.10 | 0.08 |
| 0.40 | 0.13 | 0.16 | 0.08 | 0.08 | 0.08 |
| 0.45 | 0.13 | 0.31 | 0.10 | 0.18 | 0.20 |
| 0.50 | 0.28 | 0.39 | 0.26 | 0.29 | 0.30 |
| 0.55 | 0.48 | 0.31 | 0.50 | 0.23 | 0.21 |
| 0.60 | 0.61 | 0.16 | 0.64 | 0.12 | 0.08 |
| 0.65 | 0.66 | 0.12 | 0.70 | 0.08 | 0.07 |
| 0.70 | 0.63 | 0.25 | 0.70 | 0.21 | 0.24 |
| 0.75 | 0.51 | 0.50 | 0.62 | 0.49 | 0.66 |

| Pair | Mean ELF where the density is least |
| --- | --- |
| Y–Al | 0.21 |
| Y–Y | 0.22 |
| Sr–Al | 0.13 |
| Sr–Y | 0.17 |
| Sr–Sr | 0.19 |

Only the outer shell of Al counts in this ELF, which raises it beside that element even where a bond is ionic. A high value there doesn't show covalent bonding.

Its maxima above 0.6 that lie over 0.45 Å from every nucleus mark bonding pairs, lone pairs, or the closed outer shell of an anion or a cation. One this close to a heavy atom can lie inside its core. In a void with almost no density the function is unreliable. This is the highest beside each site.

| Nearest site | ELF | Fractional position | Distance (Å) | Next nearest | Its distance (Å) |
| --- | --- | --- | --- | --- | --- |
| Sr3 | 0.89 | 0.685 0.667 0.675 | 0.66 | Y27 | 3.27 |
| Sr4 | 0.89 | 0.426 0.426 0.794 | 0.72 | Y29 | 3.31 |
| Sr8 | 0.89 | 0.796 0.556 0.831 | 0.68 | Y12 | 3.28 |
| Sr7 | 0.89 | 0.037 0.759 0.756 | 0.70 | Sr2 | 3.43 |
| Sr9 | 0.89 | 0.093 0.389 0.706 | 0.68 | Sr4 | 3.40 |
| Sr2 | 0.89 | 0.759 0.056 0.794 | 0.65 | Y3 | 3.24 |
| Sr1 | 0.89 | 0.981 0.907 0.644 | 0.70 | Y31 | 3.44 |
| Sr5 | 0.89 | 0.222 0.130 0.831 | 0.66 | Y12 | 3.33 |
| Sr6 | 0.89 | 0.370 0.111 0.706 | 0.70 | Sr4 | 3.30 |
| Y18 | 0.85 | 0.500 0.167 0.575 | 2.18 | Y1 | 2.19 |
| Y31 | 0.85 | 0.167 0.500 0.575 | 2.17 | Y14 | 2.18 |
| Y12 | 0.84 | 0.630 0.944 0.894 | 2.12 | Y3 | 2.15 |
| Y22 | 0.84 | 0.315 0.315 0.488 | 2.15 | Y24 | 2.18 |
| Y6 | 0.83 | 0.796 0.796 0.988 | 2.13 | Y33 | 2.17 |
| Y20 | 0.83 | 0.463 0.130 0.988 | 2.14 | Y6 | 2.16 |
| Y35 | 0.83 | 0.981 0.648 0.488 | 2.15 | Y37 | 2.16 |
| Y8 | 0.83 | 0.648 0.981 0.488 | 2.15 | Y10 | 2.18 |
| Y37 | 0.83 | 0.000 0.667 0.475 | 2.13 | Y10 | 2.17 |
| Y10 | 0.83 | 0.667 0.000 0.475 | 2.14 | Y24 | 2.16 |
| Y36 | 0.82 | 0.130 0.463 0.994 | 2.09 | Y33 | 2.16 |
| Al6 | 0.82 | 0.352 0.019 0.375 | 1.31 | Y8 | 2.59 |
| Al10 | 0.82 | 0.019 0.352 0.375 | 1.31 | Y22 | 2.60 |
| Al2 | 0.82 | 0.685 0.685 0.375 | 1.31 | Y35 | 2.58 |
| Al5 | 0.82 | 0.444 0.426 0.100 | 1.31 | Y23 | 2.58 |
| Al9 | 0.82 | 0.111 0.759 0.100 | 1.31 | Y36 | 2.57 |
| Al1 | 0.82 | 0.778 0.093 0.100 | 1.31 | Y9 | 2.59 |
| Al3 | 0.82 | 0.574 0.574 0.988 | 1.23 | Y6 | 2.62 |
| Al7 | 0.82 | 0.241 0.907 0.988 | 1.24 | Y20 | 2.63 |
| Al4 | 0.82 | 0.556 0.556 0.481 | 1.30 | Y35 | 2.62 |
| Al11 | 0.81 | 0.907 0.241 0.988 | 1.23 | Y33 | 2.62 |
| Al12 | 0.81 | 0.000 0.352 0.512 | 1.29 | Y27 | 2.57 |
| Al8 | 0.81 | 0.352 0.019 0.512 | 1.39 | Y1 | 2.58 |
| Y11 | 0.81 | 0.556 0.222 0.231 | 2.16 | Y25 | 2.16 |
| Y38 | 0.81 | 0.889 0.889 0.231 | 2.16 | Y11 | 2.16 |
| Y15 | 0.81 | 0.222 0.222 0.244 | 2.06 | Y26 | 2.20 |
| Y28 | 0.81 | 0.889 0.556 0.244 | 2.07 | Y13 | 2.20 |
| Y25 | 0.81 | 0.222 0.556 0.231 | 2.16 | Y38 | 2.16 |
| Y2 | 0.81 | 0.556 0.889 0.244 | 2.07 | Y13 | 2.20 |
| Y29 | 0.80 | 0.296 0.296 0.894 | 2.19 | Y16 | 2.22 |
| Y3 | 0.80 | 0.963 0.630 0.894 | 2.18 | Y29 | 2.23 |
| Y32 | 0.80 | 0.019 0.019 0.419 | 2.13 | Y5 | 2.15 |
| Y5 | 0.80 | 0.704 0.370 0.406 | 2.13 | Y35 | 2.15 |
| Y19 | 0.80 | 0.370 0.704 0.406 | 2.13 | Y8 | 2.15 |
| Y21 | 0.79 | 0.426 0.759 0.056 | 2.14 | Y36 | 2.16 |
| Y26 | 0.79 | 0.259 0.926 0.156 | 2.13 | Y21 | 2.18 |
| Y39 | 0.79 | 0.926 0.259 0.156 | 2.12 | Y34 | 2.18 |
| Y34 | 0.79 | 0.093 0.093 0.056 | 2.14 | Y9 | 2.15 |
| Y13 | 0.79 | 0.593 0.593 0.156 | 2.12 | Y7 | 2.18 |
| Y7 | 0.79 | 0.759 0.426 0.056 | 2.13 | Y23 | 2.15 |
| Y17 | 0.74 | 0.685 0.352 0.175 | 0.46 | Y13 | 3.33 |
| Y4 | 0.74 | 0.019 0.019 0.175 | 0.45 | Y39 | 3.33 |
| Y30 | 0.74 | 0.352 0.685 0.175 | 0.46 | Y26 | 3.33 |
| Y23 | 0.73 | 0.574 0.315 0.019 | 0.52 | Al3 | 2.66 |
| Y9 | 0.73 | 0.981 0.889 0.025 | 0.51 | Al7 | 2.80 |
| Y14 | 0.65 | 0.148 0.148 0.650 | 2.30 | Sr6 | 2.39 |
| Y16 | 0.64 | 0.648 0.296 0.819 | 2.32 | Sr2 | 2.37 |

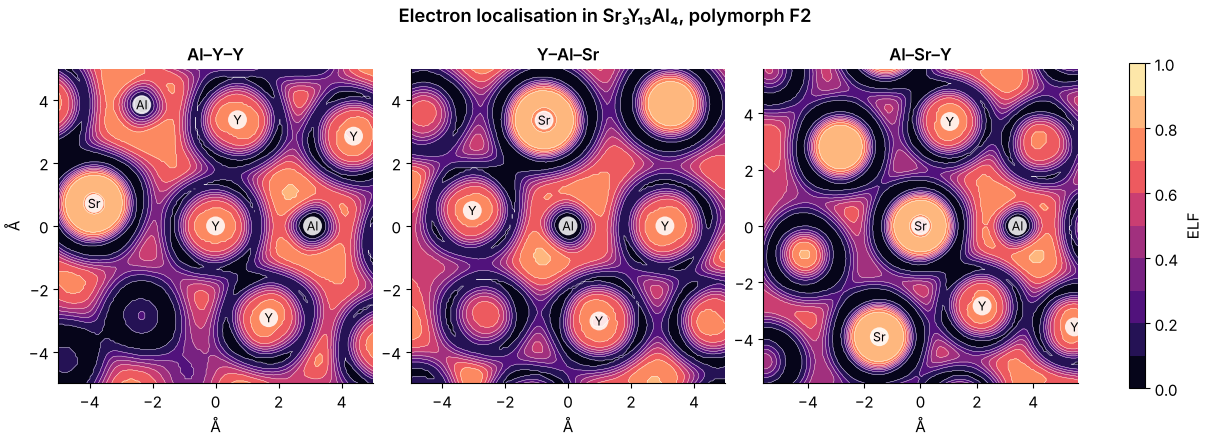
Ordering F2-3 (P1). The electron localisation function of the valence electrons in planes through Al–Y–Y, Y–Al–Sr and Al–Sr–Y. Atoms within 0.35 Å of a plane are labelled, and values inside their cores mean nothing. Any specks or ragged edges where the density is low are numerical noise.

VASP averages an electron's electrostatic energy in the smooth density over a small sphere round each nucleus. Between atoms of one element, a lower energy tends to bind the core electrons more tightly. It isn't a core level, which also feels exchange and correlation, and the true shape of the atom's own shells inside its sphere. So calculated core levels can split by more or less. These are VASP's values in eV, with the atoms in order of atomic number.

```
 average (electrostatic) potential at core
       1 -79.2844       2 -79.2821       3 -79.2299       4 -79.2512       5 -79.2755
       6 -79.2870       7 -79.2303       8 -79.2564       9 -79.2782      10 -79.2894
      11 -79.2324      12 -79.2539      13 -63.0606      14 -63.5722      15 -63.4995
      16 -63.5896      17 -63.1378      18 -63.4892      19 -63.5935      20 -63.1488
      21 -63.5042      22 -41.4859      23 -41.4208      24 -41.5867      25 -41.4380
      26 -41.2893      27 -41.1821      28 -41.3076      29 -41.4649      30 -41.4428
      31 -41.2466      32 -41.4398      33 -42.0572      34 -41.4509      35 -41.5058
      36 -41.4334      37 -41.5876      38 -41.4381      39 -42.0183      40 -41.3056
      41 -41.2419      42 -41.3011      43 -41.4566      44 -41.4440      45 -41.1945
      46 -41.4435      47 -41.4462      48 -41.4898      49 -41.4199      50 -41.5720
      51 -41.4316      52 -42.0356      53 -41.2896      54 -41.2418      55 -41.2859
      56 -41.4643      57 -41.4636      58 -41.1882      59 -41.4444      60 -41.4464
```

| Site | Energy at the core (eV) | Below the element's mean (eV) | Madelung potential of the Bader charges (V) |
| --- | --- | --- | --- |
| Sr1 | -63.061 | -0.34 | -1.13 |
| Sr2 | -63.572 | +0.17 | +8.76 |
| Sr3 | -63.499 | +0.10 | +7.55 |
| Sr4 | -63.590 | +0.19 | +8.87 |
| Sr5 | -63.138 | -0.26 | +0.41 |
| Sr6 | -63.489 | +0.09 | +8.11 |
| Sr7 | -63.593 | +0.19 | +9.23 |
| Sr8 | -63.149 | -0.25 | +0.50 |
| Sr9 | -63.504 | +0.10 | +8.22 |
| Y1 | -41.486 | +0.04 | -3.64 |
| Y2 | -41.421 | -0.03 | -5.90 |
| Y3 | -41.587 | +0.14 | -1.32 |
| Y4 | -41.438 | -0.01 | -5.48 |
| Y5 | -41.289 | -0.16 | -8.58 |
| Y6 | -41.182 | -0.26 | -7.70 |
| Y7 | -41.308 | -0.14 | -8.04 |
| Y8 | -41.465 | +0.02 | -15.35 |
| Y9 | -41.443 | 0.00 | -14.14 |
| Y10 | -41.247 | -0.20 | -8.43 |
| Y11 | -41.440 | -0.01 | -6.05 |
| Y12 | -42.057 | +0.61 | +4.49 |
| Y13 | -41.451 | 0.00 | -5.77 |
| Y14 | -41.506 | +0.06 | -3.96 |
| Y15 | -41.433 | -0.01 | -5.88 |
| Y16 | -41.588 | +0.14 | -1.10 |
| Y17 | -41.438 | -0.01 | -5.49 |
| Y18 | -42.018 | +0.57 | +2.18 |
| Y19 | -41.306 | -0.14 | -8.95 |
| Y20 | -41.242 | -0.20 | -7.30 |
| Y21 | -41.301 | -0.15 | -8.02 |
| Y22 | -41.457 | +0.01 | -15.21 |
| Y23 | -41.444 | 0.00 | -14.19 |
| Y24 | -41.194 | -0.25 | -8.86 |
| Y25 | -41.444 | 0.00 | -6.02 |
| Y26 | -41.446 | 0.00 | -5.75 |
| Y27 | -41.490 | +0.04 | -3.65 |
| Y28 | -41.420 | -0.03 | -5.90 |
| Y29 | -41.572 | +0.13 | -0.93 |
| Y30 | -41.432 | -0.01 | -5.55 |
| Y31 | -42.036 | +0.59 | +2.21 |
| Y32 | -41.290 | -0.16 | -8.62 |
| Y33 | -41.242 | -0.20 | -7.22 |
| Y34 | -41.286 | -0.16 | -7.67 |
| Y35 | -41.464 | +0.02 | -15.33 |
| Y36 | -41.464 | +0.02 | -14.25 |
| Y37 | -41.188 | -0.26 | -8.79 |
| Y38 | -41.444 | 0.00 | -6.05 |
| Y39 | -41.446 | 0.00 | -5.82 |
| Al1 | -79.284 | +0.02 | +10.00 |
| Al2 | -79.282 | +0.02 | +9.49 |
| Al3 | -79.230 | -0.03 | +9.85 |
| Al4 | -79.251 | -0.01 | +8.18 |
| Al5 | -79.275 | +0.01 | +10.18 |
| Al6 | -79.287 | +0.02 | +9.35 |
| Al7 | -79.230 | -0.03 | +10.01 |
| Al8 | -79.256 | -0.01 | +9.05 |
| Al9 | -79.278 | +0.02 | +10.16 |
| Al10 | -79.289 | +0.03 | +9.32 |
| Al11 | -79.232 | -0.03 | +11.09 |
| Al12 | -79.254 | -0.01 | +9.20 |

The Madelung potentials are Ewald sums over point charges at the other nuclei. A higher one binds electrons more tightly, but it leaves out the atom's own charge and the shapes of its neighbours, so it need not follow small shifts. Their energy, E = ½ Σ qV, is -3.47 eV per atom with the Bader charges.

### Means over the orderings

The weights are scaled to add to one: 0.967 and 0.033. The spread is the weighted standard deviation.

| Element | Bader charge (e) | Spread between orderings (e) | Volume (Å³) |
| --- | --- | --- | --- |
| Sr | +0.725 | 0.001 | 32.78 |
| Y | +0.562 | 0.002 | 28.62 |
| Al | -2.150 | 0.004 | 39.02 |

| Pair | Distance (Å) | Least density (e/Å³) | Orderings that have it |
| --- | --- | --- | --- |
| Y–Al | 3.140 | 0.144 | F2-1 (Cm) and F2-3 (P1) |
| Y–Y | 3.617 | 0.095 | F2-1 (Cm) and F2-3 (P1) |
| Sr–Al | 3.503 | 0.093 | F2-1 (Cm) and F2-3 (P1) |
| Sr–Y | 3.933 | 0.064 | F2-1 (Cm) and F2-3 (P1) |
| Sr–Sr | 4.042 | 0.046 | F2-1 (Cm) and F2-3 (P1) |

Maxima of the density away from the nuclei hold 0.044 electrons per atom, which are counted for no atom.

## Elastic constants of Sr3Y13Al4, polymorph F2

The elastic tensor says how hard the crystal is to deform in each way, and so whether it is mechanically stable, how stiff a polycrystal or a film of it would be, and how fast sound travels in it. It is found here by straining the cell a little, relaxing the atoms and reading the stress.

The values are for this polymorph's structure F2-1.

### The set-up

The calculations are in VASP, with the projector augmented-wave method, plane waves up to 600 eV and r²SCAN+rVV10. The cell has 20 atoms, and its k-mesh is 11×7×2, centred on Γ. Since it is treated as a metal, as this cell has no gap at rest in this functional without spin polarisation, the levels are filled by linear tetrahedra, without Blöchl's correction and ignoring SIGMA, and the strains are twice the usual ones. Both lessen the swing of the shear constants with the mesh. There is no spin polarisation or spin–orbit coupling. Every distorted cell keeps that mesh and the same Fourier grids, of which the finer is 80×144×540, so that the errors of the grids cancel between cells. VASP calculates one fixed geometry at a time, which is called a point, and a quasi-Newton optimiser outside it moves the atoms between points, with a first guess at the curvatures that it corrects as it goes. The first point of a run starts from rough orbitals in PBE.

These settings move the minimum a little, so the cell was relaxed again, from where an earlier relaxation had ended, and then the atoms alone. The points' volumes were 634.58, 647.35, 635.11, 634.94, 634.94, 634.94, 634.94, 634.94, 634.94, 634.94, 634.94 and 634.94 Å³. The second is a deliberate change, which tests the stress against the energy. A soft crystal's stress depends strongly on where its atoms sit, so the limit on forces is 3 meV/Å, or 6 after eight points. VASP's input for the last of these points was:

```
ENCUT = 600
PREC = Normal
LASPH = True
GGA_COMPAT = False
LMAXMIX = 6
LREAL = False
ISIF = 2
ALGO = Normal
EDIFF = 1e-06
NELM = 100
NELMIN = 14
NBANDS = 111
ISMEAR = -4
SIGMA = 0.03
NGXF = 80
NGYF = 144
NGZF = 540
NGX = 24
NGY = 48
NGZ = 180
AMIX = 0.4
AMIX_MAG = 0.6
BMIX_MAG = 0.3
AMIN = 0.1
METAGGA = R2SCAN
LUSE_VDW = True
IVDW_NL = 2
BPARAM = 11.95
CPARAM = 0.0093
```

The run was last resumed at point 11, which starts the electrons afresh. There they settled in these cycles, whose columns are the step, the energy in eV, its change, the change of the band energy, the number of evaluations, and the residuals of the orbitals and of the density:

```
DAV:   1    -0.349940281797E+04   -0.34994E+04   -0.25579E+04 27270   0.219E+02    0.600E+02
DAV:   2    -0.957272688662E+04   -0.60733E+04   -0.19989E+05 34845   0.512E+02    0.873E+02
DAV:   3    -0.173847556498E+04    0.78343E+04   -0.13966E+04 30210   0.321E+02    0.401E+02
DAV:   4    -0.497380333219E+03    0.12411E+04   -0.23705E+04 37020   0.213E+02    0.477E+02
DAV:   5    -0.151910097063E+04   -0.10217E+04   -0.44405E+03 28110   0.164E+02    0.196E+02
DAV:   6    -0.794914304903E+03    0.72419E+03   -0.87694E+03 34860   0.108E+02    0.258E+02
DAV:   7    -0.618889390326E+03    0.17602E+03   -0.11849E+03 26040   0.587E+01    0.214E+02
DAV:   8    -0.511548660173E+03    0.10734E+03   -0.19458E+02 25785   0.216E+01    0.196E+02
DAV:   9    -0.435725527444E+03    0.75823E+02   -0.26024E+02 28185   0.153E+01    0.170E+02
DAV:  10    -0.407911098875E+03    0.27814E+02   -0.37832E+02 29565   0.170E+01    0.153E+02
DAV:  11    -0.362245945626E+03    0.45665E+02   -0.10450E+02 28710   0.152E+01    0.121E+02
DAV:  12    -0.368657716524E+03   -0.64118E+01   -0.34198E+01 26835   0.886E+00    0.122E+02
DAV:  13    -0.362999881559E+03    0.56578E+01   -0.23943E+01 27000   0.558E+00    0.107E+02
DAV:  14    -0.362793396248E+03    0.20649E+00   -0.13223E+01 26310   0.494E+00    0.100E+02
DAV:  15    -0.358243124280E+03    0.45503E+01   -0.11262E+01 25695   0.495E+00    0.819E+01
DAV:  16    -0.353577595820E+03    0.46655E+01   -0.44035E+01 27000   0.798E+00    0.473E+01
DAV:  17    -0.351517860093E+03    0.20597E+01   -0.10733E+01 25710   0.523E+00    0.497E+01
DAV:  18    -0.353170451648E+03   -0.16526E+01   -0.58603E+00 24900   0.320E+00    0.549E+01
DAV:  19    -0.352723019062E+03    0.44743E+00   -0.47777E-01 25200   0.159E+00    0.543E+01
DAV:  20    -0.353666735603E+03   -0.94372E+00   -0.24050E+00 25995   0.203E+00    0.513E+01
DAV:  21    -0.354540337834E+03   -0.87360E+00   -0.12176E+00 25740   0.176E+00    0.500E+01
DAV:  22    -0.353902577697E+03    0.63776E+00   -0.19587E+00 23295   0.302E+00    0.474E+01
DAV:  23    -0.353808991514E+03    0.93586E-01   -0.11902E+01 23685   0.723E+00    0.513E+01
DAV:  24    -0.352885631773E+03    0.92336E+00   -0.15214E+00 25095   0.265E+00    0.458E+01
DAV:  25    -0.352533438302E+03    0.35219E+00   -0.41314E-01 24555   0.148E+00    0.450E+01
DAV:  26    -0.351578085963E+03    0.95535E+00   -0.96643E-01 22995   0.209E+00    0.401E+01
DAV:  27    -0.350306464764E+03    0.12716E+01   -0.17926E+00 23820   0.257E+00    0.366E+01
DAV:  28    -0.349816606605E+03    0.48986E+00   -0.10015E+00 27405   0.203E+00    0.351E+01
DAV:  29    -0.349718117265E+03    0.98489E-01   -0.23264E-01 25200   0.105E+00    0.371E+01
DAV:  30    -0.349793995206E+03   -0.75878E-01   -0.68135E-02 26160   0.742E-01    0.402E+01
DAV:  31    -0.349836448051E+03   -0.42453E-01   -0.94478E-02 24750   0.749E-01    0.441E+01
DAV:  32    -0.349913734714E+03   -0.77287E-01   -0.16538E-02 26640   0.264E-01    0.449E+01
DAV:  33    -0.350056602650E+03   -0.14287E+00   -0.36229E-02 24450   0.356E-01    0.477E+01
DAV:  34    -0.350020975919E+03    0.35627E-01   -0.30017E-02 25260   0.311E-01    0.498E+01
DAV:  35    -0.349882435277E+03    0.13854E+00   -0.36811E-02 21945   0.446E-01    0.449E+01
DAV:  36    -0.350191788761E+03   -0.30935E+00   -0.19495E-01 22620   0.984E-01    0.555E+01
DAV:  37    -0.349928165096E+03    0.26362E+00   -0.67232E-02 23655   0.524E-01    0.518E+01
DAV:  38    -0.349274818827E+03    0.65335E+00   -0.67916E-01 23550   0.156E+00    0.351E+01
DAV:  39    -0.349036058363E+03    0.23876E+00   -0.44381E-01 25575   0.155E+00    0.215E+01
DAV:  40    -0.348986973515E+03    0.49085E-01   -0.83887E-02 26265   0.653E-01    0.172E+01
DAV:  41    -0.348956997836E+03    0.29976E-01   -0.29921E-02 23295   0.498E-01    0.142E+01
DAV:  42    -0.348961292214E+03   -0.42944E-02   -0.43511E-03 25995   0.169E-01    0.139E+01
DAV:  43    -0.348904467319E+03    0.56825E-01   -0.22295E-01 25095   0.108E+00    0.825E+00
DAV:  44    -0.348854214259E+03    0.50253E-01   -0.22081E-01 22830   0.135E+00    0.368E+00
DAV:  45    -0.348855740091E+03   -0.15258E-02   -0.25946E-02 25935   0.398E-01    0.344E+00
DAV:  46    -0.348871063908E+03   -0.15324E-01   -0.33202E-02 22515   0.606E-01    0.425E+00
DAV:  47    -0.348879516275E+03   -0.84524E-02   -0.24537E-01 23175   0.117E+00    0.653E+00
DAV:  48    -0.348875355116E+03    0.41612E-02   -0.18776E-02 24435   0.361E-01    0.652E+00
DAV:  49    -0.348873376880E+03    0.19782E-02   -0.98041E-04 27990   0.697E-02    0.650E+00
DAV:  50    -0.348873811936E+03   -0.43506E-03   -0.14936E-03 23685   0.126E-01    0.664E+00
DAV:  51    -0.348864380294E+03    0.94316E-02   -0.40844E-02 24120   0.638E-01    0.656E+00
DAV:  52    -0.348927449306E+03   -0.63069E-01   -0.45372E-01 25545   0.128E+00    0.580E+00
DAV:  53    -0.348896406428E+03    0.31043E-01   -0.50432E-02 22590   0.501E-01    0.524E+00
DAV:  54    -0.348882274340E+03    0.14132E-01   -0.59176E-02 24795   0.573E-01    0.441E+00
DAV:  55    -0.348838416691E+03    0.43858E-01   -0.15761E-01 25995   0.583E-01    0.283E+00
DAV:  56    -0.348836637569E+03    0.17791E-02   -0.26361E-02 25305   0.517E-01    0.256E+00
DAV:  57    -0.348833956293E+03    0.26813E-02   -0.19011E-02 25815   0.384E-01    0.224E+00
DAV:  58    -0.348829079835E+03    0.48765E-02   -0.89410E-03 25680   0.282E-01    0.150E+00
DAV:  59    -0.348828456524E+03    0.62331E-03   -0.34583E-03 24540   0.172E-01    0.112E+00
DAV:  60    -0.348827425346E+03    0.10312E-02   -0.15844E-03 25800   0.131E-01    0.816E-01
DAV:  61    -0.348827374307E+03    0.51040E-04   -0.10314E-03 25425   0.963E-02    0.772E-01
DAV:  62    -0.348827126901E+03    0.24741E-03   -0.15159E-03 23655   0.160E-01    0.786E-01
DAV:  63    -0.348826791554E+03    0.33535E-03   -0.32448E-03 24825   0.137E-01    0.776E-01
DAV:  64    -0.348826810527E+03   -0.18973E-04   -0.68025E-04 26685   0.560E-02    0.746E-01
DAV:  65    -0.348826705667E+03    0.10486E-03   -0.20001E-04 26130   0.404E-02    0.649E-01
DAV:  66    -0.348826608677E+03    0.96990E-04   -0.11216E-04 27075   0.334E-02    0.593E-01
DAV:  67    -0.348826587354E+03    0.21323E-04   -0.58992E-05 24375   0.194E-02    0.570E-01
DAV:  68    -0.348826578250E+03    0.91035E-05   -0.34423E-05 24885   0.127E-02    0.533E-01
DAV:  69    -0.348826544567E+03    0.33683E-04   -0.94526E-06 23025   0.988E-03    0.500E-01
DAV:  70    -0.348826526624E+03    0.17943E-04   -0.37673E-06 21810   0.606E-03    0.481E-01
DAV:  71    -0.348826474017E+03    0.52607E-04   -0.17791E-05 23325   0.155E-02    0.426E-01
DAV:  72    -0.348826423106E+03    0.50911E-04   -0.41187E-05 24615   0.220E-02    0.353E-01
DAV:  73    -0.348826384827E+03    0.38279E-04   -0.33295E-05 26490   0.182E-02    0.301E-01
DAV:  74    -0.348826352869E+03    0.31957E-04   -0.25885E-05 24750   0.192E-02    0.241E-01
DAV:  75    -0.348826328101E+03    0.24768E-04   -0.26169E-05 26655   0.165E-02    0.200E-01
DAV:  76    -0.348826309586E+03    0.18516E-04   -0.19528E-05 24615   0.148E-02    0.166E-01
DAV:  77    -0.348826311198E+03   -0.16120E-05   -0.62575E-06 21615   0.618E-03    0.161E-01
DAV:  78    -0.348826303051E+03    0.81467E-05   -0.45000E-06 18285   0.675E-03    0.145E-01
DAV:  79    -0.348826296128E+03    0.69226E-05   -0.62561E-06 23370   0.744E-03    0.131E-01
DAV:  80    -0.348826297656E+03   -0.15280E-05   -0.14947E-06 14205   0.476E-03    0.130E-01
DAV:  81    -0.348826292465E+03    0.51911E-05   -0.24944E-06 14850   0.488E-03    0.121E-01
DAV:  82    -0.348826293560E+03   -0.10944E-05   -0.33273E-06 18420   0.697E-03    0.123E-01
DAV:  83    -0.348826291866E+03    0.16935E-05   -0.12920E-06 12660   0.364E-03    0.119E-01
DAV:  84    -0.348826285459E+03    0.64073E-05   -0.31556E-06 18120   0.647E-03    0.101E-01
DAV:  85    -0.348826283712E+03    0.17472E-05   -0.11382E-06 13410   0.302E-03    0.942E-02
DAV:  86    -0.348826281811E+03    0.19008E-05   -0.56227E-07 12270   0.232E-03    0.875E-02
DAV:  87    -0.348826272155E+03    0.96557E-05   -0.16329E-05 23505   0.150E-02    0.455E-02
DAV:  88    -0.348826269886E+03    0.22690E-05   -0.56299E-06 22980   0.714E-03    0.257E-02
DAV:  89    -0.348826268844E+03    0.10418E-05   -0.19001E-06 14085   0.428E-03    0.118E-02
DAV:  90    -0.348826268557E+03    0.28709E-06   -0.72735E-07 12660   0.258E-03
```

For each point the next listing has VASP's last cycle, its energy in eV and its stress, and then the largest force. The stress is in kbar, in the order xx, yy, zz, xy, yz, zx, and is positive in compression. Below, stresses are multiplied by −0.1, to be in GPa and positive in tension, and are put in the order xx, yy, zz, yz, xz, xy.

```
point 1
DAV:  54    -0.348820406672E+03   -0.22989E-06   -0.40248E-06 14848   0.707E-03
   1 F= -.34882041E+03 E0= -.34882041E+03  d E =0.000000E+00
  in kB       1.63695    -1.79514     1.75381     0.00000    -0.00000    -0.01599
  largest force 53.8 meV/Å
point 2
DAV:  33    -0.348795353736E+03    0.40622E-06   -0.14709E-06 11552   0.397E-03
   1 F= -.34879535E+03 E0= -.34879535E+03  d E =0.000000E+00
  in kB      -5.49023    -8.74250    -5.24425     0.00000    -0.00000     0.16523
  largest force 64.3 meV/Å
point 3
DAV:  22    -0.348825822430E+03   -0.84332E-07   -0.45305E-06 13264   0.526E-03
   1 F= -.34882582E+03 E0= -.34882582E+03  d E =0.000000E+00
  in kB      -0.36424     0.17902    -0.42037     0.00000     0.00000     0.01088
  largest force 17.9 meV/Å
point 4
DAV:  12    -0.348826172687E+03   -0.59212E-06   -0.94550E-06 17992   0.636E-03
   1 F= -.34882617E+03 E0= -.34882617E+03  d E =0.000000E+00
  in kB       0.00171    -0.00003     0.03434     0.00000     0.00000     0.00737
  largest force 3.6 meV/Å
point 5
DAV:   8    -0.348826173002E+03   -0.57404E-07   -0.32777E-06 11104   0.372E-03
   1 F= -.34882617E+03 E0= -.34882617E+03  d E =0.000000E+00
  in kB      -0.02989    -0.01814     0.01620     0.00000    -0.00000     0.01694
  largest force 3.8 meV/Å
point 6
DAV:  10    -0.348826238766E+03    0.33466E-06   -0.86026E-06 14480   0.644E-03
   1 F= -.34882624E+03 E0= -.34882624E+03  d E =0.000000E+00
  in kB      -0.01091    -0.05687     0.02056    -0.00000     0.00000     0.07150
  largest force 1.4 meV/Å
point 7
DAV:  13    -0.348826237135E+03    0.34450E-06   -0.25191E-06 13296   0.518E-03
   1 F= -.34882624E+03 E0= -.34882624E+03  d E =0.000000E+00
  in kB       0.09096    -0.11812     0.11150    -0.00000    -0.00000     0.16973
  largest force 2.4 meV/Å
point 8
DAV:  10    -0.348826269177E+03    0.35739E-06   -0.36661E-06 14072   0.642E-03
   1 F= -.34882627E+03 E0= -.34882627E+03  d E =0.000000E+00
  in kB       0.06167    -0.09296     0.09704    -0.00000    -0.00000     0.12190
  largest force 1.1 meV/Å
point 9
DAV:  14    -0.348826258854E+03    0.27014E-06   -0.26469E-06 10608   0.335E-03
   1 F= -.34882626E+03 E0= -.34882626E+03  d E =0.000000E+00
  in kB       0.02308    -0.10931     0.01344    -0.00000     0.00000     0.10212
  largest force 1.5 meV/Å
point 10
DAV:  14    -0.348826268473E+03    0.73494E-07   -0.87234E-07 10584   0.188E-03
   1 F= -.34882627E+03 E0= -.34882627E+03  d E =0.000000E+00
  in kB       0.04084    -0.11069     0.03573    -0.00000     0.00000     0.11768
  largest force 0.5 meV/Å
point 11
DAV:  90    -0.348826268557E+03    0.28709E-06   -0.72735E-07 12660   0.258E-03
   1 F= -.34882627E+03 E0= -.34882627E+03  d E =0.000000E+00
  in kB       0.03866    -0.11434     0.03279    -0.00000     0.00000     0.11693
  largest force 0.5 meV/Å
point 12
DAV:  14    -0.348826268419E+03    0.80399E-09   -0.48305E-09 12375   0.143E-04
   1 F= -.34882627E+03 E0= -.34882627E+03  d E =0.000000E+00
  in kB       0.04271    -0.10980     0.03765    -0.00000     0.00000     0.11739
  largest force 0.4 meV/Å
```

The last point's cell, and its atoms' positions in Å and forces in eV/Å, follow. The atoms are in the order 4 Al, 3 Sr and 13 Y.

```
  volume of cell :      634.94
      direct lattice vectors                 reciprocal lattice vectors
     0.000000000 -3.738316200  0.000000000     0.078586212 -0.267500111  0.006034133
     6.362146100  1.869158100  0.003818400     0.157172423  0.000000000  0.012068267
    -2.049749400 -0.000000000 26.695141000    -0.000022482  0.000000000  0.037458274

 POSITION                                       TOTAL-FORCE (eV/Angst)
 -----------------------------------------------------------------------------------
      2.44495     -0.00000     23.62060        -0.000113     -0.000000      0.000071
      2.27861     -1.86916     17.10766         0.000128      0.000000     -0.000190
      0.43007     -1.86916      1.40473        -0.000114     -0.000000      0.000327
      0.00359     -1.86916     12.53809         0.000083      0.000000     -0.000151
      4.92177     -0.00000      6.34982         0.000135     -0.000000      0.000311
      1.61141      0.00000      4.12949         0.000275      0.000000     -0.000145
      1.83372     -1.86916      8.17777        -0.000066     -0.000000      0.000309
      2.19401     -0.00000     11.36509        -0.000095     -0.000000      0.000127
      0.15019     -0.00000     18.42066        -0.000147      0.000000     -0.000008
      4.74160     -1.86916      2.74307         0.000149      0.000000     -0.000361
      4.58175     -1.86916     22.32818        -0.000009      0.000000     -0.000243
      5.23676     -1.86916     10.21009        -0.000104     -0.000000      0.000335
      4.62841     -0.00000     16.19113        -0.000076     -0.000000      0.000120
      2.76581      0.00000      0.64798         0.000122      0.000000     -0.000208
      0.12423     -1.86916     24.59616         0.000177      0.000000     -0.000096
      1.15553     -0.00000     14.83467         0.000058     -0.000000      0.000037
      3.56984     -1.86916     25.88119        -0.000289      0.000000     -0.000150
      4.05930     -1.86916     13.44670        -0.000196     -0.000000      0.000002
      3.51184     -0.00000     19.42431         0.000273      0.000000     -0.000136
      1.21449     -1.86916     21.32206        -0.000192     -0.000000      0.000049
 -----------------------------------------------------------------------------------
    total drift:                                0.000124     -0.000023     -0.000017
```

This is the unstrained structure of polymorph F2. Reduced by its symmetry, with the conventional cell in Å and degrees and one atom of each site, it is:

```
Cm; a 12.724, b 3.738, c 26.774, α 90.0, β 94.4, γ 90.0
Sr 2a 0.425 0.000 0.238
Sr 2a 0.152 0.000 0.155
Sr 2a 0.193 0.500 0.306
Y 2a 0.241 0.000 0.426
Y 2a 0.123 0.000 0.690
Y 2a 0.389 0.500 0.103
Y 2a 0.495 0.500 0.836
Y 2a 0.473 0.500 0.382
Y 2a 0.461 0.000 0.606
Y 2a 0.221 0.000 0.024
Y 2a 0.158 0.500 0.921
Y 2a 0.180 0.000 0.556
Y 2a 0.437 0.500 0.969
Y 2a 0.400 0.500 0.504
Y 2a 0.393 0.000 0.728
Y 2a 0.224 0.500 0.799
Al 2a 0.335 0.000 0.885
Al 2a 0.282 0.500 0.641
Al 2a 0.042 0.500 0.053
Al 2a 0.076 0.500 0.470
Sr has 9 or 12 neighbours at 3.52–4.46 Å; Y has 11 to 14 neighbours at 3.08–4.07 Å; Al has 8 neighbours at 3.08–3.51 Å.
```

Tensors and directions refer to the frame that has x along a and y along b. In it the conventional cell's vectors, in Å, are:

```
a = 12.7243 0.0000 0.0076
b = 0.0000 3.7383 0.0000
c = -2.0497 0.0000 26.6951
```

### The strained cells

Hooke's law in Voigt's notation is σ = C ε, where the indices 1 to 6 stand for xx, yy, zz, yz, xz and xy, and a shear is the engineering strain, twice the tensor's entry. The symmetry of this cell leaves 13 independent constants. Each strain gives six stresses, and 4 strains fix them all. Each is taken with both signs, and half the difference of the two stresses is used, which cancels the stress at rest and the term of second order. In each run the first point has the atoms carried along by the strain, and the later ones relax them at a fixed cell. The last geometry is calculated again, from its own orbitals, since the stress settles later than the energy. The forces' change between such repeats is their noise, and can take them a little over the limit.

Strain 1 is ε₃ = 2%, ε₄ = 3%.

```
point 1
DAV:  30    -0.348714893070E+03   -0.27085E-05   -0.12725E-05 15825   0.105E-02
   1 F= -.34871489E+03 E0= -.34871489E+03  d E =0.000000E+00
  in kB      -3.85174    -5.23941   -13.00696     0.72916    -9.79783    -1.09840
  largest force 112.8 meV/Å
point 2
DAV:  20    -0.348755720316E+03   -0.41636E-06   -0.10816E-06 13110   0.346E-03
   1 F= -.34875572E+03 E0= -.34875572E+03  d E =0.000000E+00
  in kB      -3.56340    -4.20544   -10.60781     0.99717    -5.67171    -0.71752
  largest force 33.0 meV/Å
point 3
DAV:  23    -0.348761477476E+03   -0.38239E-06   -0.87328E-07 12870   0.270E-03
   1 F= -.34876148E+03 E0= -.34876148E+03  d E =0.000000E+00
  in kB      -3.70097    -3.97108   -10.22272     1.17683    -3.99133    -0.75224
  largest force 13.1 meV/Å
point 4
DAV:  16    -0.348762067733E+03    0.21264E-06   -0.22609E-06 16110   0.436E-03
   1 F= -.34876207E+03 E0= -.34876207E+03  d E =0.000000E+00
  in kB      -3.68894    -3.91802   -10.05141     1.23299    -3.37174    -0.77173
  largest force 7.8 meV/Å
point 5
DAV:  14    -0.348762123512E+03   -0.15493E-06   -0.52557E-07 12840   0.192E-03
   1 F= -.34876212E+03 E0= -.34876212E+03  d E =0.000000E+00
  in kB      -3.69466    -3.89900   -10.05420     1.23208    -3.23122    -0.77805
  largest force 3.6 meV/Å
point 6
DAV:  14    -0.348762144206E+03   -0.96334E-08   -0.19044E-07 12690   0.129E-03
   1 F= -.34876214E+03 E0= -.34876214E+03  d E =0.000000E+00
  in kB      -3.69845    -3.93640   -10.08180     1.22490    -3.29795    -0.77671
  largest force 0.9 meV/Å
point 7
DAV:  14    -0.348762144193E+03    0.11350E-08   -0.49251E-09 10515   0.138E-04
   1 F= -.34876214E+03 E0= -.34876214E+03  d E =0.000000E+00
  in kB      -3.69868    -3.93646   -10.08539     1.22504    -3.29801    -0.77663
  largest force 1.1 meV/Å
```

The last point's cell, positions and forces are:

```
  volume of cell :      647.49
      direct lattice vectors                 reciprocal lattice vectors
    -0.000000000 -3.738316200 -0.056074700     0.078586213 -0.267647889  0.009851815
     6.362146100  1.869215400  0.031932100     0.157172423 -0.000177514  0.011834244
    -2.049749400  0.400427100 27.229043800    -0.000022481 -0.000550978  0.036731901

 POSITION                                       TOTAL-FORCE (eV/Angst)
 -----------------------------------------------------------------------------------
      2.45501      0.28053     24.08199        -0.000168     -0.000136     -0.000012
      2.26650     -1.55204     17.42837         0.000136      0.000090     -0.000069
      0.42404     -2.02231      1.35356         0.000067      0.000097      0.000483
      0.00636     -1.51161     12.80918         0.000027     -0.000119     -0.000120
      4.92712     -0.04923      6.43162         0.000107     -0.000482     -0.000090
      1.61881     -0.16902      4.14615         0.000110      0.000264     -0.000397
      1.82100     -1.49786      8.38506         0.000048      0.000127     -0.000193
      2.19565      0.36795     11.65780        -0.000426      0.000126     -0.000246
      0.15239      0.30170     18.80518         0.000278     -0.000001      0.000166
      4.74308     -2.02804      2.70362         0.000174     -0.000409     -0.000391
      4.58029      2.16434     22.78063        -0.000089     -0.000178     -0.000309
      5.23869     -1.50983     10.46052         0.000027      0.000272      0.000106
      4.62706      0.32301     16.54348        -0.000357      0.000105     -0.000187
      2.76119     -0.14602      0.60764         0.000012     -0.000343      0.000311
      0.12559     -1.59439     25.02616         0.000251     -0.000038      0.000368
      1.15221      0.33930     15.16089        -0.000116      0.000119     -0.000503
      3.57180     -1.61109     26.33834        -0.000186     -0.000025      0.001099
      4.06326     -1.51620     13.73425         0.000025      0.000321     -0.000421
      3.50630      0.31018     19.80228        -0.000315      0.000240      0.000277
      1.22155     -1.58065     21.72517         0.000394     -0.000029      0.000129
 -----------------------------------------------------------------------------------
    total drift:                                0.000096      0.000062      0.000093
```

Strain 1 reversed is ε₃ = −2%, ε₄ = −3%.

```
point 1
DAV:  88    -0.348700399639E+03    0.17991E-06   -0.30269E-06 19935   0.544E-03
   1 F= -.34870040E+03 E0= -.34870040E+03  d E =0.000000E+00
  in kB       4.52254     5.62244    14.91975    -0.16901    11.33088     1.87380
  largest force 141.9 meV/Å
point 2
DAV:  19    -0.348740705538E+03   -0.78781E-06   -0.13719E-06 13320   0.346E-03
   1 F= -.34874071E+03 E0= -.34874071E+03  d E =0.000000E+00
  in kB       3.82454     4.88763    12.67703    -0.90429     6.58540     0.96548
  largest force 22.3 meV/Å
point 3
DAV:  16    -0.348742451576E+03    0.76638E-06   -0.99161E-06 20910   0.922E-03
   1 F= -.34874245E+03 E0= -.34874245E+03  d E =0.000000E+00
  in kB       3.73227     4.85815    12.86079    -1.03773     5.66442     1.05341
  largest force 6.6 meV/Å
point 4
DAV:  11    -0.348742588461E+03   -0.89709E-06   -0.69506E-06 17430   0.636E-03
   1 F= -.34874259E+03 E0= -.34874259E+03  d E =0.000000E+00
  in kB       3.75757     4.84228    12.89045    -1.07301     5.46553     1.02538
  largest force 3.2 meV/Å
point 5
DAV:  14    -0.348742567065E+03    0.54206E-09   -0.29748E-06 12870   0.318E-03
   1 F= -.34874257E+03 E0= -.34874257E+03  d E =0.000000E+00
  in kB       3.79173     4.81374    12.96942    -1.11239     5.17223     1.00981
  largest force 4.1 meV/Å
point 6
DAV:  14    -0.348742612574E+03   -0.61082E-07   -0.35397E-07 12585   0.142E-03
   1 F= -.34874261E+03 E0= -.34874261E+03  d E =0.000000E+00
  in kB       3.78874     4.83881    12.94516    -1.08452     5.35777     1.02968
  largest force 0.8 meV/Å
point 7
DAV:  14    -0.348742612580E+03    0.25171E-07   -0.12655E-08 12870   0.320E-04
   1 F= -.34874261E+03 E0= -.34874261E+03  d E =0.000000E+00
  in kB       3.78396     4.83637    12.93675    -1.08442     5.35750     1.02949
  largest force 0.7 meV/Å
```

The last point's cell, positions and forces are:

```
  volume of cell :      622.10
      direct lattice vectors                 reciprocal lattice vectors
     0.000000000 -3.738316200  0.056074700     0.078586211 -0.267469161  0.002063363
     6.362146100  1.869100800 -0.024295300     0.157172423  0.000184761  0.012317386
    -2.049749400 -0.400427100 26.161238200    -0.000022482  0.000573472  0.038231507

 POSITION                                       TOTAL-FORCE (eV/Angst)
 -----------------------------------------------------------------------------------
      2.44341     -0.29398     23.14113        -0.000124      0.000022     -0.000078
      2.28808     -2.17282     16.80471         0.000097     -0.000013      0.000243
      0.44576     -1.74435      1.43320         0.000297      0.000045      0.000039
     -0.00744     -2.19708     12.29304        -0.000035     -0.000080      0.000238
      4.91695      0.00695      6.22835        -0.000162     -0.000327     -0.000033
      1.61860      0.12172      4.07243        -0.000230     -0.000508     -0.000158
      1.81503     -2.19339      8.01749         0.000306      0.000469     -0.000285
      2.18627     -0.33667     11.10792        -0.000113     -0.000109      0.000440
      0.14580     -0.29238     18.04386         0.000041     -0.000063      0.000197
      4.74586     -1.74284      2.74893         0.000032      0.000482     -0.000056
      4.59563     -2.17466     21.91996         0.000002      0.000059     -0.000732
      5.22357      1.55239      9.93765        -0.000171      0.000019      0.000268
      4.62564     -0.30507     15.85896        -0.000180     -0.000119      0.000035
      2.77568      0.12127      0.65532         0.000215      0.000221      0.000070
      0.12859     -2.16209     24.14390         0.000284      0.000266     -0.000295
      1.15197     -0.31601     14.53122        -0.000015      0.000124      0.000444
      3.57659     -2.14876     25.40424        -0.000047     -0.000250     -0.000309
      4.04922     -2.19733     13.19005        -0.000147     -0.000176      0.000617
      3.51955     -0.30731     19.05483        -0.000492     -0.000070     -0.000242
      1.21313     -2.16107     20.90979         0.000441      0.000009     -0.000404
 -----------------------------------------------------------------------------------
    total drift:                                0.000066     -0.000038     -0.000146
```

Strain 2 is ε₅ = 3%, ε₆ = 3%.

```
point 1
DAV:  31    -0.348707010081E+03   -0.44368E-05   -0.15386E-05 16860   0.134E-02
   1 F= -.34870701E+03 E0= -.34870701E+03  d E =0.000000E+00
  in kB       3.62097     1.01368    -1.98021   -11.49386     0.90489    -8.72189
  largest force 119.3 meV/Å
point 2
DAV:  17    -0.348734308533E+03    0.99499E-08   -0.69699E-06 19440   0.723E-03
   1 F= -.34873431E+03 E0= -.34873431E+03  d E =0.000000E+00
  in kB       1.79988    -0.06409    -1.13239   -10.76592     1.03685    -4.19380
  largest force 32.3 meV/Å
point 3
DAV:  14    -0.348735854426E+03    0.31527E-06   -0.84627E-06 21585   0.688E-03
   1 F= -.34873585E+03 E0= -.34873585E+03  d E =0.000000E+00
  in kB       1.87458     0.02180    -1.36919   -10.82644     1.07271    -4.48519
  largest force 10.8 meV/Å
point 4
DAV:  14    -0.348736139483E+03    0.24052E-06   -0.57524E-06 19770   0.658E-03
   1 F= -.34873614E+03 E0= -.34873614E+03  d E =0.000000E+00
  in kB       2.00651    -0.02943    -1.31169   -10.82327     1.08143    -4.47789
  largest force 3.1 meV/Å
point 5
DAV:  14    -0.348736141561E+03   -0.10808E-07   -0.92425E-08 12600   0.793E-04
   1 F= -.34873614E+03 E0= -.34873614E+03  d E =0.000000E+00
  in kB       1.99482    -0.03037    -1.32459   -10.82174     1.07893    -4.46437
  largest force 1.3 meV/Å
point 6
DAV:  14    -0.348736141592E+03   -0.88876E-08   -0.41516E-09 10395   0.114E-04
   1 F= -.34873614E+03 E0= -.34873614E+03  d E =0.000000E+00
  in kB       1.99388    -0.03110    -1.32689   -10.82178     1.07893    -4.46406
  largest force 1.1 meV/Å
```

The last point's cell, positions and forces are:

```
  volume of cell :      634.65
      direct lattice vectors                 reciprocal lattice vectors
    -0.056074700 -3.738316200  0.000000000     0.082545347 -0.268738291  0.004795954
     6.390240700  1.964590300  0.099250600     0.157062078 -0.002355929  0.009712336
    -1.649322300 -0.030746200 26.664394800    -0.000584619  0.000008769  0.037467044

 POSITION                                       TOTAL-FORCE (eV/Angst)
 -----------------------------------------------------------------------------------
      2.88761      0.02972     23.66903        -0.000006      0.000005      0.000129
      2.40971     -1.83001     17.13024         0.000075     -0.000025     -0.000232
      0.45261     -1.88015      1.37173         0.000248      0.000020     -0.000018
      0.14209     -1.85130     12.55815        -0.000241      0.000009     -0.000114
      5.01920      0.05566      6.42804         0.000187     -0.000039     -0.000120
      1.66827     -0.00513      4.14097         0.000027      0.000068     -0.000284
      1.92517     -1.82057      8.20217         0.000027      0.000014     -0.000235
      2.36489      0.05606     11.39490        -0.000566      0.000036     -0.000160
      0.34873      0.00918     18.51273        -0.000324      0.000023      0.000529
      4.77168     -1.81140      2.81982         0.000770     -0.000084     -0.000414
      5.01127      1.92683     22.30850         0.000490      0.000018     -0.000121
      5.37919     -1.76126     10.30070        -0.000439     -0.000014      0.000478
      4.81896      0.08372     16.25960        -0.000415     -0.000057      0.000212
      2.83114      0.02618      0.69879         0.000543     -0.000019      0.000085
      0.51337     -1.88262     24.60460         0.000313      0.000026     -0.000080
      1.32219      0.03037     14.85790        -0.001009      0.000016      0.000521
      3.97826     -1.82934     25.92168         0.000726     -0.000005     -0.000324
      4.18326     -1.79676     13.50982        -0.000263      0.000003     -0.000191
      3.70930      0.04046     19.43185        -0.000621      0.000167     -0.000018
      1.58976     -1.84015     21.39010         0.000479     -0.000159      0.000358
 -----------------------------------------------------------------------------------
    total drift:                                0.000007     -0.000162     -0.000013
```

Strain 2 reversed is ε₅ = −3%, ε₆ = −3%.

```
point 1
DAV:  79    -0.348707341141E+03    0.71245E-06   -0.34843E-06 18570   0.521E-03
   1 F= -.34870734E+03 E0= -.34870734E+03  d E =0.000000E+00
  in kB      -2.39293    -0.08900     2.38594    10.85251    -0.05510     8.81211
  largest force 106.1 meV/Å
point 2
DAV:  19    -0.348729456578E+03    0.74160E-06   -0.36911E-06 16455   0.523E-03
   1 F= -.34872946E+03 E0= -.34872946E+03  d E =0.000000E+00
  in kB      -1.42036     0.54418     1.56432    10.93492    -1.10261     4.53773
  largest force 43.2 meV/Å
point 3
DAV:  14    -0.348731192089E+03    0.57487E-06   -0.51643E-06 19080   0.538E-03
   1 F= -.34873119E+03 E0= -.34873119E+03  d E =0.000000E+00
  in kB      -1.84721     0.40267     1.45960    10.84587    -1.18655     5.01873
  largest force 12.7 meV/Å
point 4
DAV:  13    -0.348731478989E+03   -0.80129E-06   -0.79564E-06 20745   0.846E-03
   1 F= -.34873148E+03 E0= -.34873148E+03  d E =0.000000E+00
  in kB      -1.92033     0.53847     1.53062    10.85285    -1.18496     5.01333
  largest force 3.6 meV/Å
point 5
DAV:  14    -0.348731572195E+03   -0.29767E-06   -0.22749E-06 15105   0.487E-03
   1 F= -.34873157E+03 E0= -.34873157E+03  d E =0.000000E+00
  in kB      -2.04481     0.67410     1.59192    10.85651    -1.20600     4.90200
  largest force 4.9 meV/Å
point 6
DAV:  14    -0.348731587605E+03    0.14297E-08   -0.18647E-06 12870   0.321E-03
   1 F= -.34873159E+03 E0= -.34873159E+03  d E =0.000000E+00
  in kB      -2.01113     0.61923     1.54726    10.85716    -1.18973     4.90306
  largest force 1.7 meV/Å
point 7
DAV:  14    -0.348731587472E+03    0.64090E-07   -0.25139E-08 12495   0.471E-04
   1 F= -.34873159E+03 E0= -.34873159E+03  d E =0.000000E+00
  in kB      -2.01782     0.61291     1.54092    10.85700    -1.18954     4.90255
  largest force 1.5 meV/Å
```

The last point's cell, positions and forces are:

```
  volume of cell :      634.65
      direct lattice vectors                 reciprocal lattice vectors
     0.056074700 -3.738316200 -0.000000000     0.074697835 -0.266379645  0.007154600
     6.334051500  1.773725900 -0.091613800     0.157424287  0.002361362  0.014429631
    -2.450176500  0.030746200 26.725887200     0.000539635  0.000008095  0.037466369

 POSITION                                       TOTAL-FORCE (eV/Angst)
 -----------------------------------------------------------------------------------
      1.99669     -0.02129     23.57822         0.000060      0.000057     -0.000324
      2.14930     -1.91625     17.08287         0.000174     -0.000049      0.000048
      0.40889     -1.84740      1.43084         0.000119     -0.000016      0.000696
     -0.13322     -1.89734     12.51856        -0.000061      0.000100     -0.000065
      4.82922     -0.04578      6.27818        -0.000151      0.000135      0.000314
      1.55905      0.01525      4.11606        -0.000130     -0.000055      0.000026
      1.74445     -1.93109      8.14697         0.000121     -0.000026      0.000364
      2.02208     -0.06848     11.32429         0.000392     -0.000158     -0.000329
     -0.03930     -0.01815     18.33683        -0.000621      0.000123      0.000404
      4.72067     -1.91441      2.67834        -0.000293     -0.000035     -0.000092
      4.19318     -1.91879     22.33741         0.000317     -0.000130     -0.000914
      5.09498     -1.98726     10.12066        -0.000082     -0.000142      0.000128
      4.43298     -0.08992     16.11839        -0.000241     -0.000145     -0.000057
      2.70688     -0.01654      0.60577        -0.000299      0.000118     -0.000062
     -0.26732     -1.84743     24.58939         0.000321      0.000036     -0.000196
      0.99011     -0.03753     14.81112         0.000822      0.000036     -0.000625
      3.15620     -1.90094     25.83908        -0.001028      0.000000      0.001042
      3.93053     -1.95154     13.37947         0.000506      0.000138     -0.000377
      3.31999     -0.04288     19.40818         0.001087      0.000185     -0.000403
      0.82985     -1.89481     21.26697        -0.001012     -0.000173      0.000421
 -----------------------------------------------------------------------------------
    total drift:                               -0.000033     -0.000100      0.000097
```

Strain 3 is ε₁ = 2%.

```
point 1
DAV:  91    -0.348768391710E+03   -0.65043E-06   -0.19715E-06 14325   0.371E-03
   1 F= -.34876839E+03 E0= -.34876839E+03  d E =0.000000E+00
  in kB     -14.72913    -5.36171    -3.91991    -0.00000    -0.00000     2.06076
  largest force 69.4 meV/Å
point 2
DAV:  16    -0.348774122868E+03    0.61096E-06   -0.41702E-06 13215   0.480E-03
   1 F= -.34877412E+03 E0= -.34877412E+03  d E =0.000000E+00
  in kB     -13.24128    -5.26331    -3.37197    -0.00000    -0.00000     1.27305
  largest force 15.0 meV/Å
point 3
DAV:  14    -0.348774484501E+03   -0.82371E-07   -0.18604E-06 14310   0.374E-03
   1 F= -.34877448E+03 E0= -.34877448E+03  d E =0.000000E+00
  in kB     -13.34507    -5.29859    -3.46392    -0.00000    -0.00000     1.44089
  largest force 5.7 meV/Å
point 4
DAV:  12    -0.348774551233E+03   -0.39448E-06   -0.58148E-06 13860   0.424E-03
   1 F= -.34877455E+03 E0= -.34877455E+03  d E =0.000000E+00
  in kB     -13.32098    -5.32718    -3.46978    -0.00000    -0.00000     1.48733
  largest force 2.1 meV/Å
point 5
DAV:  14    -0.348774551341E+03    0.28413E-08   -0.68280E-09 11340   0.163E-04
   1 F= -.34877455E+03 E0= -.34877455E+03  d E =0.000000E+00
  in kB     -13.32081    -5.32487    -3.47449    -0.00000    -0.00000     1.48713
  largest force 2.1 meV/Å
```

The last point's cell, positions and forces are:

```
  volume of cell :      647.64
      direct lattice vectors                 reciprocal lattice vectors
     0.000000000 -3.738316200 -0.000000000     0.077045306 -0.267500111  0.006034133
     6.489389000  1.869158100  0.003818400     0.154090611 -0.000000000  0.012068267
    -2.090744400 -0.000000000 26.695141000    -0.000022041 -0.000000000  0.037458274

 POSITION                                       TOTAL-FORCE (eV/Angst)
 -----------------------------------------------------------------------------------
      2.49628      0.00000     23.61395        -0.000536      0.000000     -0.000016
      2.31359     -1.86916     17.11491         0.000714      0.000000      0.000377
      0.48544     -1.86916      1.37942         0.000324     -0.000000      0.000731
     -0.03675     -1.86916     12.55384        -0.000628     -0.000000      0.000443
      5.03475     -0.00000      6.34994        -0.000231      0.000000      0.000390
      1.68497      0.00000      4.11558         0.000369      0.000000      0.000016
      1.86181     -1.86916      8.17876         0.000264     -0.000000     -0.000044
      2.19012     -0.00000     11.38788        -0.001359     -0.000000      0.000882
      0.14497     -0.00000     18.41554         0.000803      0.000000     -0.000881
      4.89562     -1.86916      2.72284         0.000930      0.000000     -0.000965
      4.67258     -1.86916     22.33233        -0.001760     -0.000000     -0.000069
      5.30774     -1.86916     10.22539        -0.000324     -0.000000      0.001261
      4.68883     -0.00000     16.19538         0.000253     -0.000000     -0.000528
      2.85383     -0.00000      0.64522         0.000930     -0.000000      0.000980
      0.15203     -1.86916     24.59522         0.000201     -0.000000      0.000572
      1.15333     -0.00000     14.84756        -0.000480      0.000000     -0.001366
      3.65892     -1.86916     25.86732        -0.000148     -0.000000      0.000180
      4.11580     -1.86916     13.45316        -0.000385      0.000000     -0.001624
      3.56179     -0.00000     19.42344        -0.000925      0.000000     -0.000954
      1.25139     -1.86916     21.32179         0.001988      0.000000      0.000614
 -----------------------------------------------------------------------------------
    total drift:                                0.000028     -0.000033     -0.000114
```

Strain 3 reversed is ε₁ = −2%.

```
point 1
DAV:  30    -0.348763447108E+03   -0.38363E-05   -0.22400E-05 17280   0.147E-02
   1 F= -.34876345E+03 E0= -.34876345E+03  d E =0.000000E+00
  in kB      15.44646     5.72146     4.18277    -0.00000     0.00000    -1.82291
  largest force 80.0 meV/Å
point 2
DAV:  15    -0.348769263019E+03   -0.49182E-07   -0.44996E-07 12870   0.235E-03
   1 F= -.34876926E+03 E0= -.34876926E+03  d E =0.000000E+00
  in kB      13.93802     5.53167     3.95614    -0.00000     0.00000    -0.86265
  largest force 14.0 meV/Å
point 3
DAV:  15    -0.348769679134E+03   -0.19308E-06   -0.85714E-07 12870   0.259E-03
   1 F= -.34876968E+03 E0= -.34876968E+03  d E =0.000000E+00
  in kB      14.10090     5.70722     4.01494    -0.00000     0.00000    -1.09972
  largest force 6.7 meV/Å
point 4
DAV:  12    -0.348769780070E+03    0.29645E-06   -0.16982E-06 12930   0.378E-03
   1 F= -.34876978E+03 E0= -.34876978E+03  d E =0.000000E+00
  in kB      14.09578     5.74396     4.00763    -0.00000     0.00000    -1.17806
  largest force 2.7 meV/Å
point 5
DAV:  15    -0.348769781911E+03   -0.20139E-06   -0.15326E-06 12870   0.301E-03
   1 F= -.34876978E+03 E0= -.34876978E+03  d E =0.000000E+00
  in kB      14.04649     5.89899     4.03161    -0.00000     0.00000    -1.33738
  largest force 4.7 meV/Å
point 6
DAV:  14    -0.348769819301E+03   -0.68358E-07   -0.60071E-07 12870   0.175E-03
   1 F= -.34876982E+03 E0= -.34876982E+03  d E =0.000000E+00
  in kB      14.05405     5.81224     4.00902    -0.00000     0.00000    -1.24515
  largest force 0.9 meV/Å
point 7
DAV:  14    -0.348769819252E+03    0.89203E-08   -0.84033E-09 12825   0.214E-04
   1 F= -.34876982E+03 E0= -.34876982E+03  d E =0.000000E+00
  in kB      14.05688     5.81410     4.01451    -0.00000     0.00000    -1.24543
  largest force 0.7 meV/Å
```

The last point's cell, positions and forces are:

```
  volume of cell :      622.24
      direct lattice vectors                 reciprocal lattice vectors
     0.000000000 -3.738316200 -0.000000000     0.080190011 -0.267500111  0.006034133
     6.234903200  1.869158100  0.003818400     0.160380023 -0.000000000  0.012068267
    -2.008754400  0.000000000 26.695141000    -0.000022940 -0.000000000  0.037458274

 POSITION                                       TOTAL-FORCE (eV/Angst)
 -----------------------------------------------------------------------------------
      2.39424     -0.00000     23.62790        -0.000037     -0.000000     -0.000285
      2.24189     -1.86916     17.10000        -0.000142      0.000000      0.000241
      0.37656     -1.86916      1.43077        -0.000089     -0.000000     -0.000302
      0.04421     -1.86916     12.52108         0.000166      0.000000      0.000082
      4.80794      0.00000      6.34929         0.000026     -0.000000     -0.000115
      1.53692      0.00000      4.14440         0.000004      0.000000      0.000073
      1.80652     -1.86916      8.17682         0.000089     -0.000000     -0.000123
      2.20031     -0.00000     11.34259         0.000391     -0.000000      0.000024
      0.15570      0.00000     18.42847        -0.000302      0.000000      0.000037
      4.58709     -1.86916      2.76255        -0.000221      0.000000      0.000024
      4.48979     -1.86916     22.32142         0.000289      0.000000      0.000420
      5.16747     -1.86916     10.19451         0.000056     -0.000000     -0.000408
      4.56669      0.00000     16.18804         0.000627      0.000000     -0.000008
      2.67869      0.00000      0.65083         0.000300     -0.000000     -0.000368
      0.09567     -1.86916     24.59560        -0.000367      0.000000      0.000073
      1.15707      0.00000     14.82089        -0.000100      0.000000      0.000116
      3.47951     -1.86916     25.89524        -0.000152     -0.000000     -0.000300
      4.00371     -1.86916     13.44088        -0.000493      0.000000      0.000468
      3.46084      0.00000     19.42490         0.000233      0.000000      0.000170
      1.17789     -1.86916     21.32328        -0.000278      0.000000      0.000183
 -----------------------------------------------------------------------------------
    total drift:                               -0.000098     -0.000111      0.000154
```

Strain 4 is ε₂ = 2%.

```
point 1
DAV:  67    -0.348770243247E+03    0.57483E-06   -0.27601E-06 15960   0.518E-03
   1 F= -.34877024E+03 E0= -.34877024E+03  d E =0.000000E+00
  in kB      -5.39137   -13.98923    -5.12020     0.00000     0.00000     0.44331
  largest force 66.5 meV/Å
point 2
DAV:  19    -0.348777564319E+03   -0.36587E-06   -0.13584E-06 12870   0.282E-03
   1 F= -.34877756E+03 E0= -.34877756E+03  d E =0.000000E+00
  in kB      -5.28905   -12.41646    -4.20219     0.00000     0.00000    -0.07303
  largest force 13.2 meV/Å
point 3
DAV:  14    -0.348778146314E+03   -0.57543E-06   -0.16486E-06 13050   0.342E-03
   1 F= -.34877815E+03 E0= -.34877815E+03  d E =0.000000E+00
  in kB      -5.38258   -12.19273    -4.18449     0.00000     0.00000    -0.12621
  largest force 3.9 meV/Å
point 4
DAV:  12    -0.348778228408E+03    0.49344E-06   -0.74076E-06 13050   0.469E-03
   1 F= -.34877823E+03 E0= -.34877823E+03  d E =0.000000E+00
  in kB      -5.41483   -12.16639    -4.19138     0.00000     0.00000    -0.19634
  largest force 3.1 meV/Å
point 5
DAV:  16    -0.348778146305E+03   -0.27008E-07   -0.26579E-06 13410   0.431E-03
   1 F= -.34877815E+03 E0= -.34877815E+03  d E =0.000000E+00
  in kB      -5.54051   -12.04433    -4.21329     0.00000     0.00000    -0.38782
  largest force 10.8 meV/Å
point 6
DAV:  15    -0.348778276778E+03   -0.51480E-06   -0.12001E-06 12945   0.313E-03
   1 F= -.34877828E+03 E0= -.34877828E+03  d E =0.000000E+00
  in kB      -5.46081   -12.14267    -4.19638     0.00000     0.00000    -0.23277
  largest force 2.4 meV/Å
point 7
DAV:  14    -0.348778274798E+03   -0.45840E-06   -0.26159E-06 12870   0.373E-03
   1 F= -.34877827E+03 E0= -.34877827E+03  d E =0.000000E+00
  in kB      -5.52084   -12.09090    -4.19366     0.00000     0.00000    -0.28213
  largest force 1.9 meV/Å
point 8
DAV:  14    -0.348778290216E+03   -0.42601E-08   -0.25179E-07 11850   0.104E-03
   1 F= -.34877829E+03 E0= -.34877829E+03  d E =0.000000E+00
  in kB      -5.49348   -12.12044    -4.20146     0.00000     0.00000    -0.25168
  largest force 0.8 meV/Å
point 9
DAV:  14    -0.348778290189E+03   -0.26557E-09   -0.40651E-09 12345   0.116E-04
   1 F= -.34877829E+03 E0= -.34877829E+03  d E =0.000000E+00
  in kB      -5.49476   -12.12208    -4.20830     0.00000     0.00000    -0.25248
  largest force 0.6 meV/Å
```

The last point's cell, positions and forces are:

```
  volume of cell :      647.64
      direct lattice vectors                 reciprocal lattice vectors
     0.000000015 -3.813082500  0.000000001     0.078586213 -0.262255013  0.006034133
     6.362146093  1.906541275  0.003818399     0.157172423  0.000000001  0.012068267
    -2.049749400 -0.000000000 26.695141000    -0.000022482  0.000000000  0.037458274

 POSITION                                       TOTAL-FORCE (eV/Angst)
 -----------------------------------------------------------------------------------
      2.39914      0.00000     23.58577        -0.000052     -0.000000      0.000097
      2.32557     -1.90654     17.14224         0.000048      0.000000     -0.000053
      0.38420     -1.90654      1.38410        -0.000078     -0.000000      0.000005
      0.05058     -1.90654     12.54783        -0.000075     -0.000000      0.000124
      4.90656      0.00000      6.33387         0.000244      0.000000      0.000010
      1.57294      0.00000      4.11007         0.000059      0.000000     -0.000195
      1.84348     -1.90654      8.22433        -0.000213     -0.000000      0.000158
      2.25612      0.00000     11.41089        -0.000072     -0.000000     -0.000234
      0.17148      0.00000     18.38947        -0.000328     -0.000000      0.000549
      4.68865     -1.90654      2.69232        -0.000005     -0.000000     -0.000642
      4.56054     -1.90654     22.35392         0.000128      0.000000     -0.000272
      5.27820     -1.90654     10.23650         0.000185      0.000000      0.000202
      4.65147      0.00000     16.20209        -0.000271     -0.000000     -0.000253
      2.70430      0.00000      0.61071         0.000095      0.000000     -0.000036
      0.09554     -1.90654     24.57652         0.000496      0.000000      0.000195
      1.19853      0.00000     14.85819         0.000326      0.000000     -0.000348
      3.52591     -1.90654     25.85777        -0.000264     -0.000000      0.000573
      4.11798     -1.90654     13.47960        -0.000226     -0.000000     -0.000225
      3.54266      0.00000     19.45298        -0.000182     -0.000000      0.000292
      1.18403     -1.90654     21.29029         0.000186      0.000000      0.000053
 -----------------------------------------------------------------------------------
    total drift:                               -0.000057     -0.000131     -0.000331
```

Strain 4 reversed is ε₂ = −2%.

```
point 1
DAV:  78    -0.348765416625E+03   -0.42191E-06   -0.51064E-06 20490   0.598E-03
   1 F= -.34876542E+03 E0= -.34876542E+03  d E =0.000000E+00
  in kB       5.75471    15.49558     5.50066     0.00000     0.00000    -0.09057
  largest force 68.4 meV/Å
point 2
DAV:  16    -0.348771648770E+03    0.91630E-06   -0.29794E-06 13185   0.342E-03
   1 F= -.34877165E+03 E0= -.34877165E+03  d E =0.000000E+00
  in kB       5.51152    13.93605     4.69340     0.00000     0.00000     0.34710
  largest force 13.1 meV/Å
point 3
DAV:  14    -0.348772061879E+03   -0.24318E-06   -0.18279E-06 12900   0.347E-03
   1 F= -.34877206E+03 E0= -.34877206E+03  d E =0.000000E+00
  in kB       5.60633    13.90794     4.61656     0.00000     0.00000     0.25349
  largest force 5.2 meV/Å
point 4
DAV:  11    -0.348772134088E+03   -0.51248E-07   -0.39904E-06 16005   0.447E-03
   1 F= -.34877213E+03 E0= -.34877213E+03  d E =0.000000E+00
  in kB       5.63112    13.86086     4.63246     0.00000     0.00000     0.29868
  largest force 2.4 meV/Å
point 5
DAV:  15    -0.348771771513E+03   -0.28020E-06   -0.13648E-06 12870   0.341E-03
   1 F= -.34877177E+03 E0= -.34877177E+03  d E =0.000000E+00
  in kB       5.74795    13.63073     4.58070     0.00000     0.00000     0.46658
  largest force 11.1 meV/Å
point 6
DAV:  14    -0.348772158634E+03   -0.24619E-06   -0.55050E-06 17460   0.527E-03
   1 F= -.34877216E+03 E0= -.34877216E+03  d E =0.000000E+00
  in kB       5.67188    13.82463     4.63968     0.00000     0.00000     0.33913
  largest force 1.8 meV/Å
point 7
DAV:  14    -0.348772127933E+03    0.42040E-07   -0.65683E-07 12825   0.183E-03
   1 F= -.34877213E+03 E0= -.34877213E+03  d E =0.000000E+00
  in kB       5.69597    13.79115     4.62436     0.00000     0.00000     0.37883
  largest force 2.9 meV/Å
point 8
DAV:  14    -0.348772156620E+03   -0.11598E-07   -0.93120E-08 12270   0.799E-04
   1 F= -.34877216E+03 E0= -.34877216E+03  d E =0.000000E+00
  in kB       5.67873    13.81899     4.63369     0.00000     0.00000     0.34753
  largest force 0.7 meV/Å
point 9
DAV:  14    -0.348772156573E+03    0.24374E-07   -0.93430E-09 12465   0.276E-04
   1 F= -.34877216E+03 E0= -.34877216E+03  d E =0.000000E+00
  in kB       5.67358    13.81453     4.62101     0.00000     0.00000     0.34658
  largest force 1.0 meV/Å
```

The last point's cell, positions and forces are:

```
  volume of cell :      622.24
      direct lattice vectors                 reciprocal lattice vectors
    -0.000000014 -3.663549900 -0.000000001     0.078586210 -0.272959296  0.006034133
     6.362146107  1.831774925  0.003818401     0.157172423 -0.000000001  0.012068267
    -2.049749400  0.000000000 26.695141000    -0.000022482 -0.000000000  0.037458274

 POSITION                                       TOTAL-FORCE (eV/Angst)
 -----------------------------------------------------------------------------------
      2.48469     -0.00000     23.64871        -0.000168      0.000000     -0.000142
      2.23712     -1.83177     17.08063        -0.000088      0.000000     -0.000069
      0.47030     -1.83177      1.42594        -0.000118      0.000000     -0.000082
     -0.03690     -1.83177     12.52420         0.000103     -0.000000     -0.000308
      4.93543     -0.00000      6.36741        -0.000251      0.000000     -0.000061
      1.64700     -0.00000      4.14724        -0.000138      0.000000      0.000007
      1.82574     -1.83177      8.13845         0.000081     -0.000000      0.000077
      2.14112     -0.00000     11.32356         0.000541     -0.000000      0.000181
      0.13158     -0.00000     18.44725         0.000040     -0.000000     -0.000113
      4.79024     -1.83177      2.79237        -0.000396      0.000000     -0.000101
      4.59964     -1.83177     22.30373        -0.000021     -0.000000      0.000463
      5.19816     -1.83177     10.18560         0.000213     -0.000000     -0.000301
      4.60308     -0.00000     16.18187         0.000304     -0.000000      0.000338
      2.81887     -0.00000      0.68199        -0.000160      0.000000      0.000026
      0.15044     -1.83177     24.61007        -0.000050      0.000000      0.000420
      1.11781     -0.00000     14.81252         0.000115     -0.000000     -0.000063
      3.60715     -1.83177     25.90209        -0.000065      0.000000     -0.000286
      4.01033     -1.83177     13.41758         0.000202     -0.000000     -0.000269
      3.48653     -0.00000     19.39898         0.000767     -0.000000     -0.000125
      1.23953     -1.83177     21.34925        -0.000911      0.000000      0.000411
 -----------------------------------------------------------------------------------
    total drift:                                0.000134      0.000067     -0.000252
```

### From the stresses to their changes

With a finite basis, VASP's normal stresses carry an offset, which its energies don't, and which falls as one over the volume. It can be read from any strain that changes the volume, provided that both its cells settled and stayed in the same state. Between the two signs, Simpson's rule gives the work per volume as (σ₊ + 4σ₀ + σ₋)·ε/3, and the excess of that over the rise in energy per volume, divided by the change in relative volume, is the offset.

| strain | work (MPa) | rise in energy (MPa) | change in relative volume | offset (GPa) |
| --- | --- | --- | --- | --- |
| 1 | -4.06 | -4.93 | 0.040 | 0.022 |
| 3 | -0.60 | -1.19 | 0.040 | 0.015 |
| 4 | -0.84 | -1.55 | 0.040 | 0.018 |

Their median, 0.018 GPa, times the unstrained volume over the cell's own, is taken off every normal stress from here on. The values span 0.007 GPa. That leaves the unstrained cell with a stress of -0.022 -0.007 -0.022 0.000 -0.012 0.000 GPa.

Strain 1. Less the offset, the relaxed stress is 0.352 0.376 0.991 0.330 0.078 -0.123 GPa, and the opposite strain's -0.397 -0.502 -1.312 -0.536 -0.103 0.108. Half their difference is 0.374 0.439 1.151 0.433 0.090 -0.115 GPa. From the first points, with the atoms clamped, it is 0.419 0.543 1.397 1.056 0.149 -0.045 GPa. The atoms relaxed away from where the strain put them. Taking half the difference between the two signs, the root mean square and the largest shift of each element are, in mÅ: Al 122.6 and 165.3; Sr 194.9 and 230.2; Y 122.3 and 193.7.

Strain 2. Less the offset, the relaxed stress is -0.217 -0.015 0.115 -0.108 0.446 1.082 GPa, and the opposite strain's 0.184 -0.079 -0.172 0.119 -0.490 -1.086. Half their difference is -0.201 0.032 0.143 -0.113 0.468 1.084 GPa. From the first points, with the atoms clamped, it is -0.301 -0.055 0.218 -0.048 0.877 1.117 GPa. The atoms relaxed away from where the strain put them. Taking half the difference between the two signs, the root mean square and the largest shift of each element are, in mÅ: Al 74.9 and 99.3; Sr 30.0 and 37.0; Y 72.7 and 119.4.

Strain 3. Less the offset, the relaxed stress is 1.315 0.515 0.330 0.000 -0.149 0.000 GPa, and the opposite strain's -1.424 -0.600 -0.420 0.000 0.125 0.000. Half their difference is 1.369 0.557 0.375 0.000 -0.137 0.000 GPa. From the first points, with the atoms clamped, it is 1.509 0.555 0.405 0.000 -0.194 0.000 GPa. The atoms relaxed away from where the strain put them. Taking half the difference between the two signs, the root mean square and the largest shift of each element are, in mÅ: Al 34.9 and 52.5; Sr 27.5 and 44.2; Y 32.4 and 62.7.

Strain 4. Less the offset, the relaxed stress is 0.532 1.195 0.403 0.000 0.025 0.000 GPa, and the opposite strain's -0.586 -1.400 -0.480 0.000 -0.035 0.000. Half their difference is 0.559 1.297 0.442 0.000 0.030 0.000 GPa. From the first points, with the atoms clamped, it is 0.558 1.475 0.531 0.000 -0.027 0.000 GPa. The atoms relaxed away from where the strain put them. Taking half the difference between the two signs, the root mean square and the largest shift of each element are, in mÅ: Al 50.2 and 53.9; Sr 37.1 and 43.8; Y 49.9 and 72.2.

### Checks

The energies give a second estimate of each strain's stiffness, ε·Cε/|ε|², which owes nothing to the stresses. It can be much noisier, since the number of plane waves changes in steps with the cell, and so is only a check against gross errors. The sag is the work done on a cell, by the trapezoid rule, less its rise in energy, as a mean over the two signs. It is near zero if the response is linear, and large if the atoms or electrons fell into another state.

| strain | stiffness from the stresses (GPa) | from the energies (GPa) | mean sag (meV/atom) | largest shift of an atom (mÅ) | largest stress that the fit misses (GPa) |
| --- | --- | --- | --- | --- | --- |
| 1 | 27.7 | 28.7 | -0.127 | 259.1 | 0.004 |
| 2 | 25.9 | 25.9 | -0.006 | 120.2 | 0.004 |
| 3 | 68.5 | 68.2 | 0.009 | 62.8 | 0.002 |
| 4 | 64.9 | 64.4 | 0.018 | 77.2 | 0.006 |

To test the k-mesh, strain 1's relaxed cells were calculated again on a 16×9×2 mesh, without relaxing further. Less the offset, the stress came out, in GPa, as:

```
strain 1          0.3550 0.3751 0.9965 0.3313 0.0705 -0.1206
strain 1 reversed -0.3920 -0.5032 -1.2979 -0.5413 -0.0960 0.1072
```

Divided by the strain's smallest component, 2%, the change in half their difference moves a constant by at most 0.35 GPa.

To test the strain's size, strain 2 was repeated at half of it.

For ε₅ = 1.5%, ε₆ = 1.5%, the points were:

```
point 1
DAV:  71    -0.348797019679E+03    0.70660E-06   -0.35334E-06 16380   0.464E-03
   1 F= -.34879702E+03 E0= -.34879702E+03  d E =0.000000E+00
  in kB       1.64279     0.24981    -1.03268    -5.67515     0.35928    -4.32135
  largest force 55.1 meV/Å
point 2
DAV:  17    -0.348803416120E+03   -0.12670E-06   -0.22289E-06 12870   0.328E-03
   1 F= -.34880342E+03 E0= -.34880342E+03  d E =0.000000E+00
  in kB       0.92242    -0.13825    -0.54063    -5.41733     0.57290    -2.09344
  largest force 13.6 meV/Å
point 3
DAV:  11    -0.348803767876E+03   -0.46380E-06   -0.98379E-06 26265   0.721E-03
   1 F= -.34880377E+03 E0= -.34880377E+03  d E =0.000000E+00
  in kB       0.96184    -0.14946    -0.70658    -5.42936     0.57255    -2.25505
  largest force 3.4 meV/Å
point 4
DAV:  14    -0.348803828567E+03    0.24867E-06   -0.23691E-06 14160   0.441E-03
   1 F= -.34880383E+03 E0= -.34880383E+03  d E =0.000000E+00
  in kB       1.07233    -0.19311    -0.66986    -5.41698     0.59876    -2.25097
  largest force 5.8 meV/Å
point 5
DAV:  14    -0.348803857800E+03   -0.16473E-07   -0.69607E-07 12840   0.218E-03
   1 F= -.34880386E+03 E0= -.34880386E+03  d E =0.000000E+00
  in kB       1.03900    -0.17889    -0.65516    -5.41855     0.58408    -2.20919
  largest force 1.5 meV/Å
point 6
DAV:  14    -0.348803865823E+03   -0.20278E-07   -0.16719E-07 11355   0.114E-03
   1 F= -.34880387E+03 E0= -.34880387E+03  d E =0.000000E+00
  in kB       1.03449    -0.18813    -0.64738    -5.41330     0.58502    -2.16157
  largest force 0.6 meV/Å
point 7
DAV:  14    -0.348803865824E+03   -0.36853E-08   -0.73668E-09 11160   0.167E-04
   1 F= -.34880387E+03 E0= -.34880387E+03  d E =0.000000E+00
  in kB       1.03356    -0.18894    -0.64887    -5.41328     0.58502    -2.16162
  largest force 0.5 meV/Å
```

For ε₅ = −1.5%, ε₆ = −1.5%, the points were:

```
point 1
DAV:  63    -0.348795840179E+03    0.42951E-06   -0.12381E-06 13860   0.416E-03
   1 F= -.34879584E+03 E0= -.34879584E+03  d E =0.000000E+00
  in kB      -1.32804    -0.20175     1.16755     5.53512    -0.12691     4.52793
  largest force 52.9 meV/Å
point 2
DAV:  16    -0.348801781862E+03   -0.46693E-06   -0.24573E-06 14235   0.383E-03
   1 F= -.34880178E+03 E0= -.34880178E+03  d E =0.000000E+00
  in kB      -0.70788     0.08636     0.76857     5.49547    -0.53861     2.34851
  largest force 16.9 meV/Å
point 3
DAV:  13    -0.348802088393E+03    0.14259E-06   -0.53847E-06 15840   0.495E-03
   1 F= -.34880209E+03 E0= -.34880209E+03  d E =0.000000E+00
  in kB      -0.89627     0.00777     0.70804     5.47665    -0.55604     2.60018
  largest force 4.3 meV/Å
point 4
DAV:  11    -0.348802143431E+03    0.10019E-06   -0.50098E-06 14595   0.466E-03
   1 F= -.34880214E+03 E0= -.34880214E+03  d E =0.000000E+00
  in kB      -0.91643     0.03747     0.71957     5.47604    -0.57636     2.56311
  largest force 1.7 meV/Å
point 5
DAV:  14    -0.348802165826E+03   -0.46293E-07   -0.18883E-07 12180   0.122E-03
   1 F= -.34880217E+03 E0= -.34880217E+03  d E =0.000000E+00
  in kB      -0.95496     0.09422     0.72952     5.47311    -0.60092     2.52546
  largest force 1.7 meV/Å
point 6
DAV:  14    -0.348802165822E+03   -0.32778E-08   -0.51629E-09 12240   0.161E-04
   1 F= -.34880217E+03 E0= -.34880217E+03  d E =0.000000E+00
  in kB      -0.95496     0.09400     0.72862     5.47315    -0.60096     2.52585
  largest force 1.8 meV/Å
```

Less the offset, the relaxed stress is -0.121 0.001 0.047 -0.059 0.216 0.541 GPa, and the opposite strain's 0.078 -0.027 -0.091 0.060 -0.253 -0.547. Half their difference is -0.099 0.014 0.069 -0.059 0.234 0.544 GPa. Doubled, that is -0.199 0.028 0.138 -0.119 0.469 1.089 GPa, against the whole strain's -0.201 0.032 0.143 -0.113 0.468 1.084. The difference has a part of 0.0026 GPa that is common to the three normal stresses, and at most 0.0052 GPa besides. The first is read as noise in the pressure, which any strain would have, and over a normal strain of 2% it is 0.13 GPa in a constant. The second holds noise as well as any curvature, and over the whole strain's smallest component, 3%, it is 0.17 GPa.

### The tensor

A least-squares fit of a tensor with the crystal's symmetry to all these stresses has 7 to spare. It leaves at most 0.29 GPa unexplained in a constant, and a standard deviation of 0.16 GPa. With the atoms relaxed it is, in GPa:

```
    68.5     27.9     18.7      0.0     -6.7      0.0
    27.9     64.9     22.0      0.0      1.2      0.0
    18.7     22.0     57.6      0.0      4.7      0.0
     0.0      0.0      0.0     14.4      0.0     -3.8
    -6.7      1.2      4.7      0.0     15.6      0.0
     0.0      0.0      0.0     -3.8      0.0     36.1
```

With the atoms clamped it is:

```
    75.5     27.8     20.6      0.0     -9.9      0.0
    27.8     73.7     26.9      0.0     -1.7      0.0
    20.6     26.9     69.8      0.0      7.3      0.0
     0.0      0.0      0.0     35.2      0.0     -1.5
    -9.9     -1.7      7.3      0.0     29.2      0.0
     0.0      0.0      0.0     -1.5      0.0     37.2
```

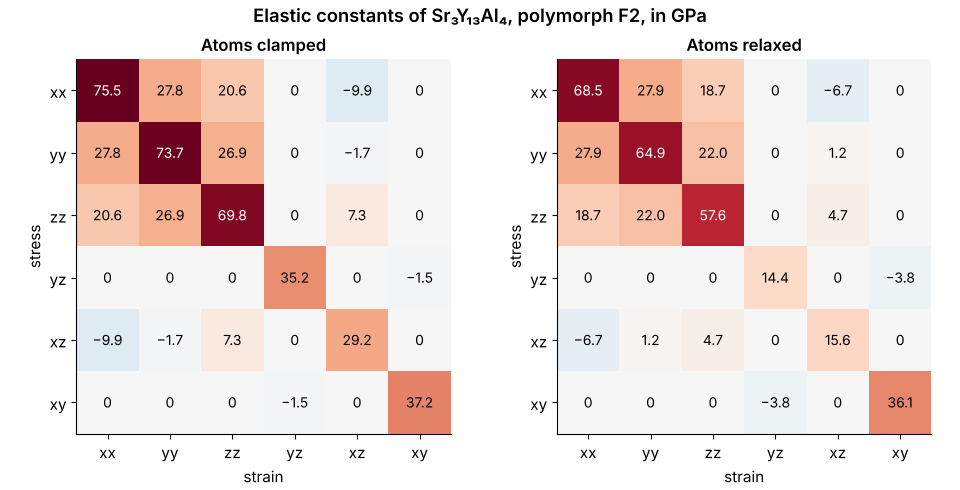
The elastic constants of polymorph F2 in GPa, with the atoms carried along by the strain (left) and after they relax (right). The atoms' own relaxation lowers the six diagonal constants by 3 to 59%.

The error bar of a constant is taken as the root of the summed squares of the fit's scatter, the change with the mesh and the change with the size of the strain, which is √(0.16² + 0.35² + 0.17²) = 0.42 GPa. A constant with an index of 1, 2 or 3 also has the noise in the pressure, which makes √(0.42² + 0.13²) = 0.44 GPa. It covers those alone, as far as the runs here test them. It leaves out the cutoff, the Fourier grids, the limit on forces, the stress left in the unstrained cell, the functional's error and the effect of temperature.

A crystal is mechanically stable if every strain costs energy, which needs all six eigenvalues to be positive in Kelvin's form, where each shear's row and column is multiplied by √2. They are 24.1, 27.5, 37.2, 50.4, 73.6 and 110.4 GPa. It is mechanically stable, since the tensor's least eigenvalue is 24.1 GPa, for a strain in the proportions ε₁ = 0.33, ε₂ = −0.13, ε₃ = −0.24, ε₅ = 1. This tests uniform strains only. The atoms relax within each strained cell's own size and symmetry, so an unstable vibration need not show.

### A polycrystal's moduli

The compliance is the tensor's inverse. In 1/TPa it is:

```
   19.80    -7.17    -4.56     0.00    10.46     0.00
   -7.17    20.32    -5.19     0.00    -3.10     0.00
   -4.56    -5.19    21.49     0.00    -8.03     0.00
    0.00     0.00     0.00    71.31     0.00     7.53
   10.46    -3.10    -8.03     0.00    71.22     0.00
    0.00     0.00     0.00     7.53     0.00    28.47
```

Voigt's bound gives every grain the same strain. With A = C₁₁ + C₂₂ + C₃₃ = 190.9, B = C₁₂ + C₁₃ + C₂₃ = 68.7 and D = C₄₄ + C₅₅ + C₆₆ = 66.2 GPa, the bulk modulus is (A + 2B)/9 = 36.5 GPa and the shear modulus (A − B + 3D)/15 = 21.4 GPa. Reuss's bound gives every grain the same stress. The same sums of the compliance are A′ = 61.61, B′ = -16.91 and D′ = 171.01 per TPa, so the bulk modulus is 1/(A′ + 2B′) = 36.0 GPa and the shear modulus 15/(4A′ − 4B′ + 3D′) = 18.1 GPa.

Hill's means of the two bounds are K = 36.2 GPa and G = 19.8 GPa. Young's modulus is then 9KG/(3K + G) = 50.2 GPa, and Poisson's ratio (3K − 2G)/(6K + 2G) = 0.269. The universal index of anisotropy comes from the ratios of the bounds, as 5 × 21.383/18.135 + 36.467/35.979 − 6 = 0.91, where an isotropic solid has 0.

Pugh's ratio K/G is 1.83. The larger it is, the more easily the crystal shears for its resistance to compression.

### How it depends on direction

Written with four indices, C_ijkl is the entry of Voigt's matrix, and S_ijkl is that of the compliance above, halved for each of its two pairs of indices that is a shear. Along a unit vector n, Young's modulus is 1/(S_ijkl n_i n_j n_k n_l), and the linear compressibility, by which a pressure shortens that direction, is S_ijkk n_i n_j. The shear modulus and Poisson's ratio also depend on a second direction at right angles, so the table has their ranges. The squares of the three sound speeds are the eigenvalues of C_ijkl n_j n_l over the density. The directions are those of the conventional cell.

| direction | Young's modulus (GPa) | linear compressibility (1/TPa) | shear modulus (GPa) | Poisson's ratio | sound speeds (km/s) |
| --- | --- | --- | --- | --- | --- |
| [1 0 0] | 50.5 | 8.08 | 14.0 to 35.1 | 0.23 to 0.36 | 1.92, 3.01, 4.17 |
| [0 1 0] | 49.2 | 7.97 | 13.8 to 36.8 | 0.21 to 0.39 | 1.86, 3.04, 4.03 |
| [0 0 1] | 43.8 | 11.78 | 14.3 to 15.3 | 0.22 to 0.27 | 1.95, 2.05, 3.77 |
| [1 1 0] | 55.7 | 8.07 | 13.9 to 28.3 | 0.25 to 0.30 | 1.91, 2.76, 4.33 |
| [1 0 1] | 50.1 | 11.01 | 12.5 to 14.2 | 0.12 to 0.33 | 1.80, 1.92, 3.89 |
| [1 0 −1] | 35.8 | 11.17 | 18.2 to 25.2 | 0.16 to 0.45 | 2.39, 2.51, 3.62 |
| [0 1 1] | 43.3 | 11.70 | 14.2 to 15.9 | 0.19 to 0.31 | 1.93, 2.12, 3.76 |
| [1 1 1] | 49.4 | 10.96 | 12.5 to 14.6 | 0.11 to 0.35 | 1.79, 1.98, 3.88 |
| [1 1 −1] | 35.9 | 11.12 | 18.1 to 25.4 | 0.15 to 0.45 | 2.35, 2.53, 3.64 |

Over all directions, given as Cartesian unit vectors, Young's modulus runs from 34.2 GPa along (0.85, 0.00, 0.52) to 78.5 GPa along (0.74, 0.65, -0.15), and the linear compressibility runs from 7.97 per TPa along (0.00, 1.00, 0.00) to 11.78 per TPa along (-0.09, 0.00, 1.00). The shear modulus runs from 12.2 to 36.8 GPa, and Poisson's ratio from 0.05 to 0.55.

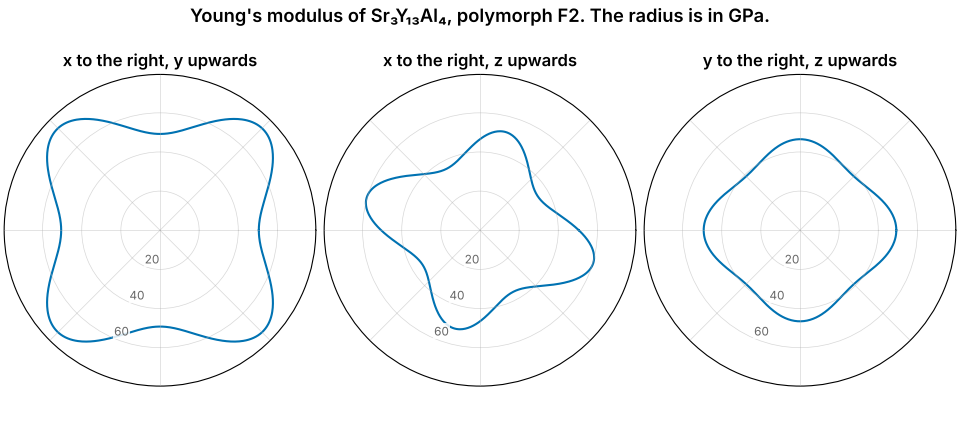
Young's modulus of polymorph F2 along each direction in the three Cartesian planes. An isotropic solid would give three equal circles. Over all directions, in these planes or not, it runs from 34.2 to 78.5 GPa.

### Sound and the Debye temperature

With the standard atomic masses, the cell's 1526.56 u in 634.94 Å³ make a density ρ of 3.992 g/cm³. In a polycrystal the longitudinal speed is √((K + 4G/3)/ρ) = 3.959 km/s and the transverse √(G/ρ) = 2.225 km/s. With these as v_l and v_t, Debye's mean speed is v = [(2/v_t³ + 1/v_l³)/3]^(−1/3) = 2.475 km/s. Averaging the single crystal's own 1/v³ over directions gives 2.428 km/s instead. With 20 atoms in the cell, Debye's wave number is k_D = (6π² N/V)^(1/3) = 1.2310 per Å, and the Debye temperature is ħ k_D v/k_B = 233 K. It governs the lattice's heat capacity at low temperatures, and ignores the optical branches.

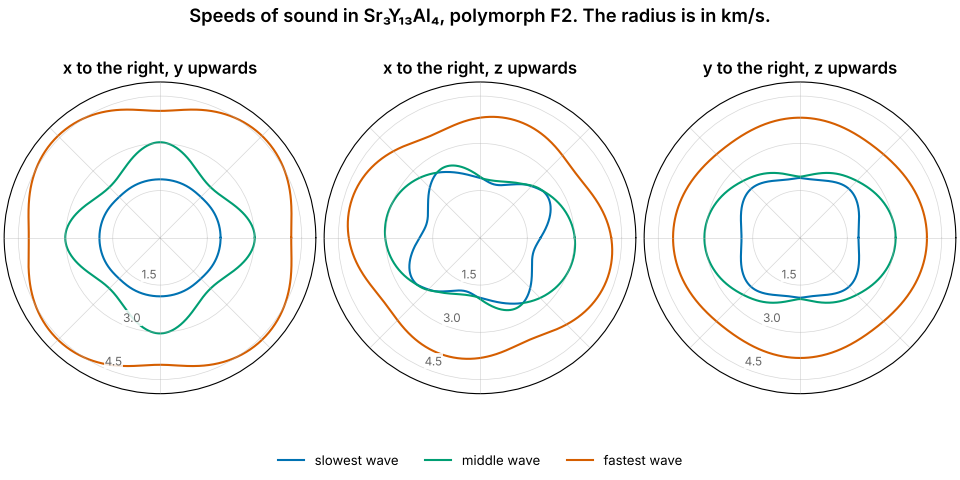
The phase speeds of the three sound waves of polymorph F2 along each direction in the three Cartesian planes. In these planes the slowest falls to 1.75 km/s, and the fastest reaches 4.58 km/s.

For error bars, the working above was repeated on 1,000 tensors. In each, every independent constant was shifted by a Gaussian draw with a standard deviation of 0.42 GPa. The noise in the pressure, 0.13 GPa, was drawn once for all the constants whose indices are both at most 3, and separately for each that has one such index. Half the range that holds the middle 68% of the results gives K = 36.2 ± 0.2 GPa, G = 19.8 ± 0.2 GPa, a Young's modulus of 50.2 ± 0.4 GPa, a Poisson's ratio of 0.269 ± 0.002, a longitudinal speed of 3.96 ± 0.01 km/s, a transverse speed of 2.22 ± 0.01 km/s and a Debye temperature of 233 ± 1 K. These leave out the uncertainty of Hill's mean itself, which the bounds put within ±0.2 GPa for K and ±1.6 GPa for G.

### Films

A film that is held to a substrate has an equal strain e in its plane and no stress on its faces. Its energy per volume is M e², where M is the plane's biaxial modulus, and its strain along the normal is proportional to e. The tensor gives these for the low-index planes:

| plane | biaxial modulus (GPa) | normal strain over e | energy at a misfit of 2% (meV/atom) |
| --- | --- | --- | --- |
| (1 0 0) | 60.4 | -0.82 | 4.8 |
| (0 1 0) | 62.5 | -0.77 | 5.0 |
| (0 0 1) | 77.5 | -0.76 | 6.1 |
| (1 1 0) | 66.9 | -0.69 | 5.3 |
| (1 0 1) | 51.8 | -1.03 | 4.1 |
| (1 0 −1) | 73.5 | -0.60 | 5.8 |
| (0 1 1) | 62.2 | -0.78 | 4.9 |
| (1 1 1) | 65.5 | -0.73 | 5.2 |
| (1 1 −1) | 67.5 | -0.69 | 5.3 |

### How far to trust it

These are the constants of a perfect crystal at 0 K without vibrations. Warming usually softens a crystal, and pores soften a polycrystal much more. No error bar here covers the functional's own error.

## Compression and biaxial strain of Sr3Y13Al4, polymorph F2

The elastic constants hold for small strains. These calculations go further, to see how the crystal stiffens under pressure, which of its bonds give way, and what it would cost to hold it to a substrate.

The values are for this polymorph's structure F2-1.

### The set-up

The settings and the unstrained structure are those of the elastic constants: VASP with plane waves up to 600 eV and r²SCAN+rVV10, in a cell of 20 atoms with a 11×7×2 k-mesh. In this calculation the cell at rest has no gap, so every cell's levels are filled by linear tetrahedra, whether or not its distortion opens one. There is no spin polarisation or spin–orbit coupling. Normal stresses first have the finite basis's offset taken off, which the strained cells put at 0.018 GPa, with tension positive, times the unstrained volume over the cell's own. The unstrained cell keeps a stress of -0.022 -0.007 -0.022 0.000 -0.012 0.000 GPa, with tension positive and in the order xx, yy, zz, yz, xz, xy. All pressures, stresses and energies here are counted from the unstrained cell's. A relaxation starts from a guess in the open learned potential PET-OMat, as far as that stays near the start, and DFT takes it to forces under 10 meV/Å, or 20 after eight points. One that doesn't get there may end by repeating its best geometry. For each point the listings have VASP's last cycle, its energy in eV and its stress, and then the largest force. The stress is in kbar, in the order xx, yy, zz, xy, yz, zx, and is positive in compression, so a tenth of the mean of the first three is a pressure in GPa. The unstrained cell's last point was:

```
DAV:  14    -0.348826268419E+03    0.80399E-09   -0.48305E-09 12375   0.143E-04
   1 F= -.34882627E+03 E0= -.34882627E+03  d E =0.000000E+00
  in kB       0.04271    -0.10980     0.03765    -0.00000     0.00000     0.11739
```

### Under pressure

At each pressure the cell and the atoms relax to the least enthalpy, E + PV. The cell keeps its atoms and whatever symmetry it has, so a transition that needs a larger or less symmetric one would not show. Space groups are those found within 0.01 Å.

At a target of -0.50 GPa the points were:

```
point 1
DAV:  87    -0.348809994055E+03   -0.39780E-06   -0.11428E-06 13830   0.292E-03
   1 F= -.34880999E+03 E0= -.34880999E+03  d E =0.000000E+00
  in kB      -5.43585    -5.48793    -5.39684    -0.00000    -0.00000     0.25403
  largest force 11.0 meV/Å
point 2
DAV:  14    -0.348812967760E+03    0.39013E-06   -0.90582E-07 12870   0.238E-03
   1 F= -.34881297E+03 E0= -.34881297E+03  d E =0.000000E+00
  in kB      -4.93041    -5.10197    -4.98885    -0.00000    -0.00000     0.09246
  largest force 3.0 meV/Å
```

The last point's cell, positions and forces are:

```
  volume of cell :      643.92
      direct lattice vectors                 reciprocal lattice vectors
    -0.000000015 -3.753804653 -0.000000001     0.078265564 -0.266396388  0.006002302
     6.388231501  1.876902301  0.003573662     0.156531131 -0.000000001  0.012004604
    -2.059260683 -0.000000000 26.851231391    -0.000020833 -0.000000000  0.037240642

 POSITION                                       TOTAL-FORCE (eV/Angst)
 -----------------------------------------------------------------------------------
      2.44710     -0.00000     23.75060        -0.000238      0.000000     -0.000707
      2.29040     -1.87690     17.21437         0.001228     -0.000000      0.000892
      0.42979     -1.87690      1.39182         0.000735     -0.000000      0.001205
      0.00530     -1.87690     12.62758        -0.000769      0.000000     -0.002739
      4.94473     -0.00000      6.37613        -0.001173      0.000000      0.000829
      1.62108     -0.00000      4.13399        -0.001625      0.000000     -0.000243
      1.84266     -1.87690      8.24857         0.000595     -0.000000     -0.000215
      2.20458     -0.00000     11.45806        -0.001219      0.000000      0.002711
      0.15311     -0.00000     18.52423         0.002294     -0.000000     -0.000496
      4.76393     -1.87690      2.73023         0.000181     -0.000000     -0.001577
      4.59236     -1.87690     22.46062        -0.001127      0.000000      0.000609
      5.26054     -1.87690     10.29393         0.000756     -0.000000      0.001709
      4.64401     -0.00000     16.29354         0.000696     -0.000000      0.000259
      2.77025     -0.00000      0.63375         0.000696     -0.000000     -0.000870
      0.12357     -1.87690     24.72994        -0.000827      0.000000      0.000492
      1.16212     -0.00000     14.93372         0.000397     -0.000000     -0.000140
      3.57806     -1.87690     26.01882         0.001393     -0.000000     -0.002067
      4.08260     -1.87690     13.54084        -0.001520      0.000000      0.000629
      3.52522     -0.00000     19.53883        -0.000953      0.000000     -0.001516
      1.21606     -1.87690     21.44327         0.000479     -0.000000      0.001236
 -----------------------------------------------------------------------------------
    total drift:                                0.001162      0.000089      0.000059
```

At a target of 0.50 GPa the points were:

```
point 1
DAV:  31    -0.348810074778E+03   -0.27058E-05   -0.53449E-05 22590   0.275E-02
   1 F= -.34881007E+03 E0= -.34881007E+03  d E =0.000000E+00
  in kB       5.58451     5.39502     5.42697    -0.00000     0.00000    -0.02654
  largest force 12.4 meV/Å
point 2
DAV:  12    -0.348813039174E+03   -0.28909E-06   -0.80177E-06 17775   0.570E-03
   1 F= -.34881304E+03 E0= -.34881304E+03  d E =0.000000E+00
  in kB       4.91016     4.77007     5.06655    -0.00000    -0.00000     0.15964
  largest force 5.5 meV/Å
```

The last point's cell, positions and forces are:

```
  volume of cell :      626.61
      direct lattice vectors                 reciprocal lattice vectors
    -0.000000015 -3.724318313 -0.000000001     0.078885668 -0.268505514  0.006070843
     6.338010523  1.862159132  0.003590411     0.157771339 -0.000000001  0.012141685
    -2.042819382  0.000000000 26.544778328    -0.000021340 -0.000000000  0.037670550

 POSITION                                       TOTAL-FORCE (eV/Angst)
 -----------------------------------------------------------------------------------
      2.43983     -0.00000     23.49431         0.001724     -0.000000      0.000572
      2.26925     -1.86216     17.00468        -0.002102      0.000000     -0.000704
      0.42974     -1.86216      1.41660        -0.000983      0.000000     -0.002796
      0.00002     -1.86216     12.45300         0.000428     -0.000000      0.003308
      4.89972     -0.00000      6.32201         0.001857     -0.000000      0.001794
      1.60221     -0.00000      4.12283         0.001790     -0.000000      0.002072
      1.82472     -1.86216      8.11035        -0.001635      0.000000      0.003000
      2.18185     -0.00000     11.27675         0.002819     -0.000000     -0.004725
      0.14840     -0.00000     18.31814        -0.003221      0.000000      0.003021
      4.72100     -1.86216      2.75387        -0.001644      0.000000     -0.000264
      4.57028     -1.86216     22.20285         0.000050      0.000000     -0.004087
      5.21310     -1.86216     10.13095        -0.001073      0.000000     -0.002859
      4.61374     -0.00000     16.09208        -0.000313      0.000000      0.000331
      2.76087     -0.00000      0.66168         0.000465     -0.000000     -0.002286
      0.12332     -1.86216     24.46738        -0.000676      0.000000      0.000238
      1.14955     -0.00000     14.73909        -0.004103      0.000000      0.003700
      3.55921     -1.86216     25.74772         0.000885     -0.000000      0.001014
      4.03569     -1.86216     13.35653         0.004564     -0.000000     -0.000790
      3.49959     -0.00000     19.31410         0.004322     -0.000000      0.002650
      1.21187     -1.86216     21.20467        -0.003155      0.000000     -0.003189
 -----------------------------------------------------------------------------------
    total drift:                               -0.001135      0.000058     -0.001186
```

At a target of 1.00 GPa the points were:

```
point 1
DAV:  36    -0.348765762719E+03    0.39968E-05   -0.16259E-05 16515   0.113E-02
   1 F= -.34876576E+03 E0= -.34876576E+03  d E =0.000000E+00
  in kB      10.32807    10.17204    10.31740    -0.00000     0.00000    -0.08561
  largest force 18.7 meV/Å
point 2
DAV:  13    -0.348769544911E+03   -0.69761E-06   -0.27924E-06 17085   0.454E-03
   1 F= -.34876954E+03 E0= -.34876954E+03  d E =0.000000E+00
  in kB      10.49627    10.42165    10.45713    -0.00000    -0.00000     0.13688
  largest force 5.9 meV/Å
point 3
DAV:  14    -0.348776109342E+03    0.69405E-07   -0.25720E-06 15585   0.425E-03
   1 F= -.34877611E+03 E0= -.34877611E+03  d E =0.000000E+00
  in kB       9.90074     9.72518     9.91740    -0.00000    -0.00000     0.20279
  largest force 8.4 meV/Å
```

The last point's cell, positions and forces are:

```
  volume of cell :      618.66
      direct lattice vectors                 reciprocal lattice vectors
    -0.000000015 -3.710517852 -0.000000001     0.079203275 -0.269504161  0.006087178
     6.312509384  1.855258901  0.004695003     0.158406551 -0.000000001  0.012174356
    -2.029863606  0.000000000 26.411556417    -0.000028159 -0.000000000  0.037860050

 POSITION                                       TOTAL-FORCE (eV/Angst)
 -----------------------------------------------------------------------------------
      2.44220     -0.00000     23.38214        -0.000187      0.000000      0.001073
      2.25763     -1.85526     16.91545        -0.001968      0.000000     -0.001016
      0.43117     -1.85526      1.42430         0.000102      0.000000     -0.002371
     -0.00054     -1.85526     12.37970         0.000446     -0.000000      0.004601
      4.87983     -0.00000      6.30200         0.001850     -0.000000     -0.003689
      1.59479     -0.00000      4.11598         0.005492     -0.000000      0.004450
      1.81771     -1.85526      8.05291        -0.001533      0.000000      0.002573
      2.17172     -0.00000     11.19792         0.003208     -0.000000     -0.001155
      0.14633     -0.00000     18.23311        -0.001585      0.000000     -0.001245
      4.70229     -1.85526      2.76489        -0.001558      0.000000     -0.000824
      4.56239     -1.85526     22.08618         0.001266     -0.000000      0.001409
      5.19174     -1.85526     10.06416        -0.003878      0.000000     -0.007454
      4.59848     -0.00000     16.00810        -0.002754      0.000000     -0.003419
      2.75952     -0.00000      0.67257        -0.004608      0.000000     -0.002311
      0.12821     -1.85526     24.35058         0.003749     -0.000000      0.002100
      1.14229     -0.00000     14.65708         0.000285     -0.000000      0.002361
      3.55661     -1.85526     25.62806        -0.003373      0.000000      0.003260
      4.01285     -1.85526     13.27811         0.004528     -0.000000      0.002759
      3.48826     -0.00000     19.21714         0.001193     -0.000000      0.000517
      1.21299     -1.85526     21.10095        -0.000677      0.000000     -0.001620
 -----------------------------------------------------------------------------------
    total drift:                               -0.000109     -0.000040     -0.000391
```

At a target of 2.00 GPa the points were:

```
point 1
DAV:  74    -0.348604550138E+03    0.67474E-06   -0.53016E-06 18060   0.725E-03
   1 F= -.34860455E+03 E0= -.34860455E+03  d E =0.000000E+00
  in kB      21.58599    21.81963    21.47188     0.00000     0.00000    -0.18176
  largest force 35.8 meV/Å
point 2
DAV:  19    -0.348639636671E+03    0.37107E-06   -0.13149E-06 12870   0.299E-03
   1 F= -.34863964E+03 E0= -.34863964E+03  d E =0.000000E+00
  in kB      19.83496    19.54907    19.85566    -0.00000    -0.00000     0.12140
  largest force 10.1 meV/Å
point 3
DAV:  13    -0.348635643646E+03   -0.34626E-06   -0.11758E-06 12870   0.276E-03
   1 F= -.34863564E+03 E0= -.34863564E+03  d E =0.000000E+00
  in kB      19.99199    19.86043    20.00479    -0.00000    -0.00000     0.12258
  largest force 2.1 meV/Å
```

The last point's cell, positions and forces are:

```
  volume of cell :      603.59
      direct lattice vectors                 reciprocal lattice vectors
    -0.000000015 -3.685695858 -0.000000001     0.079810899 -0.271319186  0.006097304
     6.264139723  1.842847904  0.008753396     0.159621800 -0.000000001  0.012194607
    -1.997043678  0.000000000 26.140383098    -0.000053451 -0.000000000  0.038250903

 POSITION                                       TOTAL-FORCE (eV/Angst)
 -----------------------------------------------------------------------------------
      2.44638     -0.00000     23.15455        -0.000633      0.000000      0.000361
      2.24537     -1.84285     16.73784         0.000089     -0.000000     -0.000386
      0.42523     -1.84285      1.43995         0.000456     -0.000000     -0.000215
      0.01260     -1.84285     12.22882        -0.000176      0.000000      0.000816
      4.84363     -0.00000      6.25147         0.000344     -0.000000     -0.000481
      1.57755     -0.00000      4.10185         0.000106     -0.000000     -0.000443
      1.81018     -1.84285      7.94112        -0.000408      0.000000      0.000308
      2.17031     -0.00000     11.04439        -0.001784      0.000000     -0.000043
      0.14884     -0.00000     18.05384         0.000821     -0.000000     -0.000175
      4.65733     -1.84285      2.78157         0.000344     -0.000000      0.000893
      4.55170     -1.84285     21.86042        -0.000282      0.000000     -0.000317
      5.16285     -1.84285      9.92734        -0.000380      0.000000      0.000620
      4.57672     -0.00000     15.83715        -0.000341      0.000000      0.000345
      2.74338     -0.00000      0.69430        -0.001816      0.000000      0.000154
      0.14075     -1.84285     24.11649         0.000765     -0.000000     -0.001630
      1.14263     -0.00000     14.49127         0.000003     -0.000000      0.000306
      3.54817     -1.84285     25.38800         0.002095     -0.000000     -0.000395
      3.98670     -1.84285     13.12312         0.000459     -0.000000      0.000168
      3.47291     -0.00000     19.02364         0.000537     -0.000000     -0.000059
      1.21938     -1.84285     20.89007        -0.000198      0.000000      0.000174
 -----------------------------------------------------------------------------------
    total drift:                                0.000848      0.000070     -0.000111
```

At a target of 3.00 GPa the points were:

```
point 1
DAV:  75    -0.348366441849E+03    0.22326E-07   -0.10112E-06 13545   0.319E-03
   1 F= -.34836644E+03 E0= -.34836644E+03  d E =0.000000E+00
  in kB      32.10561    32.83381    32.02057     0.00000     0.00000    -0.17837
  largest force 50.6 meV/Å
point 2
DAV:  18    -0.348434730176E+03    0.93489E-06   -0.36209E-06 16590   0.620E-03
   1 F= -.34843473E+03 E0= -.34843473E+03  d E =0.000000E+00
  in kB      29.65634    29.29250    29.67282    -0.00000    -0.00000     0.13678
  largest force 11.9 meV/Å
point 3
DAV:  14    -0.348424589507E+03    0.78061E-06   -0.30884E-06 12870   0.346E-03
   1 F= -.34842459E+03 E0= -.34842459E+03  d E =0.000000E+00
  in kB      29.97811    29.82557    29.99757    -0.00000    -0.00000     0.12139
  largest force 2.7 meV/Å
```

The last point's cell, positions and forces are:

```
  volume of cell :      590.07
      direct lattice vectors                 reciprocal lattice vectors
    -0.000000015 -3.663580215 -0.000000001     0.080385733 -0.272957037  0.006090450
     6.218976178  1.831790082  0.013633609     0.160771468 -0.000000001  0.012180900
    -1.961894298  0.000000000 25.894362173    -0.000084648 -0.000000000  0.038612032

 POSITION                                       TOTAL-FORCE (eV/Angst)
 -----------------------------------------------------------------------------------
      2.45580     -0.00000     22.94867        -0.000399      0.000000      0.000436
      2.23655     -1.83179     16.57701         0.000115     -0.000000     -0.000749
      0.41989     -1.83179      1.45277         0.000236     -0.000000      0.000216
      0.02648     -1.83179     12.09325        -0.000305      0.000000      0.000823
      4.80877     -0.00000      6.20708         0.000590     -0.000000      0.000066
      1.56020     -0.00000      4.08627         0.000022     -0.000000     -0.000031
      1.80408     -1.83179      7.84223        -0.000519      0.000000      0.000799
      2.17092     -0.00000     10.90686        -0.002666      0.000000      0.000178
      0.15393     -0.00000     17.89276         0.001306     -0.000000     -0.000161
      4.61585     -1.83179      2.79664         0.000067     -0.000000      0.000493
      4.54641     -1.83179     21.65433        -0.001042      0.000000     -0.000867
      5.13882     -1.83179      9.80815        -0.000658      0.000000      0.001345
      4.55994     -0.00000     15.68466        -0.000944      0.000000      0.000455
      2.72958     -0.00000      0.71348        -0.001774      0.000000     -0.000346
      0.15690     -1.83179     23.90243         0.001565     -0.000000     -0.002094
      1.14472     -0.00000     14.34152         0.000709     -0.000000     -0.000202
      3.54642     -1.83179     25.16964         0.002328     -0.000000     -0.000030
      3.96334     -1.83179     12.98520         0.000274     -0.000000      0.000128
      3.46002     -0.00000     18.84808         0.000745     -0.000000     -0.000679
      1.23068     -1.83179     20.70024         0.000350     -0.000000      0.000218
 -----------------------------------------------------------------------------------
    total drift:                                0.001726      0.000072     -0.000208
```

Together, the points are:

| pressure (GPa) | volume (Å³/atom) | energy (meV/atom) | a, b, c (Å) | space group | Al–Sr (Å) | Al–Y (Å) | Sr–Sr (Å) | Sr–Y (Å) | Y–Y (Å) |
| --- | --- | --- | --- | --- | --- | --- | --- | --- | --- |
| -0.500 | 32.196 | 0.67 | 12.7765, 3.7538, 26.9301 | Cm | 3.5301 | 3.1513 | 3.8880 | 3.8958 | 3.6136 |
| 0.000 | 31.747 | 0.00 | 12.7243, 3.7383, 26.7737 | Cm | 3.5091 | 3.1413 | 3.8636 | 3.8727 | 3.5993 |
| 0.493 | 31.331 | 0.66 | 12.6760, 3.7243, 26.6233 | Cm | 3.4880 | 3.1316 | 3.8414 | 3.8506 | 3.5859 |
| 0.986 | 30.933 | 2.51 | 12.6250, 3.7105, 26.4894 | Cm | 3.4700 | 3.1223 | 3.8204 | 3.8299 | 3.5727 |
| 1.997 | 30.179 | 9.53 | 12.5283, 3.6857, 26.2166 | Cm | 3.4365 | 3.1040 | 3.7827 | 3.7876 | 3.5474 |
| 2.996 | 29.503 | 20.08 | 12.4380, 3.6636, 25.9686 | Cm | 3.4046 | 3.0872 | 3.7491 | 3.7491 | 3.5242 |

By 3.00 GPa the crystal's lengths have changed by -2.41% on average, and its mean bond lengths by -2.98% for Al–Sr, -1.72% for Al–Y, -2.96% for Sr–Sr, -3.19% for Sr–Y and -2.09% for Y–Y. The columns of bonds follow the same pairs of atoms at every pressure, those that at rest are within 1.2 times an atom's nearest distance and under 1 Å longer than the sum of the covalent radii.

The Birch–Murnaghan equation of third order is P = (3K/2)(x⁷ − x⁵)[1 + (3/4)(K′ − 4)(x² − 1)], with x = (V₀/V)^(1/3). With V₀ held at 31.747 Å³/atom, a fit to 6 points gives K = 36.44 ± 0.04 GPa and K′ = 3.17 ± 0.03, where the error bars are the standard errors of the fit. It returns the pressures -0.501 0.000 0.491 0.986 1.998 2.995 GPa, and misses none by more than 0.002. The same equation fitted to the energies, with V₀ free, gives V₀ = 31.758 Å³/atom, K = 36.1 GPa and K′ = 3.39. A single crystal under pressure has the same stress everywhere, so K should equal Reuss's bound from the elastic tensor, which is 36.0 GPa.

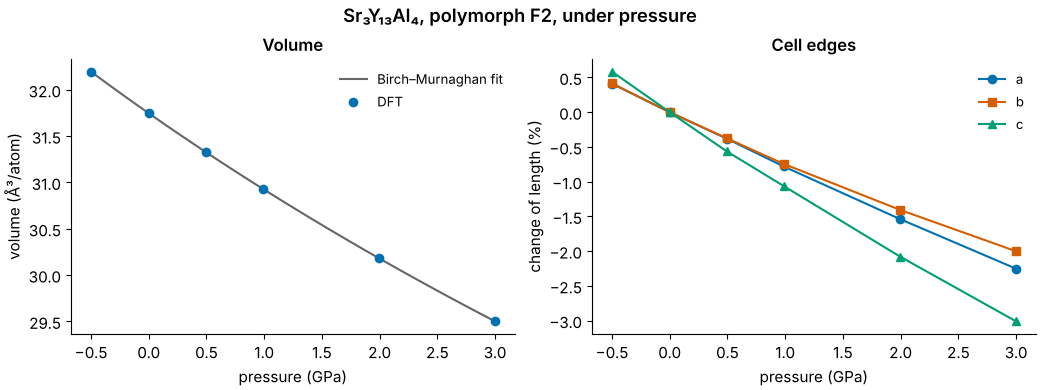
The volume of polymorph F2 against pressure (left), and the change in its cell's edges (right). That is the conventional Cm cell of these runs, whose a, b and c at rest are 12.72, 3.74 and 26.77 Å. At 3.00 GPa the volume is 7.1% smaller than at rest.

### As a strained film

The (0 0 1) planes are the lattice's most widely spaced, with the normal (0.00, 0.00, 1.00), and are the one orientation tried for a film. That plane is stretched or squeezed equally in all directions, as a substrate would hold it, with a positive misfit for a stretch, while the atoms, the thickness and the tilt of the cell's third axis relax. The cell is bulk crystal, with no surface or interface.

At a misfit of -3.0% the points were:

```
point 1
DAV:  83    -0.348540814787E+03   -0.58826E-07   -0.24586E-06 15825   0.380E-03
   1 F= -.34854081E+03 E0= -.34854081E+03  d E =0.000000E+00
  in kB      22.20820    22.75171    -1.84705    -0.00000    -0.00000     0.02089
  largest force 68.2 meV/Å
point 2
DAV:  16    -0.348543703662E+03   -0.85254E-06   -0.15088E-06 14745   0.341E-03
   1 F= -.34854370E+03 E0= -.34854370E+03  d E =0.000000E+00
  in kB      23.60484    23.85680     0.24068    -0.00000    -0.00000     0.01830
  largest force 24.0 meV/Å
point 3
DAV:  13    -0.348543913985E+03    0.29949E-06   -0.24556E-06 12870   0.364E-03
   1 F= -.34854391E+03 E0= -.34854391E+03  d E =0.000000E+00
  in kB      23.38320    23.67885     0.11805    -0.00000    -0.00000     0.11967
  largest force 4.4 meV/Å
```

The last point's cell, positions and forces are:

```
  volume of cell :      612.08
      direct lattice vectors                 reciprocal lattice vectors
     0.000000015 -3.626166700  0.000000001     0.081060764 -0.275773311  0.006446582
     6.171339363  1.813083375 -0.039319360     0.162121525  0.000000001  0.012893163
    -2.176312242 -0.000000000 27.365437933     0.000232940  0.000000000  0.036560970

 POSITION                                       TOTAL-FORCE (eV/Angst)
 -----------------------------------------------------------------------------------
      2.28858      0.00000     24.23181         0.000080      0.000000     -0.000598
      2.01804     -1.81308     17.46337        -0.000092     -0.000000      0.000211
      0.38248     -1.81308      1.50008        -0.000405     -0.000000     -0.001381
     -0.07515     -1.81308     12.81059         0.000481      0.000000     -0.000040
      4.72185      0.00000      6.46530         0.000097      0.000000     -0.000432
      1.52156      0.00000      4.23926        -0.000765     -0.000000      0.000289
      1.71810     -1.81308      8.36312         0.000164      0.000000     -0.000121
      2.05360      0.00000     11.58701        -0.000080     -0.000000     -0.001095
      0.01544      0.00000     18.94298         0.000173      0.000000     -0.000958
      4.54839     -1.81308      2.82362        -0.000712     -0.000000      0.001431
      4.30655     -1.81308     22.77990        -0.000577     -0.000000      0.002004
      5.00138     -1.81308     10.41024         0.000253      0.000000     -0.000361
      4.38621      0.00000     16.56987         0.001333      0.000000      0.000154
      2.68060      0.00000      0.64792        -0.000237     -0.000000     -0.000649
     -0.04818     -1.81308     25.17948        -0.002848     -0.000000      0.000601
      1.00083      0.00000     15.14108        -0.001247     -0.000000      0.001230
      3.31123     -1.81308     26.53806         0.003939      0.000000     -0.001861
      3.83333     -1.81308     13.73578         0.000213      0.000000      0.001793
      3.26453      0.00000     19.82792         0.001683      0.000000      0.001794
      1.05033     -1.81308     21.88757        -0.001454     -0.000000     -0.002012
 -----------------------------------------------------------------------------------
    total drift:                                0.000220     -0.000071     -0.000150
```

At a misfit of -1.5% the points were:

```
point 1
DAV:  81    -0.348754655168E+03    0.70065E-06   -0.37302E-06 16980   0.488E-03
   1 F= -.34875466E+03 E0= -.34875466E+03  d E =0.000000E+00
  in kB      11.46162    11.44741    -0.93827    -0.00000     0.00000     0.06282
  largest force 36.8 meV/Å
point 2
DAV:  17    -0.348755297599E+03    0.99966E-06   -0.22972E-06 13050   0.422E-03
   1 F= -.34875530E+03 E0= -.34875530E+03  d E =0.000000E+00
  in kB      12.05453    11.90808     0.22110    -0.00000     0.00000     0.10740
  largest force 8.6 meV/Å
```

The last point's cell, positions and forces are:

```
  volume of cell :      622.98
      direct lattice vectors                 reciprocal lattice vectors
    -0.000000015 -3.682241500 -0.000000001     0.079808590 -0.271573714  0.006296309
     6.266742827  1.841120725 -0.022221755     0.159617182 -0.000000001  0.012592617
    -2.130467128  0.000000000 27.004644658     0.000131347 -0.000000000  0.037041029

 POSITION                                       TOTAL-FORCE (eV/Angst)
 -----------------------------------------------------------------------------------
      2.32319     -0.00000     23.89769         0.003817     -0.000000      0.003184
      2.16222     -1.84112     17.26884        -0.001107      0.000000     -0.004088
      0.39924     -1.84112      1.44292        -0.001667      0.000000      0.002409
     -0.03943     -1.84112     12.66657         0.001737     -0.000000      0.001545
      4.82073     -0.00000      6.39879         0.001624     -0.000000      0.000570
      1.56574     -0.00000      4.17512        -0.002418      0.000000      0.000141
      1.77528     -1.84112      8.25779        -0.002261      0.000000      0.002189
      2.11468     -0.00000     11.46286         0.001745     -0.000000     -0.007216
      0.08494     -0.00000     18.64332        -0.001595      0.000000      0.000800
      4.64455     -1.84112      2.77840         0.002784     -0.000000      0.000752
      4.41384     -1.84112     22.54988         0.000500     -0.000000     -0.005334
      5.11373     -1.84112     10.29713        -0.000074     -0.000000      0.001542
      4.50721     -0.00000     16.35752        -0.000284      0.000000     -0.000038
      2.71834     -0.00000      0.64952         0.001842     -0.000000     -0.002933
      0.01073     -1.84112     24.86952        -0.003359      0.000000      0.000445
      1.07793     -0.00000     14.97771         0.006583     -0.000000     -0.000183
      3.41139     -1.84112     26.17373        -0.004399      0.000000      0.007402
      3.94217     -1.84112     13.57191        -0.002503      0.000000      0.002285
      3.39238     -0.00000     19.61336        -0.001108      0.000000      0.002963
      1.10050     -1.84112     21.57476         0.000143      0.000000     -0.006433
 -----------------------------------------------------------------------------------
    total drift:                               -0.000044      0.000004      0.000252
```

At a misfit of +1.5% the points were:

```
point 1
DAV:  81    -0.348757989846E+03   -0.24545E-07   -0.13399E-06 13605   0.461E-03
   1 F= -.34875799E+03 E0= -.34875799E+03  d E =0.000000E+00
  in kB     -11.43078   -11.33534     0.59768    -0.00000     0.00000     0.19437
  largest force 32.0 meV/Å
point 2
DAV:  14    -0.348759100467E+03    0.18609E-06   -0.21415E-07 12870   0.145E-03
   1 F= -.34875910E+03 E0= -.34875910E+03  d E =0.000000E+00
  in kB     -11.65783   -11.22841    -0.07945    -0.00000     0.00000     0.17096
  largest force 7.6 meV/Å
```

The last point's cell, positions and forces are:

```
  volume of cell :      647.19
      direct lattice vectors                 reciprocal lattice vectors
     0.000000015 -3.794390900  0.000000001     0.077400841 -0.263546910  0.005768597
     6.457563791  1.897195475  0.031054318     0.154801679  0.000000001  0.011537194
    -1.967838783  0.000000000 26.403711229    -0.000182068  0.000000000  0.037859894

 POSITION                                       TOTAL-FORCE (eV/Angst)
 -----------------------------------------------------------------------------------
      2.58626      0.00000     23.35513        -0.001243     -0.000000     -0.004374
      2.37813     -1.89720     16.96438         0.002624      0.000000      0.004121
      0.46224     -1.89720      1.37249        -0.000231     -0.000000      0.000014
      0.04486     -1.89720     12.41439        -0.001039     -0.000000     -0.003478
      5.02088      0.00000      6.30342        -0.001922     -0.000000      0.000167
      1.65501      0.00000      4.08879         0.001943      0.000000      0.001646
      1.89045     -1.89720      8.10644         0.002164      0.000000     -0.001450
      2.27463      0.00000     11.27668        -0.002123     -0.000000      0.007309
      0.20906      0.00000     18.22832         0.001456      0.000000     -0.006253
      4.83573     -1.89720      2.70939         0.001825      0.000000     -0.002314
      4.76189     -1.89720     22.10913        -0.000364     -0.000000      0.004641
      5.36033     -1.89720     10.12878        -0.000134     -0.000000     -0.000886
      4.74069      0.00000     16.04287        -0.000982     -0.000000     -0.002888
      2.81270      0.00000      0.64189         0.001009      0.000000     -0.000476
      0.25026     -1.89720     24.33189         0.002610      0.000000      0.004744
      1.22381      0.00000     14.70176         0.000917      0.000000     -0.000033
      3.74140     -1.89720     25.60458        -0.006294     -0.000000      0.000227
      4.17568     -1.89720     13.33502         0.000412      0.000000      0.001238
      3.62423      0.00000     19.24688        -0.004739     -0.000000     -0.005339
      1.34059     -1.89720     21.08898         0.004112      0.000000      0.003384
 -----------------------------------------------------------------------------------
    total drift:                               -0.000578     -0.000004     -0.000061
```

At a misfit of +3.0% the points were:

```
point 1
DAV:  64    -0.348557804678E+03    0.56803E-06   -0.59248E-06 20790   0.640E-03
   1 F= -.34855780E+03 E0= -.34855780E+03  d E =0.000000E+00
  in kB     -21.74462   -21.81913     0.85511    -0.00000    -0.00000     0.07188
  largest force 60.1 meV/Å
point 2
DAV:  13    -0.348561579789E+03   -0.16877E-06   -0.60297E-06 18195   0.487E-03
   1 F= -.34856158E+03 E0= -.34856158E+03  d E =0.000000E+00
  in kB     -22.12805   -21.67906    -0.18500     0.00000    -0.00000     0.14288
  largest force 12.5 meV/Å
point 3
DAV:  14    -0.348561698020E+03   -0.30089E-06   -0.14396E-06 13005   0.357E-03
   1 F= -.34856170E+03 E0= -.34856170E+03  d E =0.000000E+00
  in kB     -22.00445   -21.51852     0.08412     0.00000    -0.00000     0.05758
  largest force 4.5 meV/Å
```

The last point's cell, positions and forces are:

```
  volume of cell :      658.78
      direct lattice vectors                 reciprocal lattice vectors
    -0.000000015 -3.850465700 -0.000000001     0.076245968 -0.259708845  0.005411995
     6.552941261  1.925232825  0.067377071     0.152491938 -0.000000001  0.010823989
    -1.851890581  0.000000000 26.090046169    -0.000393808 -0.000000000  0.038300841

 POSITION                                       TOTAL-FORCE (eV/Angst)
 -----------------------------------------------------------------------------------
      2.79153     -0.00000     23.07358         0.001045     -0.000000      0.000550
      2.46650     -1.92523     16.81431        -0.000490      0.000000     -0.001003
      0.52060     -1.92523      1.33271        -0.000193      0.000000     -0.000131
      0.07635     -1.92523     12.28578        -0.000028      0.000000     -0.000590
      5.13280     -0.00000      6.25758        -0.000631      0.000000      0.000201
      1.72088     -0.00000      4.05172        -0.001283      0.000000     -0.000932
      1.95601     -1.92523      8.02772        -0.000491      0.000000      0.001027
      2.34469     -0.00000     11.18104         0.003394     -0.000000      0.001096
      0.26916     -0.00000     18.05050        -0.003095      0.000000     -0.001651
      4.95733     -1.92523      2.68544        -0.002149      0.000000     -0.001265
      4.99418     -1.92523     21.85319         0.001849     -0.000000      0.000816
      5.48174     -1.92523     10.04412         0.001817     -0.000000      0.001554
      4.85400     -0.00000     15.88729         0.001078     -0.000000      0.003028
      2.89204     -0.00000      0.64519        -0.002941      0.000000     -0.003361
      0.42706     -1.92523     24.05369        -0.001127      0.000000     -0.000762
      1.28152     -0.00000     14.56251         0.000161     -0.000000      0.001967
      3.96916     -1.92523     25.30975         0.000681     -0.000000     -0.001216
      4.28035     -1.92523     13.21683         0.002739     -0.000000      0.000656
      3.73276     -0.00000     19.04886         0.000505     -0.000000      0.001741
      1.52091     -1.92523     20.85594        -0.000840      0.000000     -0.001725
 -----------------------------------------------------------------------------------
    total drift:                                0.000224      0.000005     -0.000593
```

The stress that the unstrained cell keeps does work on any strain, which would favour one sign. So the strain energy is the energy less V₀ σ₀:ε, where ε is the whole strain of the relaxed cell. Together, the points are:

| misfit (%) | energy (meV/atom) | strain energy (meV/atom) | from the elastic tensor (meV/atom) | mean tension in the plane (GPa) | strain along the normal (%) | space group |
| --- | --- | --- | --- | --- | --- | --- |
| -3.0 | 14.12 | 14.02 | 13.83 | -2.357 | 2.46 | Cm |
| -1.5 | 3.55 | 3.49 | 3.46 | -1.202 | 1.13 | Cm |
| 0.0 | 0.00 | 0.00 | 0.00 | 0.000 | 0.00 | Cm |
| 1.5 | 3.36 | 3.42 | 3.46 | 1.141 | -1.06 | Cm |
| 3.0 | 13.23 | 13.35 | 13.83 | 2.173 | -2.20 | Cm |

The elastic tensor gives this plane a biaxial modulus M of 77.5 GPa, an energy of M e² per volume, and a strain along the normal of -0.76 e. The strain energies depart from that as the response stops being linear.

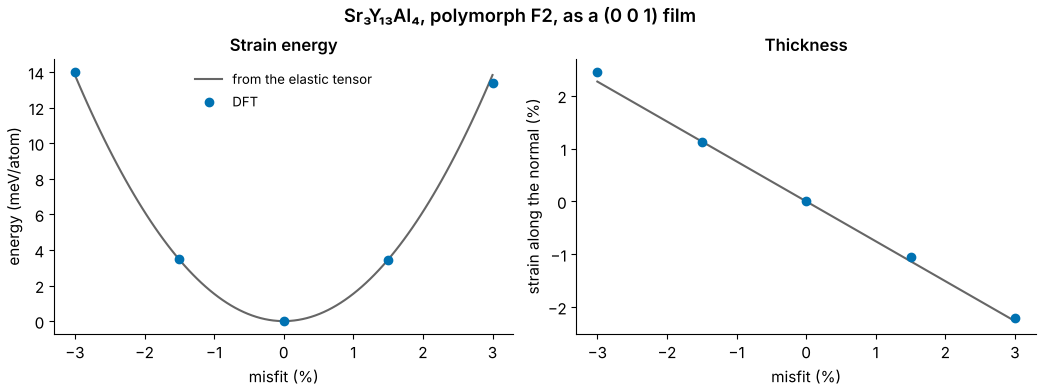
The strain energy of polymorph F2 when its (0 0 1) plane is stretched or squeezed equally in all directions (left), and its strain along the normal (right). The grey lines are what the elastic tensor predicts.

### How far to trust it

The error bars are those of the fits, and leave out the functional's error and the effect of temperature. These runs follow this polymorph alone, in its own cell and symmetry, so they would miss most transitions.

## Ideal strength of Sr3Y13Al4, polymorph F2

The ideal strength is the highest stress that a perfect crystal bears before it gives way. A real one fails at its flaws far sooner, but the ideal strength sets the limit, and shows which bonds go first and whether shear or tension is the easier way to fail.

The values are for this polymorph's structure F2-1.

The settings and the unstrained structure are those of the elastic constants: VASP with plane waves up to 600 eV and r²SCAN+rVV10, in a cell of 20 atoms with a 11×7×2 k-mesh. In this calculation the cell at rest has no gap, so every cell's levels are filled by linear tetrahedra, whether or not its distortion opens one. There is no spin polarisation or spin–orbit coupling. A load is applied in steps, each to the last one's relaxed cell. One strain is imposed, and the other five and the atoms relax until those stresses match the unstrained cell's, to forces under 10 meV/Å, or 20 after eight points. A relaxation starts from a guess in the open learned potential PET-OMat, where that stays near the start. That guess could break a bond too soon, so where the stress falls by over 3% straight after its highest, the step is done again without it. A load ends once its stress has fallen by about 2% from its highest, or after twelve steps, or at a step that doesn't settle. So only the first peak is found, which may be a slip or a change of structure rather than a fracture. The first pull is across the most widely spaced planes. The shear slides the most widely spaced planes along their shortest repeat, in one sense only. The cell keeps whatever symmetry the load leaves it, so a weaker way of failing that breaks that symmetry, or needs a larger cell, would be missed. The numbers of k-points and of points in the Fourier grids stay as they were, so along a stretch the k-mesh gets finer and the grids coarser.

For each point the listings have VASP's last cycle, its energy in eV and its stress, and then the largest force. The stress is in kbar, in the order xx, yy, zz, xy, yz, zx, and is positive in compression. In the tables it is multiplied by −0.1 and resolved on the load. It is the true stress, and the strain is the engineering one. Normal stresses first have the finite basis's offset taken off, which is 0.018 GPa, with tension positive, times the unstrained volume over the cell's own. The unstrained cell keeps a stress of -0.022 -0.007 -0.022 0.000 -0.012 0.000 GPa, with tension positive and in the order xx, yy, zz, yz, xz, xy. Indices are the conventional cell's, and Cartesian directions refer to the frame that has x along a and y along b. The unstrained cell's last point was:

```
DAV:  14    -0.348826268419E+03    0.80399E-09   -0.48305E-09 12375   0.143E-04
   1 F= -.34882627E+03 E0= -.34882627E+03  d E =0.000000E+00
  in kB       0.04271    -0.10980     0.03765    -0.00000     0.00000     0.11739
```

### The pull across (0 0 1)

In Cartesian axes the pull is along (0.00, 0.00, 1.00). Each step adds a strain of 3% to the last cell. Step 5, where the stress falls, started without a guess.

Step 1:

```
point 1
DAV:  83    -0.348745935249E+03    0.52994E-07   -0.14040E-06 12870   0.312E-03
   1 F= -.34874594E+03 E0= -.34874594E+03  d E =0.000000E+00
  in kB      -0.03242     0.71611   -13.26586    -0.00000    -0.00000     0.36760
  largest force 41.8 meV/Å
point 2
DAV:  16    -0.348746992466E+03   -0.51102E-06   -0.95407E-07 12885   0.309E-03
   1 F= -.34874699E+03 E0= -.34874699E+03  d E =0.000000E+00
  in kB       0.10817    -0.31530   -13.24995     0.00000    -0.00000     0.09448
  largest force 8.8 meV/Å
```

The last point's cell, positions and forces are:

```
  volume of cell :      645.52
      direct lattice vectors                 reciprocal lattice vectors
     0.000000015 -3.715829772  0.000000001     0.079165255 -0.269118894  0.006230626
     6.317948475  1.857914911 -0.026000081     0.158330508  0.000000001  0.012461252
    -2.164793545  0.000000000 27.505491441     0.000149665  0.000000000  0.036368156

 POSITION                                       TOTAL-FORCE (eV/Angst)
 -----------------------------------------------------------------------------------
      2.31526      0.00000     24.31621         0.002609      0.000000     -0.000529
      2.17670     -1.85791     17.60412        -0.000049     -0.000000      0.000344
      0.39253     -1.85791      1.40678        -0.000189     -0.000000      0.001669
     -0.04131     -1.85791     12.95431         0.001916      0.000000     -0.000913
      4.85928      0.00000      6.47631        -0.001718     -0.000000      0.000688
      1.58093      0.00000      4.18726        -0.004043     -0.000000      0.001061
      1.78551     -1.85791      8.48121        -0.000346     -0.000000      0.001983
      2.12978      0.00000     11.75169         0.003811      0.000000     -0.001012
      0.08427      0.00000     18.98136        -0.000121     -0.000000     -0.000044
      4.68468     -1.85791      2.74453         0.001556      0.000000     -0.003057
      4.42002     -1.85791     22.96459        -0.000981     -0.000000     -0.002577
      5.15445     -1.85791     10.56465         0.001389      0.000000     -0.002155
      4.53241      0.00000     16.68429         0.000743      0.000000      0.000798
      2.72436      0.00000      0.60533         0.000809      0.000000     -0.003539
     -0.00730     -1.85791     25.29681        -0.004259     -0.000000      0.001749
      1.08432      0.00000     15.29146         0.008595      0.000000     -0.002021
      3.41054     -1.85791     26.61592        -0.002560     -0.000000      0.006419
      3.98294     -1.85791     13.87045        -0.005296     -0.000000      0.002241
      3.41067      0.00000     19.97507        -0.003591     -0.000000      0.003603
      1.09001     -1.85791     21.96565         0.001723      0.000000     -0.004706
 -----------------------------------------------------------------------------------
    total drift:                               -0.000111      0.000011      0.000983
```

Step 2:

```
point 1
DAV:  99    -0.348520195373E+03   -0.29002E-07   -0.23788E-06 13035   0.387E-03
   1 F= -.34852020E+03 E0= -.34852020E+03  d E =0.000000E+00
  in kB      -0.23399     0.68770   -24.06215     0.00000    -0.00000     0.41119
  largest force 29.9 meV/Å
point 2
DAV:  17    -0.348521775834E+03    0.13807E-06   -0.84397E-06 22110   0.708E-03
   1 F= -.34852178E+03 E0= -.34852178E+03  d E =0.000000E+00
  in kB       0.10735    -0.35017   -23.75254     0.00000    -0.00000     0.06309
  largest force 7.0 meV/Å
point 3
DAV:  12    -0.348521896718E+03    0.30075E-06   -0.17084E-06 13440   0.363E-03
   1 F= -.34852190E+03 E0= -.34852190E+03  d E =0.000000E+00
  in kB       0.05892    -0.08039   -23.68172     0.00000    -0.00000     0.11829
  largest force 2.9 meV/Å
point 4
DAV:  16    -0.348521893740E+03    0.72972E-06   -0.18035E-06 12930   0.310E-03
   1 F= -.34852189E+03 E0= -.34852189E+03  d E =0.000000E+00
  in kB      -0.06725     0.16484   -23.55238     0.00000    -0.00000     0.19439
  largest force 12.7 meV/Å
point 5
DAV:  13    -0.348521975615E+03   -0.18889E-06   -0.28780E-06 12915   0.344E-03
   1 F= -.34852198E+03 E0= -.34852198E+03  d E =0.000000E+00
  in kB       0.00755    -0.02230   -23.65531     0.00000    -0.00000     0.15071
  largest force 4.6 meV/Å
```

The last point's cell, positions and forces are:

```
  volume of cell :      655.94
      direct lattice vectors                 reciprocal lattice vectors
     0.000000000 -3.700459118 -0.000000000     0.079944344 -0.270236738  0.006460834
     6.259147914  1.850229559 -0.059353232     0.159888687  0.000000000  0.012921668
    -2.290478780  0.000000000 28.341669563     0.000334839  0.000000000  0.035310797

 POSITION                                       TOTAL-FORCE (eV/Angst)
 -----------------------------------------------------------------------------------
      2.14325      0.00000     25.01498        -0.000360      0.000000      0.001776
      2.09118     -1.85023     18.13198         0.000791     -0.000000     -0.002748
      0.32376     -1.85023      1.39146        -0.000702      0.000000      0.000195
     -0.06209     -1.85023     13.40425        -0.000320      0.000000      0.000786
      4.76108      0.00000      6.57437         0.001742      0.000000      0.001046
      1.51162      0.00000      4.21401        -0.000261     -0.000000     -0.001769
      1.72460     -1.85023      8.82934        -0.000887     -0.000000     -0.001322
      2.09398      0.00000     12.17233        -0.002413     -0.000000     -0.000981
      0.03384      0.00000     19.55621        -0.000620      0.000000      0.001302
      4.57972     -1.85023      2.71563         0.000146      0.000000      0.000280
      4.21521     -1.85023     23.61872         0.000410      0.000000      0.001279
      5.07661     -1.85023     10.96127         0.001042      0.000000     -0.000005
      4.45003      0.00000     17.20853        -0.001165      0.000000      0.001422
      2.64698     -0.00000      0.53118        -0.002873     -0.000000     -0.002311
     -0.18244     -1.85023     25.99926         0.000447     -0.000000     -0.002194
      1.03699      0.00000     15.77601         0.001905      0.000000      0.000926
      3.19894     -1.85023     27.36019        -0.000678     -0.000000     -0.001245
      3.91845     -1.85023     14.33385         0.004010      0.000000      0.002262
      3.31887      0.00000     20.55466         0.002159      0.000000      0.000580
      0.92565     -1.85023     22.61381        -0.002372      0.000000      0.000722
 -----------------------------------------------------------------------------------
    total drift:                                0.000272      0.000009      0.000840
```

Step 3:

```
point 1
DAV:  30    -0.348193132425E+03   -0.42737E-05   -0.15425E-05 17070   0.114E-02
   1 F= -.34819313E+03 E0= -.34819313E+03  d E =0.000000E+00
  in kB      -0.09317     0.86770   -29.32634    -0.00000    -0.00000     0.21500
  largest force 40.9 meV/Å
point 2
DAV:  17    -0.348195470430E+03   -0.76987E-07   -0.40346E-07 12870   0.160E-03
   1 F= -.34819547E+03 E0= -.34819547E+03  d E =0.000000E+00
  in kB      -0.18184    -0.63417   -29.08399     0.00000    -0.00000     0.03172
  largest force 10.3 meV/Å
point 3
DAV:  15    -0.348196238825E+03    0.17750E-06   -0.82123E-06 17850   0.555E-03
   1 F= -.34819624E+03 E0= -.34819624E+03  d E =0.000000E+00
  in kB      -0.03635    -0.25302   -29.00753     0.00000    -0.00000     0.09413
  largest force 7.6 meV/Å
point 4
DAV:  23    -0.348194424008E+03   -0.17844E-07   -0.27846E-06 13050   0.400E-03
   1 F= -.34819442E+03 E0= -.34819442E+03  d E =0.000000E+00
  in kB       0.80270     1.47647   -28.08196    -0.00000    -0.00000     0.49581
  largest force 79.5 meV/Å
point 5
DAV:  20    -0.348197495741E+03   -0.30958E-06   -0.12504E-06 12960   0.345E-03
   1 F= -.34819750E+03 E0= -.34819750E+03  d E =0.000000E+00
  in kB       0.14764     0.19282   -28.60641    -0.00000    -0.00000     0.17395
  largest force 12.0 meV/Å
point 6
DAV:  18    -0.348198441940E+03   -0.64223E-06   -0.31460E-06 19545   0.475E-03
   1 F= -.34819844E+03 E0= -.34819844E+03  d E =0.000000E+00
  in kB       0.25324     0.40596   -28.30240    -0.00000    -0.00000     0.24617
  largest force 11.9 meV/Å
point 7
DAV:  12    -0.348198676684E+03    0.59747E-07   -0.13217E-06 13200   0.274E-03
   1 F= -.34819868E+03 E0= -.34819868E+03  d E =0.000000E+00
  in kB       0.13082     0.16798   -28.42435    -0.00000    -0.00000     0.23796
  largest force 8.2 meV/Å
point 8
DAV:  16    -0.348195369740E+03    0.76348E-06   -0.78818E-06 22275   0.628E-03
   1 F= -.34819537E+03 E0= -.34819537E+03  d E =0.000000E+00
  in kB      -0.19353    -0.96213   -28.64750     0.00000    -0.00000     0.08105
  largest force 37.3 meV/Å
point 9
DAV:  20    -0.348198822310E+03   -0.21430E-06   -0.40653E-07 12870   0.191E-03
   1 F= -.34819882E+03 E0= -.34819882E+03  d E =0.000000E+00
  in kB       0.04675    -0.18483   -28.31969     0.00000    -0.00000     0.20737
  largest force 5.5 meV/Å
```

The last point's cell, positions and forces are:

```
  volume of cell :      666.96
      direct lattice vectors                 reciprocal lattice vectors
     0.000000015 -3.701600657  0.000000001     0.081065770 -0.270153399  0.007020323
     6.178105974  1.850800353 -0.118642627     0.162131537  0.000000001  0.014040646
    -2.529876738 -0.000000001 29.213242784     0.000658459  0.000000000  0.034288074

 POSITION                                       TOTAL-FORCE (eV/Angst)
 -----------------------------------------------------------------------------------
      1.73408      0.00000     25.71238         0.001096      0.000000      0.001715
      2.04961     -1.85080     18.69162         0.000193      0.000000     -0.001172
      0.19227     -1.85080      1.32049         0.001388      0.000000     -0.001931
     -0.08565     -1.85080     13.93893        -0.000513     -0.000000     -0.002588
      4.60847      0.00000      6.57223         0.003043      0.000000      0.002791
      1.39021      0.00000      4.14305        -0.000983     -0.000000     -0.001663
      1.62609     -1.85080      9.22627        -0.000482     -0.000000      0.002095
      2.03804      0.00000     12.64685        -0.000680     -0.000000     -0.000971
      0.00819      0.00000     20.12400        -0.000025     -0.000000     -0.005508
      4.40217     -1.85080      2.61105        -0.001957     -0.000000      0.003243
      3.79073     -1.85080     24.30497        -0.001146     -0.000000      0.001189
      4.95578     -1.85080     11.44202         0.001620      0.000000      0.004899
      4.37543      0.00000     17.75866        -0.000434     -0.000000      0.000118
      2.49367      0.00000      0.38503         0.000179     -0.000000     -0.003462
     -0.56752     -1.85080     26.69578        -0.000401     -0.000000     -0.001077
      0.99795      0.00000     16.32415         0.000142      0.000000      0.002223
      2.77893     -1.85080     28.07518         0.000654      0.000000     -0.001355
      3.83407     -1.85080     14.85779        -0.001179     -0.000000      0.004244
      3.24502      0.00000     21.15782         0.001147      0.000000      0.000840
      0.55110     -1.85080     23.26625        -0.001659     -0.000000     -0.003629
 -----------------------------------------------------------------------------------
    total drift:                               -0.000222      0.000000     -0.004617
```

Step 4:

```
point 1
DAV:  29    -0.347843826487E+03    0.48613E-05   -0.44739E-05 21750   0.168E-02
   1 F= -.34784383E+03 E0= -.34784383E+03  d E =0.000000E+00
  in kB      -0.03298     0.04209   -28.81628    -0.00000    -0.00000    -0.20482
  largest force 32.1 meV/Å
point 2
DAV:  16    -0.347845585798E+03    0.29480E-06   -0.54104E-06 12960   0.322E-03
   1 F= -.34784559E+03 E0= -.34784559E+03  d E =0.000000E+00
  in kB      -0.29444    -0.47860   -28.34321     0.00000    -0.00000     0.16672
  largest force 11.1 meV/Å
point 3
DAV:  13    -0.347845840847E+03    0.13400E-06   -0.76609E-06 15330   0.446E-03
   1 F= -.34784584E+03 E0= -.34784584E+03  d E =0.000000E+00
  in kB      -0.00345    -0.13002   -28.38459     0.00000    -0.00000     0.18924
  largest force 3.6 meV/Å
```

The last point's cell, positions and forces are:

```
  volume of cell :      681.41
      direct lattice vectors                 reciprocal lattice vectors
     0.000000015 -3.704263164  0.000000001     0.081811723 -0.269959221  0.007122146
     6.124237471  1.852131607 -0.145238997     0.163623444  0.000000001  0.014244292
    -2.620282070 -0.000000000 30.099044367     0.000789543  0.000000000  0.033292380

 POSITION                                       TOTAL-FORCE (eV/Angst)
 -----------------------------------------------------------------------------------
      1.59976      0.00000     26.39559        -0.001580     -0.000000      0.001453
      1.98885     -1.85213     19.34214         0.001207      0.000000     -0.001435
      0.17025     -1.85213      1.15975         0.001112      0.000000     -0.000132
     -0.11241     -1.85213     14.60116        -0.001401     -0.000000     -0.002107
      4.56338      0.00000      6.45874         0.000027      0.000000      0.000033
      1.37024      0.00000      3.95133         0.001267      0.000000     -0.000419
      1.57174     -1.85213      9.72249        -0.003332     -0.000000     -0.000191
      1.95909      0.00000     13.21917         0.003208      0.000000     -0.000731
     -0.03677      0.00000     20.78331         0.001779      0.000000      0.003165
      4.34483     -1.85213      2.44017        -0.000726     -0.000000     -0.002019
      3.62921     -1.85213     24.96257        -0.001465     -0.000000      0.000429
      4.86070     -1.85213     12.09472         0.001303      0.000000      0.002328
      4.29524      0.00000     18.39258        -0.000011     -0.000000     -0.000961
      2.46095      0.00000      0.18785        -0.001717     -0.000000      0.000910
     -0.69666     -1.85213     27.37515         0.000827      0.000000      0.002733
      0.94218      0.00000     16.97785        -0.001525     -0.000000      0.000117
      2.63338     -1.85213     28.76718        -0.000817     -0.000000     -0.001018
      3.73377     -1.85213     15.48556         0.002024      0.000000     -0.002121
      3.17293      0.00000     21.80594         0.001463      0.000000     -0.000616
      0.42341     -1.85213     23.94299        -0.001644     -0.000000      0.000583
 -----------------------------------------------------------------------------------
    total drift:                               -0.000645      0.000065      0.001405
```

Step 5:

```
point 1
DAV:  31    -0.347387123976E+03   -0.29104E-09   -0.29255E-05 19365   0.125E-02
   1 F= -.34738712E+03 E0= -.34738712E+03  d E =0.000000E+00
  in kB      -6.36960    -6.87842   -43.42869    -0.00000    -0.00000    -1.46002
  largest force 204.5 meV/Å
point 2
DAV:  22    -0.347458094123E+03   -0.87644E-06   -0.92365E-06 19635   0.668E-03
   1 F= -.34745809E+03 E0= -.34745809E+03  d E =0.000000E+00
  in kB       0.04291     0.24640   -34.26093     0.00000    -0.00000     0.08658
  largest force 46.0 meV/Å
point 3
DAV:  21    -0.347480843896E+03   -0.68912E-06   -0.90875E-06 21015   0.635E-03
   1 F= -.34748084E+03 E0= -.34748084E+03  d E =0.000000E+00
  in kB       0.93901     0.07645   -30.30441     0.00000    -0.00000     0.27123
  largest force 36.7 meV/Å
point 4
DAV:  19    -0.347488262496E+03   -0.79269E-06   -0.51434E-06 16320   0.569E-03
   1 F= -.34748826E+03 E0= -.34748826E+03  d E =0.000000E+00
  in kB       0.27095     0.16369   -27.76619     0.00000    -0.00000     0.16913
  largest force 13.7 meV/Å
point 5
DAV:  18    -0.347489744738E+03   -0.10529E-06   -0.70517E-07 12870   0.211E-03
   1 F= -.34748974E+03 E0= -.34748974E+03  d E =0.000000E+00
  in kB       0.01695    -0.20233   -26.72107     0.00000    -0.00000     0.12399
  largest force 8.4 meV/Å
point 6
DAV:  16    -0.347490188702E+03   -0.26750E-06   -0.19771E-06 13695   0.313E-03
   1 F= -.34749019E+03 E0= -.34749019E+03  d E =0.000000E+00
  in kB      -0.03827    -0.17355   -26.55126     0.00000    -0.00000     0.14936
  largest force 4.9 meV/Å
point 7
DAV:  15    -0.347490408826E+03   -0.22354E-06   -0.26486E-06 15510   0.397E-03
   1 F= -.34749041E+03 E0= -.34749041E+03  d E =0.000000E+00
  in kB       0.06069    -0.05675   -26.20014     0.00000    -0.00000     0.15965
  largest force 5.1 meV/Å
point 8
DAV:  19    -0.347490601270E+03    0.23616E-06   -0.23335E-06 12870   0.287E-03
   1 F= -.34749060E+03 E0= -.34749060E+03  d E =0.000000E+00
  in kB       0.35593     0.27602   -25.12408     0.00000    -0.00000     0.22813
  largest force 18.6 meV/Å
point 9
DAV:  13    -0.347490887401E+03    0.43347E-06   -0.41001E-06 13290   0.381E-03
   1 F= -.34749089E+03 E0= -.34749089E+03  d E =0.000000E+00
  in kB       0.22325     0.09261   -25.19741     0.00000    -0.00000     0.21093
  largest force 9.7 meV/Å
```

The last point's cell, positions and forces are:

```
  volume of cell :      702.17
      direct lattice vectors                 reciprocal lattice vectors
     0.000000000 -3.714684179 -0.000000000     0.082047611 -0.269201890  0.007425634
     6.111013090  1.857342089 -0.187731407     0.164095222 -0.000000000  0.014851267
    -2.807261288  0.000000000 31.018104567     0.000993156 -0.000000000  0.032329121

 POSITION                                       TOTAL-FORCE (eV/Angst)
 -----------------------------------------------------------------------------------
      1.42054      0.00000     27.06089        -0.006005      0.000000      0.003539
      1.85833     -1.85734     20.04046         0.008787     -0.000000     -0.001191
      0.22420     -1.85734      0.89555         0.004117      0.000000      0.002033
     -0.26598     -1.85734     15.34225        -0.000297      0.000000      0.000990
      4.70490      0.00000      6.13473         0.001191      0.000000      0.003183
      1.46518      0.00000      3.63917        -0.008459      0.000000      0.001697
      1.33308     -1.85734     10.43024         0.001169      0.000000      0.001304
      1.77014      0.00000     13.89912        -0.006700     -0.000000     -0.000730
     -0.16715      0.00000     21.47634        -0.003336      0.000000      0.001625
      4.41815     -1.85734      2.19016         0.003229      0.000000      0.003563
      3.45114     -1.85734     25.62877         0.003934     -0.000000     -0.002908
      4.66492     -1.85734     12.82438         0.002798     -0.000000     -0.003157
      4.14538     -0.00000     19.07069        -0.009212      0.000000      0.000689
      2.52332      0.00000     -0.05499         0.005087     -0.000000     -0.003171
     -0.85691     -1.85734     28.06160         0.007536     -0.000000     -0.006174
      0.78963      0.00000     17.70058         0.000031     -0.000000     -0.004434
      2.47906     -1.85734     29.40408         0.001163      0.000000      0.005447
      3.55240     -1.85734     16.18027        -0.004056     -0.000000     -0.001630
      3.04398      0.00000     22.48472        -0.004938      0.000000      0.002334
      0.24493     -1.85734     24.62987         0.003960     -0.000000     -0.003008
 -----------------------------------------------------------------------------------
    total drift:                                0.000119     -0.000060      0.000448
```

The table follows the longest of each kind of bond that the unstrained crystal has, which are the contacts within 1.2 times an atom's nearest distance and under 1 Å longer than the sum of the covalent radii. Together, the steps are:

| strain (%) | stress (GPa) | energy (meV/atom) | volume (Å³/atom) | space group | longest Al–Sr (Å) | longest Al–Y (Å) | longest Sr–Sr (Å) | longest Sr–Y (Å) | longest Y–Y (Å) |
| --- | --- | --- | --- | --- | --- | --- | --- | --- | --- |
| 0.00 | -0.022 | 0.00 | 31.747 | Cm | 3.509 | 3.222 | 4.046 | 4.066 | 3.753 |
| 3.00 | 1.307 | 3.96 | 32.276 | Cm | 3.549 | 3.255 | 4.113 | 4.172 | 3.823 |
| 6.09 | 2.348 | 15.21 | 32.797 | Cm | 3.578 | 3.286 | 4.211 | 4.283 | 3.911 |
| 9.29 | 2.815 | 31.37 | 33.348 | Cm | 3.582 | 3.307 | 4.400 | 4.377 | 3.927 |
| 12.57 | 2.822 | 49.02 | 34.071 | Cm | 3.559 | 3.302 | 4.799 | 4.430 | 3.944 |
| 15.97 | 2.504 | 66.77 | 35.108 | Cm | 3.538 | 3.291 | 5.768 | 4.369 | 3.986 |

In the relaxed steps the other five stresses stay within 0.021 GPa of the unstrained cell's. The first step's rise in stress over its strain is 44.3 GPa, where the elastic tensor, calculated separately, gives 46.5 for a very small one. The work of a step is the mean of stress times volume at its two ends, times its logarithmic strain, summed over the components. Up to step 4 that comes to 48.4 meV per atom, against a rise in energy of 49.0.

The highest stress is 2.82 GPa, at step 4, so the peak lies at a strain between 9.3 and 16.0%. If the curve bends downwards, no step rises by more than the one before it, so the peak is at most 2 × 2.815 − 2.348 = 3.28 GPa. The strength is then 2.82 to 3.28 GPa. At step 5 the bond that has stretched most in proportion, which need not be the longest, is Sr–Sr, from 4.05 Å at rest to 5.77.

### The pull along [0 1 0]

In Cartesian axes the pull is along (0.00, 1.00, 0.00). Each step adds a strain of 3% to the last cell. At step 4 the stress fell when the relaxation started from the guess, so that run is set aside, and from that step on the listings are of runs without one.

Step 1:

```
point 1
DAV:  60    -0.348744452480E+03   -0.16556E-06   -0.79163E-06 22935   0.789E-03
   1 F= -.34874445E+03 E0= -.34874445E+03  d E =0.000000E+00
  in kB       0.44134   -13.59902     0.27286    -0.00000    -0.00000    -0.11041
  largest force 48.0 meV/Å
point 2
DAV:  14    -0.348747430468E+03    0.76558E-06   -0.83550E-06 22920   0.786E-03
   1 F= -.34874743E+03 E0= -.34874743E+03  d E =0.000000E+00
  in kB      -0.12289   -13.36862    -0.20155    -0.00000    -0.00000     0.07222
  largest force 12.0 meV/Å
point 3
DAV:  14    -0.348747639796E+03   -0.53135E-06   -0.20920E-06 13005   0.397E-03
   1 F= -.34874764E+03 E0= -.34874764E+03  d E =0.000000E+00
  in kB       0.03407   -13.10809     0.02833    -0.00000    -0.00000     0.12699
  largest force 3.1 meV/Å
```

The last point's cell, positions and forces are:

```
  volume of cell :      641.44
      direct lattice vectors                 reciprocal lattice vectors
    -0.000000015 -3.850465700 -0.000000001     0.079501355 -0.259708845  0.006313538
     6.290354784  1.925232825 -0.014530333     0.159002713 -0.000000001  0.012627075
    -2.103508849  0.000000000 26.487813387     0.000087224 -0.000000000  0.037760138

 POSITION                                       TOTAL-FORCE (eV/Angst)
 -----------------------------------------------------------------------------------
      2.26425     -0.00000     23.37822        -0.000581      0.000000      0.001593
      2.29413     -1.92523     17.01288         0.000538     -0.000000     -0.000161
      0.33462     -1.92523      1.39448        -0.001497      0.000000     -0.000476
      0.05634     -1.92523     12.42710         0.000669     -0.000000     -0.000070
      4.81792     -0.00000      6.26852        -0.000279      0.000000      0.000363
      1.50766     -0.00000      4.09018        -0.000916      0.000000     -0.000347
      1.80906     -1.92523      8.15514         0.000985     -0.000000      0.000263
      2.25048     -0.00000     11.30211        -0.003079      0.000000      0.000408
      0.13937     -0.00000     18.21498         0.001601     -0.000000     -0.001485
      4.57235     -1.92523      2.66375        -0.000231      0.000000      0.002816
      4.42598     -1.92523     22.18862        -0.001454      0.000000     -0.001470
      5.21896     -1.92523     10.11925         0.000785     -0.000000      0.001046
      4.58771     -0.00000     16.05529         0.000408     -0.000000     -0.000426
      2.62695     -0.00000      0.59799        -0.001877      0.000000     -0.001081
     -0.01167     -1.92523     24.38199         0.000153     -0.000000     -0.000849
      1.18363     -0.00000     14.73095        -0.000874      0.000000      0.001417
      3.37422     -1.92523     25.64844         0.001590     -0.000000      0.000375
      4.07469     -1.92523     13.35916         0.002685     -0.000000     -0.000364
      3.48881     -0.00000     19.31535         0.000382     -0.000000     -0.000916
      1.07058     -1.92523     21.09238         0.000993     -0.000000     -0.000635
 -----------------------------------------------------------------------------------
    total drift:                                0.000515      0.000012      0.000345
```

Step 2:

```
point 1
DAV:  58    -0.348523994985E+03    0.31630E-06   -0.74066E-06 22830   0.742E-03
   1 F= -.34852399E+03 E0= -.34852399E+03  d E =0.000000E+00
  in kB       0.38130   -24.10940    -0.59806    -0.00000    -0.00000    -0.68230
  largest force 45.9 meV/Å
point 2
DAV:  14    -0.348526127754E+03    0.49247E-07   -0.33085E-06 12870   0.445E-03
   1 F= -.34852613E+03 E0= -.34852613E+03  d E =0.000000E+00
  in kB      -0.04572   -23.78395    -0.10556    -0.00000    -0.00000     0.20926
  largest force 10.1 meV/Å
point 3
DAV:  12    -0.348526183993E+03   -0.54649E-06   -0.88924E-07 12870   0.239E-03
   1 F= -.34852618E+03 E0= -.34852618E+03  d E =0.000000E+00
  in kB       0.04873   -23.66893     0.04325    -0.00000    -0.00000     0.12435
  largest force 2.0 meV/Å
```

The last point's cell, positions and forces are:

```
  volume of cell :      646.25
      direct lattice vectors                 reciprocal lattice vectors
    -0.000000016 -3.965979700 -0.000000001     0.080452064 -0.252144508  0.006419304
     6.216279197  1.982989825 -0.017525014     0.160904130 -0.000000001  0.012838607
    -2.092020782  0.000000000 26.218948557     0.000107550 -0.000000000  0.038148936

 POSITION                                       TOTAL-FORCE (eV/Angst)
 -----------------------------------------------------------------------------------
      2.18412     -0.00000     23.10337         0.000362     -0.000000     -0.000104
      2.30472     -1.98299     16.87204         0.000392     -0.000000     -0.000395
      0.27148     -1.98299      1.37826        -0.000428      0.000000      0.000240
      0.10749     -1.98299     12.29756        -0.000030      0.000000     -0.000143
      4.73416     -0.00000      6.19119        -0.000700      0.000000     -0.000507
      1.43011     -0.00000      4.05166        -0.000734      0.000000      0.000079
      1.80301     -1.98299      8.10767         0.000226     -0.000000     -0.000498
      2.30003     -0.00000     11.20708         0.000121     -0.000000     -0.000316
      0.13970     -0.00000     18.00608         0.000703     -0.000000      0.000899
      4.43106     -1.98299      2.60696        -0.000095      0.000000      0.000304
      4.35689     -1.98299     21.97765         0.000143     -0.000000      0.000241
      5.20861     -1.98299     10.01828         0.000136     -0.000000     -0.000133
      4.56256     -0.00000     15.89163        -0.000472      0.000000      0.000387
      2.52795     -0.00000      0.56480        -0.001272      0.000000     -0.001075
     -0.06153     -1.98299     24.12307         0.000252     -0.000000     -0.000683
      1.21208     -0.00000     14.59129        -0.000437      0.000000      0.000952
      3.27466     -1.98299     25.37242         0.001812     -0.000000     -0.000786
      4.08157     -1.98299     13.24306         0.000186     -0.000000      0.000826
      3.47128     -0.00000     19.15313        -0.000072      0.000000      0.000665
      1.01958     -1.98299     20.83878        -0.000093      0.000000      0.000047
 -----------------------------------------------------------------------------------
    total drift:                                0.000818     -0.000114     -0.000451
```

Step 3:

```
point 1
DAV:  80    -0.348197337514E+03    0.61506E-06   -0.17298E-06 14295   0.340E-03
   1 F= -.34819734E+03 E0= -.34819734E+03  d E =0.000000E+00
  in kB       0.62553   -30.06645    -0.39321    -0.00000    -0.00000    -0.69278
  largest force 51.9 meV/Å
point 2
DAV:  13    -0.348200155737E+03    0.65310E-06   -0.69021E-06 18075   0.687E-03
   1 F= -.34820016E+03 E0= -.34820016E+03  d E =0.000000E+00
  in kB       0.03714   -30.14117    -0.04492    -0.00000    -0.00000     0.42344
  largest force 14.7 meV/Å
point 3
DAV:  13    -0.348200654908E+03    0.15763E-07   -0.57457E-07 12870   0.233E-03
   1 F= -.34820065E+03 E0= -.34820065E+03  d E =0.000000E+00
  in kB       0.09399   -29.93013     0.13649    -0.00000    -0.00000     0.20646
  largest force 10.0 meV/Å
point 4
DAV:  12    -0.348200869828E+03   -0.68589E-06   -0.43570E-06 16515   0.531E-03
   1 F= -.34820087E+03 E0= -.34820087E+03  d E =0.000000E+00
  in kB       0.07138   -29.92125     0.03584    -0.00000    -0.00000     0.11570
  largest force 1.6 meV/Å
```

The last point's cell, positions and forces are:

```
  volume of cell :      649.17
      direct lattice vectors                 reciprocal lattice vectors
    -0.000000017 -4.084959100 -0.000000001     0.081480962 -0.244800493  0.006310439
     6.136651969  2.042479525 -0.003218274     0.162961925 -0.000000001  0.012620878
    -2.005668865 -0.000000000 25.897379278     0.000020251 -0.000000000  0.038615514

 POSITION                                       TOTAL-FORCE (eV/Angst)
 -----------------------------------------------------------------------------------
      2.19933     -0.00000     22.79567         0.000477     -0.000000     -0.000075
      2.32360     -2.04248     16.70544        -0.000529      0.000000     -0.001067
      0.23092     -2.04248      1.34835         0.000813     -0.000000     -0.000960
      0.17235     -2.04248     12.15274         0.000087     -0.000000      0.000484
      4.66660     -0.00000      6.11855         0.000272     -0.000000     -0.001063
      1.37390     -0.00000      4.00788         0.000172     -0.000000     -0.000809
      1.81638     -2.04248      8.04271        -0.000176      0.000000      0.000273
      2.36559     -0.00000     11.09569         0.000494     -0.000000     -0.000951
      0.15807     -0.00000     17.79200        -0.000553      0.000000      0.001002
      4.31450     -2.04248      2.55858        -0.000314      0.000000      0.000869
      4.37342     -2.04248     21.71873         0.000015     -0.000000      0.000544
      5.21718     -2.04248      9.91791        -0.000658      0.000000     -0.000667
      4.55237     -0.00000     15.71635        -0.000786      0.000000     -0.000151
      2.45299     -0.00000      0.53513        -0.000662      0.000000      0.001460
     -0.02102     -2.04248     23.82080         0.001464     -0.000000      0.000207
      1.25246     -0.00000     14.42931        -0.000873      0.000000      0.000197
      3.26726     -2.04248     25.05702         0.001146     -0.000000     -0.000462
      4.09784     -2.04248     13.11704        -0.000587      0.000000     -0.000666
      3.46692     -0.00000     18.95672        -0.000248      0.000000      0.000313
      1.05942     -2.04248     20.56353         0.000444     -0.000000      0.001519
 -----------------------------------------------------------------------------------
    total drift:                                0.000199     -0.000112      0.001026
```

Step 4:

```
point 1
DAV:  56    -0.347762088227E+03    0.28875E-06   -0.52929E-06 22050   0.730E-03
   1 F= -.34776209E+03 E0= -.34776209E+03  d E =0.000000E+00
  in kB     -10.50216   -41.76234    -9.80404    -0.00000    -0.00000     0.84715
  largest force 91.5 meV/Å
point 2
DAV:  20    -0.347842635922E+03    0.70926E-07   -0.49133E-06 13530   0.452E-03
   1 F= -.34784264E+03 E0= -.34784264E+03  d E =0.000000E+00
  in kB      -0.93487   -28.28916    -0.39569    -0.00000    -0.00000     0.24950
  largest force 45.7 meV/Å
point 3
DAV:  17    -0.347846773744E+03   -0.11969E-08   -0.98536E-07 12870   0.267E-03
   1 F= -.34784677E+03 E0= -.34784677E+03  d E =0.000000E+00
  in kB       0.17336   -26.15961    -0.10569    -0.00000    -0.00000     0.25246
  largest force 22.4 meV/Å
point 4
DAV:  14    -0.347847673670E+03    0.66369E-06   -0.26270E-06 12870   0.307E-03
   1 F= -.34784767E+03 E0= -.34784767E+03  d E =0.000000E+00
  in kB       0.45999   -25.73816     0.34507    -0.00000    -0.00000     0.14683
  largest force 8.7 meV/Å
point 5
DAV:  13    -0.347847931146E+03   -0.39252E-06   -0.25386E-06 14565   0.407E-03
   1 F= -.34784793E+03 E0= -.34784793E+03  d E =0.000000E+00
  in kB       0.12081   -26.08147     0.09759    -0.00000    -0.00000     0.13129
  largest force 3.3 meV/Å
```

The last point's cell, positions and forces are:

```
  volume of cell :      645.82
      direct lattice vectors                 reciprocal lattice vectors
    -0.000000017 -4.207507900 -0.000000001     0.082889309 -0.237670380  0.005898507
     6.029668752  2.103753925  0.034741209     0.165778619 -0.000000001  0.011797014
    -1.810746476 -0.000000001 25.445679811    -0.000226339 -0.000000000  0.039283295

 POSITION                                       TOTAL-FORCE (eV/Angst)
 -----------------------------------------------------------------------------------
      2.35152     -0.00000     22.37018        -0.000204      0.000000     -0.001145
      2.33279     -2.10375     16.48904        -0.000613      0.000000     -0.000119
      0.24520     -2.10375      1.28113        -0.000028      0.000000      0.000005
      0.22974     -2.10375     11.97791         0.000525     -0.000000     -0.000070
      4.61469     -0.00000      6.03814        -0.000504      0.000000     -0.000417
      1.36227     -0.00000      3.94011         0.000470     -0.000000      0.001425
      1.84295     -2.10375      7.94510         0.000687     -0.000000      0.000563
      2.41886     -0.00000     10.95172         0.000227     -0.000000     -0.000443
      0.17089     -0.00000     17.52552        -0.000689      0.000000     -0.000232
      4.24273     -2.10375      2.49733        -0.000476      0.000000     -0.000378
     -1.50543     -0.00000     21.30770         0.000483     -0.000000     -0.000172
      5.20993     -2.10375      9.80586         0.000002      0.000000     -0.001346
      4.50690     -0.00000     15.49341         0.001143     -0.000000     -0.000621
      2.42268     -0.00000      0.49589         0.001622     -0.000000     -0.000369
      0.18484     -2.10375     23.40007         0.000549     -0.000000      0.000856
      1.27940     -0.00000     14.22149        -0.000058     -0.000000      0.002200
      3.40223     -2.10375     24.61798         0.000163     -0.000000     -0.001242
      4.09510     -2.10375     12.96064        -0.003154      0.000000      0.000957
      3.45897     -0.00000     18.67485        -0.003041      0.000000      0.000069
      1.22994     -2.10375     20.20617         0.002896     -0.000000      0.000479
 -----------------------------------------------------------------------------------
    total drift:                                0.000205      0.000262      0.000918
```

The table follows the longest of each kind of bond that the unstrained crystal has, which are the contacts within 1.2 times an atom's nearest distance and under 1 Å longer than the sum of the covalent radii. Together, the steps are:

| strain (%) | stress (GPa) | energy (meV/atom) | volume (Å³/atom) | space group | longest Al–Sr (Å) | longest Al–Y (Å) | longest Sr–Sr (Å) | longest Sr–Y (Å) | longest Y–Y (Å) |
| --- | --- | --- | --- | --- | --- | --- | --- | --- | --- |
| 0.00 | -0.007 | 0.00 | 31.747 | Cm | 3.509 | 3.222 | 4.046 | 4.066 | 3.753 |
| 3.00 | 1.293 | 3.93 | 32.072 | Cm | 3.514 | 3.230 | 4.040 | 4.094 | 3.850 |
| 6.09 | 2.349 | 15.00 | 32.312 | Cm | 3.524 | 3.240 | 4.025 | 4.107 | 3.966 |
| 9.27 | 2.975 | 31.27 | 32.458 | Cm | 3.543 | 3.248 | 4.085 | 4.119 | 4.085 |
| 12.55 | 2.591 | 48.92 | 32.291 | Cm | 3.570 | 3.268 | 4.208 | 4.135 | 4.208 |

In the relaxed steps the other five stresses stay within 0.008 GPa of the unstrained cell's. The first step's rise in stress over its strain is 43.3 GPa, where the elastic tensor, calculated separately, gives 49.2 for a very small one. The work of a step is the mean of stress times volume at its two ends, times its logarithmic strain, summed over the components. Up to step 3 that comes to 30.8 meV per atom, against a rise in energy of 31.3.

The highest stress is 2.97 GPa, at step 3, so the peak lies at a strain between 6.1 and 12.6%. If the curve bends downwards, no step rises by more than the one before it, so the peak is at most 2 × 2.975 − 2.349 = 3.60 GPa. The strength is then 2.97 to 3.60 GPa. At step 4 the bond that has stretched most in proportion, which need not be the longest, is Y–Y, from 3.74 Å at rest to 4.21.

### The pull along [1 0 0]

In Cartesian axes the pull is along (1.00, 0.00, 0.00). Each step adds a strain of 3% to the last cell. At step 8 the stress fell when the relaxation started from the guess, so that run is set aside, and from that step on the listings are of runs without one.

Step 1:

```
point 1
DAV:  67    -0.348736329378E+03    0.81630E-06   -0.44620E-06 17220   0.555E-03
   1 F= -.34873633E+03 E0= -.34873633E+03  d E =0.000000E+00
  in kB     -15.19757     0.74857    -0.34263    -0.00000    -0.00000     0.07270
  largest force 58.8 meV/Å
point 2
DAV:  15    -0.348738212640E+03   -0.35358E-06   -0.36786E-06 13020   0.316E-03
   1 F= -.34873821E+03 E0= -.34873821E+03  d E =0.000000E+00
  in kB     -15.35343    -0.51092     0.26524    -0.00000     0.00000     0.10552
  largest force 10.9 meV/Å
point 3
DAV:  12    -0.348738371879E+03    0.64637E-06   -0.74066E-06 15225   0.473E-03
   1 F= -.34873837E+03 E0= -.34873837E+03  d E =0.000000E+00
  in kB     -15.28361    -0.08011     0.02745    -0.00000     0.00000     0.11194
  largest force 3.0 meV/Å
```

The last point's cell, positions and forces are:

```
  volume of cell :      643.18
      direct lattice vectors                 reciprocal lattice vectors
     0.000000014 -3.702349990  0.000000001     0.076258265 -0.270098722  0.005522695
     6.552975365  1.851175020  0.050967305     0.152516527  0.000000001  0.011045390
    -1.918823503 -0.000000000 26.495424258    -0.000293385  0.000000000  0.037721119

 POSITION                                       TOTAL-FORCE (eV/Angst)
 -----------------------------------------------------------------------------------
      2.72807      0.00000     23.48479         0.000769      0.000000     -0.000694
      2.41736     -1.85117     16.99734        -0.000351     -0.000000      0.000492
      0.55666     -1.85117      1.35860         0.000258      0.000000     -0.000787
      0.00516     -1.85117     12.47130         0.000038      0.000000     -0.000276
      5.13689      0.00000      6.35893         0.000272      0.000000     -0.000136
      1.75917      0.00000      4.10758         0.000784      0.000000      0.000015
      1.92409     -1.85117      8.10499         0.000626      0.000000     -0.000731
      2.25029      0.00000     11.30586         0.000188      0.000000      0.001177
      0.24481      0.00000     18.32676        -0.001739     -0.000000      0.000210
      5.01766     -1.85117      2.76717         0.001747      0.000000     -0.002471
      4.90841     -1.85117     22.17422        -0.000713     -0.000000      0.002100
      5.40746     -1.85117     10.18102         0.001131      0.000000     -0.000078
      4.82150      0.00000     16.11060        -0.000562     -0.000000      0.000487
      2.95198      0.00000      0.69014         0.000041     -0.000000     -0.001082
      0.35910     -1.85117     24.44308        -0.001081     -0.000000      0.001148
      1.22832      0.00000     14.74703         0.000148      0.000000      0.001512
      3.91556     -1.85117     25.71730         0.000213      0.000000     -0.000904
      4.19847     -1.85117     13.37460         0.000705      0.000000     -0.000456
      3.69234      0.00000     19.29122        -0.000543     -0.000000      0.000589
      1.45792     -1.85117     21.20947        -0.001930     -0.000000     -0.000116
 -----------------------------------------------------------------------------------
    total drift:                               -0.001480      0.000007      0.000871
```

Step 2:

```
point 1
DAV:  86    -0.348464042664E+03   -0.20168E-06   -0.19463E-06 14790   0.330E-03
   1 F= -.34846404E+03 E0= -.34846404E+03  d E =0.000000E+00
  in kB     -28.18330     2.10886    -0.15829     0.00000     0.00000    -0.12724
  largest force 45.6 meV/Å
point 2
DAV:  17    -0.348468425974E+03   -0.39809E-06   -0.22638E-06 15570   0.403E-03
   1 F= -.34846843E+03 E0= -.34846843E+03  d E =0.000000E+00
  in kB     -29.98798    -0.83012     0.20275     0.00000    -0.00000     0.47019
  largest force 44.4 meV/Å
point 3
DAV:  15    -0.348471020421E+03    0.26481E-06   -0.31980E-06 13350   0.308E-03
   1 F= -.34847102E+03 E0= -.34847102E+03  d E =0.000000E+00
  in kB     -29.45059    -0.44389    -0.01723     0.00000    -0.00000     0.08598
  largest force 10.5 meV/Å
point 4
DAV:  12    -0.348471125690E+03   -0.65871E-06   -0.69852E-06 14085   0.445E-03
   1 F= -.34847113E+03 E0= -.34847113E+03  d E =0.000000E+00
  in kB     -29.32490    -0.00756    -0.02021     0.00000    -0.00000     0.11323
  largest force 2.9 meV/Å
```

The last point's cell, positions and forces are:

```
  volume of cell :      651.41
      direct lattice vectors                 reciprocal lattice vectors
    -0.000000014 -3.670237991 -0.000000001     0.073998211 -0.272461896  0.004966032
     6.749883029  1.835118970  0.104857897     0.147996423 -0.000000001  0.009932063
    -1.762796832  0.000000000 26.267213654    -0.000590797 -0.000000000  0.038030625

 POSITION                                       TOTAL-FORCE (eV/Angst)
 -----------------------------------------------------------------------------------
      3.01514     -0.00000     23.32430         0.000363     -0.000000     -0.000812
      2.59294     -1.83512     16.87959        -0.000088      0.000000     -0.000386
      0.70338     -1.83512      1.28815        -0.000329      0.000000      0.000219
      0.01749     -1.83512     12.40090         0.000878     -0.000000      0.000349
      5.34888     -0.00000      6.36431         0.000615     -0.000000     -0.000745
      1.91480     -0.00000      4.08065         0.000957     -0.000000     -0.000683
      2.00761     -1.83512      8.03241         0.000416     -0.000000     -0.000284
      2.32741     -0.00000     11.24818         0.001007     -0.000000      0.000709
      0.36885     -0.00000     18.21473        -0.001847      0.000000      0.001960
      5.31585     -1.83512      2.78202         0.000488     -0.000000     -0.000617
      5.25203     -1.83512     22.00379         0.001125     -0.000000     -0.001588
      5.59942     -1.83512     10.15357        -0.001421      0.000000      0.001874
      5.04874     -0.00000     16.02517        -0.001145      0.000000     -0.000450
      3.15639     -0.00000      0.72825        -0.000005     -0.000000      0.001546
      0.59464     -1.83512     24.26126         0.000151     -0.000000     -0.001224
      1.32329     -0.00000     14.65267         0.000075     -0.000000     -0.000137
      4.27692     -1.83512     25.52124        -0.000514      0.000000     -0.000730
      4.35398     -1.83512     13.30420         0.000704     -0.000000      0.000037
      3.90581     -0.00000     19.15061         0.001504     -0.000000      0.000675
      1.70857     -1.83512     21.07224        -0.002937      0.000000      0.000288
 -----------------------------------------------------------------------------------
    total drift:                               -0.000344     -0.000013     -0.000117
```

Step 3:

```
point 1
DAV:  51    -0.348036753132E+03   -0.71945E-07   -0.37221E-06 17745   0.604E-03
   1 F= -.34803675E+03 E0= -.34803675E+03  d E =0.000000E+00
  in kB     -40.37707     2.13899     0.01299    -0.00000     0.00000    -0.16968
  largest force 66.9 meV/Å
point 2
DAV:  16    -0.348042111596E+03   -0.11865E-06   -0.19010E-06 12930   0.324E-03
   1 F= -.34804211E+03 E0= -.34804211E+03  d E =0.000000E+00
  in kB     -41.63204    -0.53121     0.09002     0.00000    -0.00000     0.39979
  largest force 34.4 meV/Å
point 3
DAV:  13    -0.348043113127E+03   -0.52725E-06   -0.39444E-06 12870   0.348E-03
   1 F= -.34804311E+03 E0= -.34804311E+03  d E =0.000000E+00
  in kB     -41.34695    -0.22661    -0.00897     0.00000    -0.00000     0.06903
  largest force 5.2 meV/Å
```

The last point's cell, positions and forces are:

```
  volume of cell :      659.00
      direct lattice vectors                 reciprocal lattice vectors
    -0.000000000 -3.637638690 -0.000000000     0.071805625 -0.274903608  0.004381071
     6.953220807  1.818819345  0.164259937     0.143611250 -0.000000000  0.008762142
    -1.587354592  0.000000000 26.016693716    -0.000906709 -0.000000000  0.038381538

 POSITION                                       TOTAL-FORCE (eV/Angst)
 -----------------------------------------------------------------------------------
      3.30462      0.00000     23.15713         0.000721      0.000000      0.000408
      2.82779     -1.81882     16.72921        -0.000069      0.000000      0.002122
      0.86501     -1.81882      1.21321         0.001457      0.000000      0.000478
      0.01698     -1.81882     12.33870        -0.000309     -0.000000     -0.002337
      5.55133      0.00000      6.37458        -0.000503      0.000000      0.001024
      2.07217      0.00000      4.05199        -0.000797     -0.000000     -0.001575
      2.07344     -1.81882      7.95982         0.000825      0.000000      0.000294
      2.39910      0.00000     11.18538        -0.002175      0.000000      0.002924
      0.54099      0.00000     18.08197         0.002078     -0.000000     -0.003323
      5.62888     -1.81882      2.79356        -0.000917     -0.000000     -0.002017
      5.60311     -1.81882     21.82139        -0.000846     -0.000000      0.000399
      5.79002     -1.81882     10.13492         0.002188      0.000000     -0.000484
      5.34304     -0.00000     15.94283        -0.000430     -0.000000     -0.001633
      3.37320      0.00000      0.75473        -0.001261     -0.000000     -0.000956
      0.82791     -1.81882     24.04457        -0.001676      0.000000      0.003083
      1.43463      0.00000     14.54722        -0.001758     -0.000000      0.000510
      4.66780     -1.81882     25.30688         0.002583      0.000000      0.000141
      4.49671     -1.81882     13.23844         0.000032      0.000000      0.000526
      4.17002      0.00000     18.99795        -0.004356     -0.000000     -0.000066
      1.96950     -1.81882     20.91327         0.005212      0.000000      0.000481
 -----------------------------------------------------------------------------------
    total drift:                               -0.000157     -0.000079      0.000555
```

Step 4:

```
point 1
DAV:  65    -0.347480751524E+03    0.19620E-07   -0.91873E-07 12705   0.259E-03
   1 F= -.34748075E+03 E0= -.34748075E+03  d E =0.000000E+00
  in kB     -50.19590     0.66581     0.31582     0.00000    -0.00000     0.44409
  largest force 105.3 meV/Å
point 2
DAV:  17    -0.347487367477E+03   -0.18830E-07   -0.54453E-06 18450   0.611E-03
   1 F= -.34748737E+03 E0= -.34748737E+03  d E =0.000000E+00
  in kB     -48.77788    -1.03072    -0.40431     0.00000    -0.00000     0.89784
  largest force 73.5 meV/Å
point 3
DAV:  17    -0.347493266645E+03   -0.21091E-06   -0.56572E-07 12870   0.224E-03
   1 F= -.34749327E+03 E0= -.34749327E+03  d E =0.000000E+00
  in kB     -48.23495    -0.81116    -0.19501     0.00000    -0.00000     0.13989
  largest force 24.0 meV/Å
point 4
DAV:  15    -0.347494810741E+03   -0.30698E-06   -0.11808E-06 12870   0.345E-03
   1 F= -.34749481E+03 E0= -.34749481E+03  d E =0.000000E+00
  in kB     -47.12502    -0.25027     0.04156     0.00000     0.00000    -0.11813
  largest force 20.4 meV/Å
point 5
DAV:  13    -0.347495188866E+03   -0.59194E-06   -0.21149E-06 12900   0.415E-03
   1 F= -.34749519E+03 E0= -.34749519E+03  d E =0.000000E+00
  in kB     -46.68940    -0.03945     0.09346     0.00000    -0.00000    -0.00125
  largest force 7.1 meV/Å
```

The last point's cell, positions and forces are:

```
  volume of cell :      662.47
      direct lattice vectors                 reciprocal lattice vectors
    -0.000000013 -3.587980022 -0.000000001     0.069670068 -0.278708353  0.003589408
     7.163906549  1.793989986  0.247990229     0.139340138 -0.000000000  0.007178816
    -1.325468759 -0.000000000 25.727221695    -0.001343130 -0.000000000  0.038800137

 POSITION                                       TOTAL-FORCE (eV/Angst)
 -----------------------------------------------------------------------------------
      3.60556     -0.00000     23.08881        -0.001137      0.000000     -0.001609
      3.17831     -1.79399     16.51214        -0.000943      0.000000      0.000156
      1.10594     -1.79399      1.14225        -0.001739      0.000000      0.000890
      0.01372     -1.79399     12.26847        -0.001414      0.000000      0.000500
      5.75230     -0.00000      6.39551        -0.000415      0.000000     -0.000503
      2.26724     -0.00000      4.00767         0.000129     -0.000000     -0.001621
      2.10818     -1.79399      7.87097         0.000304     -0.000000     -0.000698
      2.46850     -0.00000     11.10796         0.001802     -0.000000     -0.003302
      0.83580     -0.00000     17.92833        -0.000598      0.000000      0.002000
      6.00628     -1.79399      2.81377         0.002965     -0.000000     -0.000825
      5.96530     -1.79399     21.64387         0.000612     -0.000000      0.000018
      6.00933     -1.79399     10.12764        -0.001951      0.000000      0.002115
      5.76161     -0.00000     15.86790         0.000867     -0.000000      0.001088
      3.66676     -0.00000      0.74603         0.003913     -0.000000      0.001375
      1.03707     -1.79399     23.76758         0.001105     -0.000000     -0.002146
      1.58187     -0.00000     14.41278         0.002941     -0.000000     -0.000208
      5.21476     -1.79399     25.10653        -0.006673      0.000000      0.002405
      4.63428     -1.79399     13.17859         0.000755     -0.000000     -0.000582
      4.52410     -0.00000     18.81504         0.002290     -0.000000     -0.001216
      2.31667     -1.79399     20.76203        -0.002813      0.000000      0.002163
 -----------------------------------------------------------------------------------
    total drift:                                0.000204     -0.000004     -0.000903
```

Step 5:

```
point 1
DAV:  42    -0.346888174310E+03   -0.82116E-07   -0.54432E-06 20595   0.558E-03
   1 F= -.34688817E+03 E0= -.34688817E+03  d E =0.000000E+00
  in kB     -54.15979    -1.78971    -0.19923     0.00000    -0.00000     1.46213
  largest force 78.1 meV/Å
point 2
DAV:  18    -0.346897312372E+03    0.25313E-06   -0.69630E-06 16020   0.552E-03
   1 F= -.34689731E+03 E0= -.34689731E+03  d E =0.000000E+00
  in kB     -51.74179    -1.13424    -0.00814     0.00000    -0.00000     0.43200
  largest force 54.7 meV/Å
point 3
DAV:  16    -0.346902067755E+03   -0.88822E-06   -0.45973E-06 19695   0.572E-03
   1 F= -.34690207E+03 E0= -.34690207E+03  d E =0.000000E+00
  in kB     -50.62616     0.25078    -0.13548     0.00000     0.00000    -0.56292
  largest force 30.3 meV/Å
point 4
DAV:  14    -0.346904134206E+03    0.18489E-06   -0.51166E-06 15435   0.460E-03
   1 F= -.34690413E+03 E0= -.34690413E+03  d E =0.000000E+00
  in kB     -50.53623    -0.06026     0.14074     0.00000    -0.00000     0.04687
  largest force 21.2 meV/Å
point 5
DAV:  13    -0.346904720290E+03    0.17641E-06   -0.64888E-06 15405   0.567E-03
   1 F= -.34690472E+03 E0= -.34690472E+03  d E =0.000000E+00
  in kB     -50.57138    -0.10186     0.06217     0.00000    -0.00000     0.09160
  largest force 8.2 meV/Å
point 6
DAV:  13    -0.346905066144E+03   -0.87539E-06   -0.64340E-06 17145   0.596E-03
   1 F= -.34690507E+03 E0= -.34690507E+03  d E =0.000000E+00
  in kB     -50.38083    -0.11363     0.01685     0.00000     0.00000    -0.01563
  largest force 4.9 meV/Å
```

The last point's cell, positions and forces are:

```
  volume of cell :      665.01
      direct lattice vectors                 reciprocal lattice vectors
    -0.000000012 -3.535351144 -0.000000001     0.067601963 -0.282857334  0.002690244
     7.382425647  1.767675547  0.347003647     0.135203929 -0.000000000  0.005380488
    -1.012084328 -0.000000000 25.432222543    -0.001844756  0.000000000  0.039246784

 POSITION                                       TOTAL-FORCE (eV/Angst)
 -----------------------------------------------------------------------------------
      3.98376     -0.00000     22.97575        -0.001431      0.000000     -0.001387
      3.67117     -1.76768     16.30182         0.001392     -0.000000      0.001606
      1.21277     -1.76768      1.13173         0.000011      0.000000     -0.000467
      0.16708     -1.76768     12.20313         0.002603     -0.000000     -0.001964
      5.71647     -0.00000      6.48788        -0.001088      0.000000      0.001648
      2.33401     -0.00000      3.97175        -0.000879      0.000000     -0.001623
      1.89784     -1.76768      7.72677        -0.000896      0.000000      0.001494
      2.66962     -0.00000     10.97695        -0.002337      0.000000     -0.000045
      1.25227     -0.00000     17.74866        -0.000145      0.000000      0.000810
      6.26428     -1.76768      2.88762        -0.001342      0.000000     -0.000173
      6.42455     -1.76768     21.49014         0.001868     -0.000000      0.001095
      6.33910     -1.76768     10.15416         0.004771     -0.000000      0.001191
      6.32434     -0.00000     15.77196        -0.004199      0.000000     -0.000913
      3.84279     -0.00000      0.78082        -0.000372      0.000000      0.000681
      1.35333     -1.76768     23.50275         0.003978     -0.000000     -0.001344
      1.89987     -0.00000     14.28382         0.002358     -0.000000      0.000404
      5.74867     -1.76768     24.92068        -0.003009      0.000000      0.000183
      4.91254     -1.76768     13.10389         0.000143     -0.000000     -0.001360
      5.00790     -0.00000     18.64185         0.000252     -0.000000      0.000247
      2.74784     -1.76768     20.59523        -0.001678      0.000000     -0.000084
 -----------------------------------------------------------------------------------
    total drift:                               -0.000012      0.000034     -0.000787
```

Step 6:

```
point 1
DAV:  34    -0.346232461377E+03   -0.48698E-07   -0.47214E-06 18300   0.561E-03
   1 F= -.34623246E+03 E0= -.34623246E+03  d E =0.000000E+00
  in kB     -50.52135    -1.19363    -1.26020     0.00000    -0.00000     0.96501
  largest force 176.3 meV/Å
point 2
DAV:  18    -0.346257221677E+03   -0.45329E-06   -0.67193E-07 12870   0.248E-03
   1 F= -.34625722E+03 E0= -.34625722E+03  d E =0.000000E+00
  in kB     -52.60001    -0.52688    -0.11728     0.00000    -0.00000     0.82641
  largest force 74.6 meV/Å
point 3
DAV:  16    -0.346262796629E+03    0.83096E-06   -0.76169E-06 15765   0.536E-03
   1 F= -.34626280E+03 E0= -.34626280E+03  d E =0.000000E+00
  in kB     -50.73080    -0.18549     0.10905     0.00000     0.00000    -0.29295
  largest force 25.5 meV/Å
point 4
DAV:  14    -0.346263374307E+03   -0.13112E-06   -0.78143E-07 12870   0.232E-03
   1 F= -.34626337E+03 E0= -.34626337E+03  d E =0.000000E+00
  in kB     -50.91834    -0.08241     0.04369     0.00000    -0.00000     0.17389
  largest force 12.7 meV/Å
point 5
DAV:  12    -0.346263509677E+03    0.53266E-06   -0.71572E-06 13590   0.586E-03
   1 F= -.34626351E+03 E0= -.34626351E+03  d E =0.000000E+00
  in kB     -50.85936    -0.10131    -0.00915     0.00000    -0.00000     0.15956
  largest force 3.2 meV/Å
```

The last point's cell, positions and forces are:

```
  volume of cell :      658.30
      direct lattice vectors                 reciprocal lattice vectors
    -0.000000011 -3.485115967 -0.000000000     0.065611564 -0.286934498  0.001868998
     7.608111100  1.742557958  0.438697572     0.131223130 -0.000000000  0.003737997
    -0.706062986  0.000000000 24.786482282    -0.002322527  0.000000000  0.040278412

 POSITION                                       TOTAL-FORCE (eV/Angst)
 -----------------------------------------------------------------------------------
      4.64751     -0.00000     22.14279         0.000269     -0.000000      0.000202
      3.90956     -1.74256     16.20461        -0.000821      0.000000      0.000828
      1.43613     -1.74256      1.07346        -0.000860      0.000000      0.000045
      0.25227     -1.74256     11.94540         0.000729     -0.000000     -0.001947
      5.60854     -0.00000      6.50486        -0.000305      0.000000     -0.000926
      2.52814     -0.00000      3.86584         0.000669     -0.000000      0.000090
      1.64077     -1.74256      7.47343        -0.001102      0.000000      0.000879
      2.84965     -0.00000     10.72697        -0.002716      0.000000      0.000949
      1.29791     -0.00000     17.31712        -0.000464      0.000000      0.000550
      6.65146     -1.74256      2.89600         0.001335     -0.000000      0.000171
     -0.33987     -0.00000     20.60690         0.000004      0.000000     -0.000549
      6.50686     -1.74256     10.04296         0.002662     -0.000000      0.000119
      6.59940     -0.00000     15.51450         0.000515     -0.000000     -0.000514
      4.15414     -0.00000      0.78929         0.003167     -0.000000     -0.000324
      1.99074     -1.74256     22.89241        -0.001646      0.000000     -0.000199
      2.06645     -0.00000     14.02312         0.000544     -0.000000      0.000019
      6.44249     -1.74256     24.30241        -0.000301      0.000000     -0.000382
      5.13176     -1.74256     12.90085        -0.001388      0.000000      0.001210
      5.55476     -0.00000     18.41970        -0.000894      0.000000     -0.001213
      2.95604     -1.74256     19.97693         0.000603     -0.000000      0.000991
 -----------------------------------------------------------------------------------
    total drift:                                0.000487      0.000053      0.000455
```

Step 7:

```
point 1
DAV:  46    -0.345588917218E+03    0.83779E-07   -0.22776E-06 15570   0.386E-03
   1 F= -.34558892E+03 E0= -.34558892E+03  d E =0.000000E+00
  in kB     -51.62656     0.07999     0.52247     0.00000     0.00000    -1.25425
  largest force 127.9 meV/Å
point 2
DAV:  19    -0.345602921243E+03   -0.21213E-06   -0.20097E-06 12870   0.362E-03
   1 F= -.34560292E+03 E0= -.34560292E+03  d E =0.000000E+00
  in kB     -57.39996     1.00911     0.03954     0.00000     0.00000     2.45301
  largest force 158.9 meV/Å
point 3
DAV:  15    -0.345621397279E+03    0.21524E-06   -0.74739E-06 14385   0.573E-03
   1 F= -.34562140E+03 E0= -.34562140E+03  d E =0.000000E+00
  in kB     -56.01288    -0.34640    -0.56525     0.00000    -0.00000     0.23539
  largest force 90.0 meV/Å
point 4
DAV:  15    -0.345624680114E+03    0.32044E-06   -0.60620E-07 12870   0.151E-03
   1 F= -.34562468E+03 E0= -.34562468E+03  d E =0.000000E+00
  in kB     -55.22109    -0.21847    -0.05995     0.00000    -0.00000    -0.00011
  largest force 27.6 meV/Å
point 5
DAV:  13    -0.345625519984E+03   -0.72804E-06   -0.38696E-06 16110   0.535E-03
   1 F= -.34562552E+03 E0= -.34562552E+03  d E =0.000000E+00
  in kB     -55.55601    -0.14287     0.05523     0.00000    -0.00000     0.37809
  largest force 7.9 meV/Å
```

The last point's cell, positions and forces are:

```
  volume of cell :      657.75
      direct lattice vectors                 reciprocal lattice vectors
     0.000000000 -3.455060957 -0.000000000     0.063703034 -0.289430494  0.001725300
     7.836729509  1.727530479  0.450098909     0.127406067 -0.000000000  0.003450601
    -0.656896888  0.000000000 24.254514877    -0.002364316 -0.000000000  0.041165403

 POSITION                                       TOTAL-FORCE (eV/Angst)
 -----------------------------------------------------------------------------------
      4.94371     -0.00000     21.63883        -0.001778     -0.000000     -0.003382
      4.07672     -1.72753     15.93582        -0.000194      0.000000      0.002637
      1.60412     -1.72753      1.08359         0.000251      0.000000      0.001854
      0.23855     -1.72753     11.65138         0.002633     -0.000000     -0.003585
      5.44275      0.00000      6.49898         0.000861     -0.000000     -0.000180
      2.71982      0.00000      3.76553        -0.000311     -0.000000     -0.000755
      1.35600     -1.72753      7.18373        -0.002672     -0.000000     -0.000369
      2.93759      0.00000     10.41400        -0.005423     -0.000000     -0.002745
      1.36995      0.00000     16.93901         0.003142      0.000000      0.001130
      7.00243     -1.72753      2.95570         0.002257      0.000000      0.001335
     -0.16786     -0.00000     20.17642        -0.003289      0.000000      0.000442
      6.57293     -1.72753      9.84464         0.007865      0.000000      0.000359
      6.85327     -0.00000     15.19096        -0.004203     -0.000000     -0.004835
      4.44351      0.00000      0.78623         0.001751     -0.000000     -0.000456
      2.20768     -1.72753     22.41441         0.003735     -0.000000     -0.001365
      2.13234      0.00000     13.69412         0.000282     -0.000000     -0.003612
      6.81581     -1.72753     23.84706         0.001371      0.000000      0.007725
      5.23888     -1.72753     12.64232        -0.003853      0.000000      0.006044
      5.83847     -0.00000     18.10596        -0.002645      0.000000      0.001358
      3.14234     -1.72753     19.49546         0.000220     -0.000000     -0.001601
 -----------------------------------------------------------------------------------
    total drift:                               -0.001189     -0.000030     -0.001310
```

Step 8:

```
point 1
DAV:  33    -0.344847869640E+03    0.31101E-07   -0.22482E-06 14040   0.391E-03
   1 F= -.34484787E+03 E0= -.34484787E+03  d E =0.000000E+00
  in kB     -70.49791    -5.66631    -7.09860     0.00000     0.00000     0.21703
  largest force 114.5 meV/Å
point 2
DAV:  20    -0.344907149281E+03    0.66321E-06   -0.38362E-06 16575   0.462E-03
   1 F= -.34490715E+03 E0= -.34490715E+03  d E =0.000000E+00
  in kB     -62.84761    -0.34684    -0.16811    -0.00000     0.00000    -0.66520
  largest force 43.5 meV/Å
point 3
DAV:  17    -0.344918573603E+03   -0.92081E-06   -0.25461E-06 17310   0.458E-03
   1 F= -.34491857E+03 E0= -.34491857E+03  d E =0.000000E+00
  in kB     -59.23272     0.56584     0.30765     0.00000    -0.00000     0.00036
  largest force 62.0 meV/Å
point 4
DAV:  17    -0.344923227187E+03   -0.19401E-07   -0.40667E-07 12870   0.199E-03
   1 F= -.34492323E+03 E0= -.34492323E+03  d E =0.000000E+00
  in kB     -57.66059     1.39820    -0.02816     0.00000    -0.00000     0.61460
  largest force 66.2 meV/Å
point 5
DAV:  15    -0.344927852894E+03    0.71400E-06   -0.71093E-06 17145   0.569E-03
   1 F= -.34492785E+03 E0= -.34492785E+03  d E =0.000000E+00
  in kB     -57.57117     0.12057     0.03890     0.00000    -0.00000    -0.29355
  largest force 34.8 meV/Å
point 6
DAV:  18    -0.344935359307E+03   -0.26578E-06   -0.53375E-07 12870   0.190E-03
   1 F= -.34493536E+03 E0= -.34493536E+03  d E =0.000000E+00
  in kB     -55.75714    -0.94853    -0.03971     0.00000     0.00000    -0.23776
  largest force 50.3 meV/Å
point 7
DAV:  16    -0.344943220883E+03    0.16402E-06   -0.79684E-06 16635   0.607E-03
   1 F= -.34494322E+03 E0= -.34494322E+03  d E =0.000000E+00
  in kB     -53.08206    -1.90056    -0.24434     0.00000     0.00000     0.19827
  largest force 132.1 meV/Å
point 8
DAV:  18    -0.344960782109E+03   -0.44127E-06   -0.60924E-07 12870   0.268E-03
   1 F= -.34496078E+03 E0= -.34496078E+03  d E =0.000000E+00
  in kB     -49.84827    -2.13580    -1.35338     0.00000     0.00000     1.19937
  largest force 144.5 meV/Å
point 9
DAV:  16    -0.344982794026E+03    0.40617E-06   -0.18679E-06 15090   0.421E-03
   1 F= -.34498279E+03 E0= -.34498279E+03  d E =0.000000E+00
  in kB     -46.19078     0.90182    -1.30858    -0.00000     0.00000     1.21091
  largest force 164.2 meV/Å
point 10
DAV:  18    -0.344995816859E+03    0.70555E-07   -0.15237E-06 12870   0.275E-03
   1 F= -.34499582E+03 E0= -.34499582E+03  d E =0.000000E+00
  in kB     -45.30693     0.32943    -0.10547     0.00000    -0.00000     0.91918
  largest force 111.5 meV/Å
point 11
DAV:  20    -0.344974965994E+03    0.49055E-07   -0.13011E-06 13110   0.300E-03
   1 F= -.34497497E+03 E0= -.34497497E+03  d E =0.000000E+00
  in kB     -49.92590     0.03226     1.20909     0.00000    -0.00000    -0.12971
  largest force 191.4 meV/Å
point 12
DAV:  17    -0.345005824727E+03   -0.60645E-06   -0.25496E-06 13095   0.385E-03
   1 F= -.34500582E+03 E0= -.34500582E+03  d E =0.000000E+00
  in kB     -46.58609    -0.62773    -0.29288    -0.00000     0.00000     0.46096
  largest force 53.5 meV/Å
point 13
DAV:  13    -0.345007998744E+03   -0.96078E-06   -0.72307E-06 20190   0.673E-03
   1 F= -.34500800E+03 E0= -.34500800E+03  d E =0.000000E+00
  in kB     -47.19183    -0.46205    -0.04608     0.00000     0.00000     0.18341
  largest force 37.2 meV/Å
point 14
DAV:  14    -0.345008733639E+03   -0.97022E-06   -0.91925E-06 18765   0.617E-03
   1 F= -.34500873E+03 E0= -.34500873E+03  d E =0.000000E+00
  in kB     -46.15987    -0.41207     0.30357     0.00000    -0.00000     0.42537
  largest force 34.0 meV/Å
point 15
DAV:  13    -0.345009811030E+03   -0.73615E-06   -0.69748E-06 16800   0.671E-03
   1 F= -.34500981E+03 E0= -.34500981E+03  d E =0.000000E+00
  in kB     -46.84418    -0.12784     0.27187     0.00000    -0.00000    -0.09316
  largest force 38.4 meV/Å
point 16
DAV:  13    -0.345010968181E+03    0.58830E-06   -0.52004E-06 16620   0.564E-03
   1 F= -.34501097E+03 E0= -.34501097E+03  d E =0.000000E+00
  in kB     -47.38509    -0.25586     0.12519     0.00000     0.00000     0.34719
  largest force 26.7 meV/Å
point 17
DAV:  14    -0.345011844388E+03   -0.32103E-06   -0.18407E-06 12990   0.432E-03
   1 F= -.34501184E+03 E0= -.34501184E+03  d E =0.000000E+00
  in kB     -47.54042    -0.26761     0.12261     0.00000     0.00000     0.29130
  largest force 15.0 meV/Å
point 18
DAV:  14    -0.345013486031E+03   -0.13703E-06   -0.94260E-06 19830   0.741E-03
   1 F= -.34501349E+03 E0= -.34501349E+03  d E =0.000000E+00
  in kB     -48.68282    -0.07193     0.32414    -0.00000    -0.00000     0.28995
  largest force 17.4 meV/Å
```

The last point's cell, positions and forces are:

```
  volume of cell :      656.13
      direct lattice vectors                 reciprocal lattice vectors
    -0.000000000 -3.458692590  0.000000000     0.061875114 -0.289126592  0.002506099
     8.066850592  1.729346295  0.344240170     0.123750228  0.000000000  0.005012197
    -0.950839984 -0.000000000 23.476063902    -0.001814606  0.000000000  0.042523082

 POSITION                                       TOTAL-FORCE (eV/Angst)
 -----------------------------------------------------------------------------------
      4.98479     -0.00000     20.87124        -0.000451     -0.000000      0.004707
      3.90378     -1.72935     15.37147        -0.005083     -0.000000      0.005514
      1.77297     -1.72935      1.11068         0.005474      0.000000     -0.003944
      0.10945     -1.72935     11.41052        -0.004728      0.000000     -0.010078
      4.99967     -0.00000      6.82642        -0.015656     -0.000000      0.007652
      3.17373     -0.00000      3.56109         0.001027     -0.000000      0.007909
      0.91577     -1.72935      6.37747         0.013704      0.000000     -0.009673
      2.47531     -0.00000      9.84884         0.000748      0.000000     -0.009520
      1.04376     -0.00000     16.35158         0.008093     -0.000000      0.006925
      7.39365     -1.72935      2.99483        -0.000558      0.000000     -0.010716
     -0.26461     -0.00000     19.53189        -0.002567     -0.000000      0.001890
      7.09491     -1.72935      9.51176        -0.000541     -0.000000      0.014633
      6.66137     -0.00000     14.46024         0.007557      0.000000     -0.005952
      4.96732     -0.00000      0.67657        -0.005902      0.000000     -0.003858
      2.15988     -1.72935     21.75123        -0.001103      0.000000     -0.007782
      2.02201      0.00000     13.21819         0.000257     -0.000000      0.010331
      6.98325     -1.72935     23.07229        -0.006012     -0.000000      0.003473
      4.85537     -1.72935     11.97189         0.007777     -0.000000      0.005336
      5.82110     -0.00000     17.46492         0.001484      0.000000     -0.001364
      3.06487     -1.72935     18.76939        -0.003521      0.000000     -0.005482
 -----------------------------------------------------------------------------------
    total drift:                               -0.000066      0.000007     -0.000284
```

The table follows the longest of each kind of bond that the unstrained crystal has, which are the contacts within 1.2 times an atom's nearest distance and under 1 Å longer than the sum of the covalent radii. Together, the steps are:

| strain (%) | stress (GPa) | energy (meV/atom) | volume (Å³/atom) | space group | longest Al–Sr (Å) | longest Al–Y (Å) | longest Sr–Sr (Å) | longest Sr–Y (Å) | longest Y–Y (Å) |
| --- | --- | --- | --- | --- | --- | --- | --- | --- | --- |
| 0.00 | -0.022 | 0.00 | 31.747 | Cm | 3.509 | 3.222 | 4.046 | 4.066 | 3.753 |
| 3.00 | 1.511 | 4.39 | 32.159 | Cm | 3.526 | 3.212 | 4.098 | 4.117 | 3.855 |
| 6.10 | 2.915 | 17.76 | 32.571 | Cm | 3.554 | 3.204 | 4.161 | 4.172 | 3.993 |
| 9.29 | 4.118 | 39.16 | 32.950 | Cm | 3.581 | 3.221 | 4.233 | 4.306 | 4.161 |
| 12.60 | 4.652 | 66.55 | 33.124 | Cm | 3.575 | 3.298 | 4.321 | 4.507 | 4.426 |
| 16.04 | 5.021 | 96.06 | 33.250 | Cm | 3.528 | 3.360 | 4.387 | 5.061 | 4.668 |
| 19.59 | 5.069 | 128.14 | 32.915 | Cm | 3.468 | 3.357 | 4.440 | 5.503 | 4.804 |
| 23.18 | 5.538 | 160.04 | 32.887 | Cm | 3.380 | 3.435 | 4.489 | 5.856 | 4.963 |
| 26.80 | 4.851 | 190.64 | 32.807 | Cm | 3.310 | 3.751 | 4.458 | 6.929 | 5.470 |

In the relaxed steps the other five stresses stay within 0.029 GPa of the unstrained cell's. The first step's rise in stress over its strain is 51.1 GPa, where the elastic tensor, calculated separately, gives 50.5 for a very small one. The work of a step is the mean of stress times volume at its two ends, times its logarithmic strain, summed over the components. Up to step 7 that comes to 158.1 meV per atom, against a rise in energy of 160.0.

The highest stress is 5.54 GPa, at step 7, so the peak lies at a strain between 19.6 and 26.8%. The curve doesn't bend steadily downwards before it, so the steps set no upper limit, and the strength is at least that. At step 8 the bond that has stretched most in proportion, which need not be the longest, is Sr–Y, from 3.96 Å at rest to 6.93. By the last relaxed step a new bond has formed, Y–Al, from 4.04 Å at rest to 3.10, so the structure is rearranging and not only stretching. A contact that was no bond at rest counts as a new one once it comes from beyond 1.25 to within 1.15 times its atom's nearest distance at rest, or from beyond 1.5 to within 1.2, if it is then under 1 Å longer than the sum of the covalent radii.

### The shear on (0 0 −1) along [0 −1 0]

In Cartesian axes the plane's normal is (0.00, 0.00, -1.00), and the side that it faces slides along (0.00, -1.00, 0.00). Each step adds a strain of 4% to the last cell. Step 2, where the stress falls, started without a guess.

Step 1:

```
point 1
DAV:  63    -0.348778401679E+03    0.40052E-06   -0.66032E-06 25605   0.805E-03
   1 F= -.34877840E+03 E0= -.34877840E+03  d E =0.000000E+00
  in kB      -0.16551     0.05064    -0.00858    -0.12950    -6.63844     0.18943
  largest force 33.3 meV/Å
point 2
DAV:  15    -0.348780978776E+03   -0.15850E-06   -0.16511E-06 12975   0.299E-03
   1 F= -.34878098E+03 E0= -.34878098E+03  d E =0.000000E+00
  in kB       0.02930    -0.17118     0.13774     0.03668    -5.56093     0.12014
  largest force 10.1 meV/Å
point 3
DAV:  15    -0.348781479043E+03   -0.16491E-06   -0.14841E-06 12945   0.373E-03
   1 F= -.34878148E+03 E0= -.34878148E+03  d E =0.000000E+00
  in kB       0.03311    -0.10246     0.08682     0.00520    -5.04669     0.07998
  largest force 5.4 meV/Å
point 4
DAV:  14    -0.348781613586E+03   -0.98332E-06   -0.29240E-06 16665   0.500E-03
   1 F= -.34878161E+03 E0= -.34878161E+03  d E =0.000000E+00
  in kB       0.04190    -0.11176     0.04653    -0.00165    -4.64692     0.12244
  largest force 2.8 meV/Å
```

The last point's cell, positions and forces are:

```
  volume of cell :      635.98
      direct lattice vectors                 reciprocal lattice vectors
    -0.007459237 -3.736112131 -0.000001432     0.079209125 -0.267816069  0.016756959
     6.359608161  1.880769983 -0.002302144     0.157339703 -0.000314137  0.012180818
    -2.071343050  1.063161904 26.782969275     0.000013528 -0.000000041  0.037338208

 POSITION                                       TOTAL-FORCE (eV/Angst)
 -----------------------------------------------------------------------------------
      2.43016      0.85217     23.68589         0.000935      0.000145      0.000289
      2.25222     -1.09698     17.16968        -0.000170     -0.000141     -0.000665
      0.43685     -2.04315      1.39406        -0.000198      0.000336      0.000276
     -0.02285     -1.13991     12.59848         0.000024     -0.000300      0.000611
      4.92085      0.03737      6.33419         0.001838     -0.000682      0.001223
      1.62462     -0.13216      4.11243        -0.000289      0.001340     -0.000861
      1.79161     -1.19848      8.23230        -0.001444     -0.000128      0.000389
      2.16840      0.72622     11.42341        -0.000489     -0.001956     -0.001927
      0.13123      0.77382     18.48585         0.000142     -0.000370     -0.000285
      4.74193     -2.01612      2.72454         0.000133     -0.000519      0.000478
      4.56996      2.71703     22.38749        -0.000991      0.000573      0.000079
      5.20464     -1.17742     10.26534         0.000130     -0.000182      0.000791
      4.60419      0.76625     16.25123        -0.000661     -0.001079     -0.000628
      2.77180     -0.17770      0.62291         0.000957      0.000818      0.001453
      0.10639     -1.00947     24.66103         0.000317      0.001494      0.000717
      1.13182      0.75113     14.89744         0.001004     -0.000969     -0.000844
      3.55112     -0.99775     25.94833        -0.001621      0.002301     -0.000104
      4.02857     -1.11914     13.50695         0.000433     -0.000933     -0.000724
      3.49098      0.80759     19.48549         0.000317     -0.000126     -0.000100
      1.19615     -1.05073     21.38639        -0.000369      0.000378     -0.000167
 -----------------------------------------------------------------------------------
    total drift:                               -0.000124     -0.000452      0.000765
```

Step 2:

```
point 1
DAV:  76    -0.348597215327E+03    0.61687E-06   -0.15911E-06 12750   0.418E-03
   1 F= -.34859722E+03 E0= -.34859722E+03  d E =0.000000E+00
  in kB       0.27177    -0.76794     1.88194     0.55371   -18.57093     0.81328
  largest force 126.4 meV/Å
point 2
DAV:  19    -0.348646312240E+03    0.13489E-06   -0.39291E-06 14970   0.443E-03
   1 F= -.34864631E+03 E0= -.34864631E+03  d E =0.000000E+00
  in kB       0.02241     0.00063     0.03120    -0.14316   -14.38642    -0.00230
  largest force 57.8 meV/Å
point 3
DAV:  22    -0.348683742955E+03    0.40384E-06   -0.28890E-06 15510   0.478E-03
   1 F= -.34868374E+03 E0= -.34868374E+03  d E =0.000000E+00
  in kB      -0.00160     0.05296    -0.07677    -0.44551   -10.76544    -0.07114
  largest force 61.3 meV/Å
point 4
DAV:  21    -0.348709511990E+03   -0.10710E-07   -0.11540E-06 13470   0.236E-03
   1 F= -.34870951E+03 E0= -.34870951E+03  d E =0.000000E+00
  in kB      -0.05814     0.06588    -0.14482    -0.33619    -8.29871     0.04796
  largest force 51.8 meV/Å
point 5
DAV:  18    -0.348730315902E+03   -0.64803E-06   -0.91869E-07 14025   0.310E-03
   1 F= -.34873032E+03 E0= -.34873032E+03  d E =0.000000E+00
  in kB       0.10717    -0.05382     0.13156    -0.06609    -5.97890     0.15613
  largest force 36.5 meV/Å
point 6
DAV:  21    -0.348747746609E+03    0.27737E-06   -0.63447E-06 23715   0.862E-03
   1 F= -.34874775E+03 E0= -.34874775E+03  d E =0.000000E+00
  in kB       0.01335    -0.07186    -0.11962    -0.07000    -2.99579     0.22283
  largest force 23.8 meV/Å
point 7
DAV:  18    -0.348755792362E+03   -0.74416E-06   -0.37317E-06 16935   0.539E-03
   1 F= -.34875579E+03 E0= -.34875579E+03  d E =0.000000E+00
  in kB       0.05879    -0.22313     0.30038     0.29583     0.79412     0.32021
  largest force 20.2 meV/Å
point 8
DAV:  15    -0.348755973652E+03    0.53633E-06   -0.42871E-06 17145   0.593E-03
   1 F= -.34875597E+03 E0= -.34875597E+03  d E =0.000000E+00
  in kB       0.10080    -0.14072     0.03077    -0.25779     1.25278     0.12867
  largest force 37.3 meV/Å
point 9
DAV:  14    -0.348756551625E+03   -0.69096E-07   -0.56498E-07 12870   0.200E-03
   1 F= -.34875655E+03 E0= -.34875655E+03  d E =0.000000E+00
  in kB       0.02508    -0.14571    -0.03269    -0.06931     1.07220     0.08851
  largest force 6.5 meV/Å
```

The last point's cell, positions and forces are:

```
  volume of cell :      637.55
      direct lattice vectors                 reciprocal lattice vectors
     0.002455294 -3.736462814  0.000021551     0.078695770 -0.267580928  0.027533752
     6.343364159  1.863857781 -0.016820501     0.157647745  0.000103665  0.012500791
    -2.134420691  2.140188704 26.899478376     0.000098516  0.000000279  0.037183237

 POSITION                                       TOTAL-FORCE (eV/Angst)
 -----------------------------------------------------------------------------------
      2.36592      1.62608     23.76741        -0.001413     -0.000911     -0.000423
      2.21350     -0.22455     17.24998         0.001636      0.002118      0.001616
      0.44860     -2.38883      1.37542         0.000569     -0.000917     -0.001262
     -0.06018     -0.21409     12.67861        -0.000735     -0.000238      0.000423
      4.94297     -0.53995      6.29560        -0.000781     -0.003206     -0.003151
      1.63521     -0.54453      4.08148         0.001608      0.000171      0.000174
      1.71189     -0.21761      8.29231         0.000326      0.000427     -0.003419
      2.11993      1.65103     11.48837         0.000367      0.001453      0.002076
      0.08794      1.64286     18.56060        -0.000880     -0.001604      0.000312
      4.74904      1.34354      2.70214        -0.001294     -0.000330      0.000682
      4.49907      3.49567     22.47383         0.000228      0.002379      0.000353
      5.15667     -0.19989     10.34573         0.000130      0.002809      0.005900
      4.55296      1.64413     16.32561        -0.000253      0.000210     -0.001009
      2.77665     -0.51882      0.59506         0.000270      0.000268      0.000801
      0.05406     -0.24345     24.74867         0.000173      0.000208      0.001200
      1.08692      1.65079     14.97807         0.001307     -0.001162     -0.000527
      3.48916      3.48821     26.03094        -0.000966      0.000828      0.000477
      3.97881     -0.22176     13.58336        -0.000536     -0.000172     -0.001056
      3.44539      1.63655     19.56688        -0.000599     -0.002601     -0.003393
      1.13806     -0.23361     21.46685         0.000846      0.000271      0.000226
 -----------------------------------------------------------------------------------
    total drift:                               -0.000066     -0.000465     -0.000074
```

The table follows the longest of each kind of bond that the unstrained crystal has, which are the contacts within 1.2 times an atom's nearest distance and under 1 Å longer than the sum of the covalent radii. Together, the steps are:

| strain (%) | stress (GPa) | energy (meV/atom) | volume (Å³/atom) | space group | longest Al–Sr (Å) | longest Al–Y (Å) | longest Sr–Sr (Å) | longest Sr–Y (Å) | longest Y–Y (Å) |
| --- | --- | --- | --- | --- | --- | --- | --- | --- | --- |
| 0.00 | 0.000 | 0.00 | 31.747 | Cm | 3.509 | 3.222 | 4.046 | 4.066 | 3.753 |
| 4.00 | 0.465 | 2.23 | 31.799 | P1 | 3.529 | 3.244 | 4.427 | 4.157 | 3.766 |
| 8.01 | -0.107 | 3.49 | 31.878 | P1 | 3.510 | 3.226 | 5.560 | 4.062 | 3.751 |

In the relaxed steps the other five stresses stay within 0.007 GPa of the unstrained cell's. The first step's rise in stress over its strain is 11.6 GPa, where the elastic tensor, calculated separately, gives 14.0 for a very small one. The work of a step is the mean of stress times volume at its two ends, times its logarithmic strain, summed over the components. Up to step 1 that comes to 1.8 meV per atom, against a rise in energy of 2.2.

The highest stress is 0.46 GPa, at step 1, so the peak lies at a strain between 0.0 and 8.0%. If the curve bends downwards, no step rises by more than the one before it, so the peak is at most 2 × 0.465 − 0.000 = 0.93 GPa. The strength is then 0.46 to 0.93 GPa. At step 2 the bond that has stretched most in proportion, which need not be the longest, is Sr–Sr, from 4.05 Å at rest to 5.56. By the last relaxed step a new bond has formed, Sr–Sr, from 5.30 Å at rest to 4.00, so the structure is rearranging and not only stretching. A contact that was no bond at rest counts as a new one once it comes from beyond 1.25 to within 1.15 times its atom's nearest distance at rest, or from beyond 1.5 to within 1.2, if it is then under 1 Å longer than the sum of the covalent radii.

### All the loads

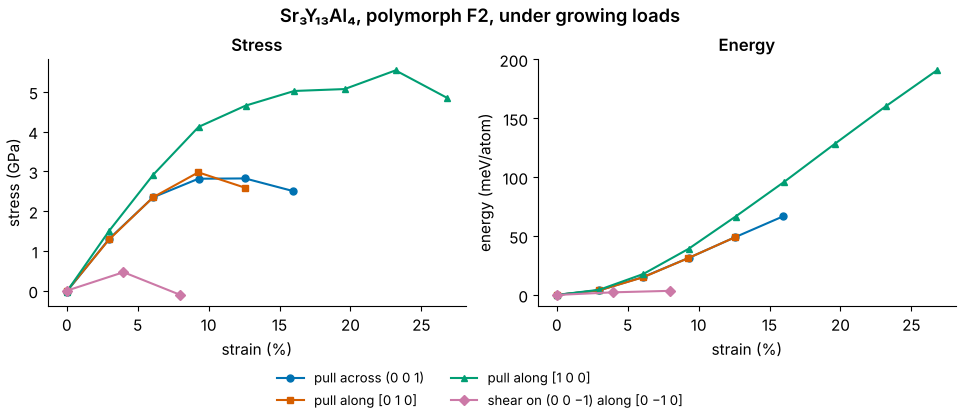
The stress (left) and the energy (right) of polymorph F2 along each load, with the other strains and the atoms relaxed at every step. A curve's peak, which lies near its highest point, is its ideal strength.

In the pull along [1 0 0], step 8 stopped short of the limits, with a force of 17 meV/Å. These strengths are for a perfect crystal at 0 K, with its symmetry kept, and along these loads alone. The weakest direction may be another, and vibrations and flaws would lower them all. Their ranges come from the steps' size alone, and leave out the k-mesh and the functional's error.

## Thermal expansion and heat capacity of polymorph F2

The phonons here are calculated in the learned interatomic potential that was used for the structure search.

A harmonic crystal doesn't expand. A real one does because its frequencies change with strain, so that straining it can lower the phonons' free energy at the cost of some elastic energy. Two routes are taken. The first expands to first order about the static structure, which gives every direction. The second finds the least of the free energy over several volumes, which also gives the bulk modulus against temperature, but it keeps the static shape of the cell at each volume. Neither includes the change of frequency that the phonons' own amplitudes bring.

Polymorph F2 is an ensemble of orderings, and the values are those of ordering F2-1 (Cm, 20 atoms) alone. It stands for 97% of the weight at 300 K, which is its own and that of any other orderings that weren't calculated and are assigned to it. It is periodic, so disorder among the sites isn't included.

### Polymorph F2

The ordering (Cm, 20 atoms) was taken from DFT and relaxed again in the learned potential, since phonons need a structure at rest in the forces that are used. Its volume went from 31.729 to 31.236 Å³ per atom, a change of −1.6%, and the furthest that an atom moved within the cell was 0.059 Å. The conventional cell is then a = 12.640, b = 3.720 and c = 26.631 Å, with α = 90.0°, β = 93.9° and γ = 90.0°.

The force constants come from moving each of the 20 atoms of the primitive cell by ±0.02 Å along three axes, in a supercell of 1400 atoms whose shortest repeat is 37.2 Å. On a mesh of 22×12×2 wave vectors, which avoids Γ, the frequencies reach 7.85 THz and average 3.83 THz. The lowest is 0.26 THz, so none is imaginary.

The mesh's modes are spread as follows, per atom of the crystal. Each mode is divided among the elements by their shares of its kinetic energy.

| Frequency (THz) | All | Al | Sr | Y |
| --- | --- | --- | --- | --- |
| 0.00 to 0.26 | 0.0004 | 0.0000 | 0.0001 | 0.0003 |
| 0.26 to 0.52 | 0.0030 | 0.0002 | 0.0005 | 0.0023 |
| 0.52 to 0.79 | 0.0106 | 0.0007 | 0.0034 | 0.0066 |
| 0.79 to 1.05 | 0.0233 | 0.0012 | 0.0103 | 0.0118 |
| 1.05 to 1.31 | 0.0540 | 0.0022 | 0.0304 | 0.0214 |
| 1.31 to 1.57 | 0.0653 | 0.0036 | 0.0265 | 0.0353 |
| 1.57 to 1.83 | 0.1163 | 0.0075 | 0.0348 | 0.0740 |
| 1.83 to 2.09 | 0.1498 | 0.0098 | 0.0416 | 0.0984 |
| 2.09 to 2.36 | 0.1843 | 0.0113 | 0.0472 | 0.1258 |
| 2.36 to 2.62 | 0.2074 | 0.0115 | 0.0419 | 0.1540 |
| 2.62 to 2.88 | 0.2112 | 0.0092 | 0.0368 | 0.1652 |
| 2.88 to 3.14 | 0.2127 | 0.0081 | 0.0383 | 0.1663 |
| 3.14 to 3.40 | 0.2091 | 0.0066 | 0.0353 | 0.1671 |
| 3.40 to 3.66 | 0.2106 | 0.0061 | 0.0401 | 0.1644 |
| 3.66 to 3.93 | 0.2091 | 0.0058 | 0.0319 | 0.1714 |
| 3.93 to 4.19 | 0.2061 | 0.0039 | 0.0195 | 0.1826 |
| 4.19 to 4.45 | 0.1479 | 0.0024 | 0.0074 | 0.1381 |
| 4.45 to 4.71 | 0.0718 | 0.0011 | 0.0016 | 0.0691 |
| 4.71 to 4.97 | 0.0890 | 0.0012 | 0.0010 | 0.0869 |
| 4.97 to 5.24 | 0.0182 | 0.0001 | 0.0002 | 0.0178 |
| 5.50 to 5.76 | 0.0019 | 0.0016 | 0.0001 | 0.0002 |
| 5.76 to 6.02 | 0.0481 | 0.0418 | 0.0009 | 0.0054 |
| 6.02 to 6.28 | 0.0500 | 0.0443 | 0.0000 | 0.0057 |
| 6.28 to 6.54 | 0.0663 | 0.0546 | 0.0000 | 0.0116 |
| 6.54 to 6.81 | 0.0367 | 0.0306 | 0.0000 | 0.0061 |
| 6.81 to 7.07 | 0.1652 | 0.1412 | 0.0001 | 0.0239 |
| 7.07 to 7.33 | 0.1530 | 0.1287 | 0.0001 | 0.0242 |
| 7.33 to 7.59 | 0.0492 | 0.0409 | 0.0001 | 0.0083 |
| 7.59 to 7.85 | 0.0295 | 0.0237 | 0.0000 | 0.0058 |

#### Heat capacity and entropy

With x = hν/kT, a mode adds k·x²eˣ/(eˣ − 1)² to the heat capacity, k[x/(eˣ − 1) − ln(1 − e⁻ˣ)] to the entropy, and hν/2 + kT ln(1 − e⁻ˣ) to the free energy. These are averaged over the mesh, and given per atom. The mean square frequency is 17.79 THz², which corresponds to a Debye temperature of (h/k)·√(5⟨ν²⟩/3) = 261 K.

| T (K) | Free energy (meV) | Energy (meV) | Entropy (k) | Cv (k) | Cv (J/(g K)) |
| --- | --- | --- | --- | --- | --- |
| 0 | 23.76 | 23.76 | 0.0000 | 0.0000 | 0.0000 |
| 30 | 23.61 | 24.20 | 0.2282 | 0.5756 | 0.0627 |
| 40 | 23.32 | 24.86 | 0.4458 | 0.9512 | 0.1036 |
| 50 | 22.83 | 25.83 | 0.6949 | 1.2848 | 0.1399 |
| 75 | 20.64 | 29.30 | 1.3401 | 1.8881 | 0.2057 |
| 100 | 17.10 | 33.79 | 1.9372 | 2.2490 | 0.2450 |
| 125 | 12.34 | 38.89 | 2.4646 | 2.4690 | 0.2690 |
| 150 | 6.52 | 44.37 | 2.9280 | 2.6087 | 0.2842 |
| 200 | −7.83 | 55.99 | 3.7027 | 2.7656 | 0.3013 |
| 250 | −25.17 | 68.09 | 4.3293 | 2.8453 | 0.3099 |
| 300 | −44.99 | 80.46 | 4.8524 | 2.8907 | 0.3149 |
| 350 | −66.88 | 92.98 | 5.3003 | 2.9188 | 0.3179 |
| 400 | −90.58 | 105.60 | 5.6913 | 2.9374 | 0.3200 |
| 450 | −115.86 | 118.28 | 6.0381 | 2.9503 | 0.3214 |
| 500 | −142.56 | 131.02 | 6.3495 | 2.9596 | 0.3224 |
| 600 | −199.68 | 156.58 | 6.8902 | 2.9718 | 0.3237 |
| 700 | −261.08 | 182.22 | 7.3490 | 2.9793 | 0.3245 |
| 800 | −326.16 | 207.92 | 7.7471 | 2.9841 | 0.3251 |
| 900 | −394.46 | 233.65 | 8.0988 | 2.9874 | 0.3254 |
| 1000 | −465.63 | 259.40 | 8.4137 | 2.9898 | 0.3257 |

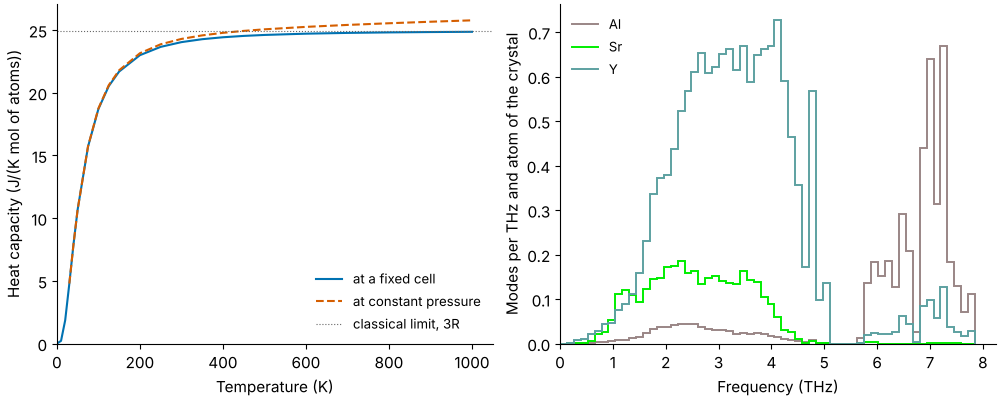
The lattice's heat capacity in F2 (left), and the density of the phonons from which it comes, divided among the elements by their shares of each mode's kinetic energy (right).

#### Stiffness

The cell was strained by ±0.6% in each of the six Voigt directions, with shears as engineering strains, and its atoms were relaxed each time. x, y and z are the Cartesian axes in which the conventional cell's unit vectors are a = (−1.000, 0.000, 0.000), b = (0.000, 1.000, 0.000), c = (0.069, 0.000, −0.998). Stresses are in GPa, and positive in tension.

| Strain | xx | yy | zz | yz | xz | xy | Energy (meV/atom) | Largest shift (Å) |
| --- | --- | --- | --- | --- | --- | --- | --- | --- |
| +xx | 0.422 | 0.169 | 0.119 | 0.000 | −0.044 | 0.000 | 0.247 | 0.017 |
| −xx | −0.429 | −0.173 | −0.123 | 0.000 | 0.045 | 0.000 | 0.250 | 0.017 |
| +yy | 0.170 | 0.404 | 0.139 | 0.000 | 0.003 | 0.000 | 0.238 | 0.015 |
| −yy | −0.173 | −0.421 | −0.143 | 0.000 | −0.004 | 0.000 | 0.245 | 0.015 |
| +zz | 0.120 | 0.137 | 0.351 | 0.000 | 0.038 | 0.000 | 0.207 | 0.019 |
| −zz | −0.121 | −0.145 | −0.366 | 0.000 | −0.040 | 0.000 | 0.212 | 0.018 |
| +yz | −0.001 | 0.000 | −0.003 | 0.122 | 0.000 | −0.024 | 0.071 | 0.034 |
| −yz | −0.001 | 0.000 | −0.003 | −0.122 | 0.000 | 0.024 | 0.071 | 0.034 |
| +xz | −0.045 | 0.004 | 0.038 | 0.000 | 0.109 | 0.000 | 0.064 | 0.022 |
| −xz | 0.045 | −0.004 | −0.039 | 0.000 | −0.110 | 0.000 | 0.064 | 0.022 |
| +xy | −0.002 | −0.001 | −0.001 | −0.024 | 0.000 | 0.220 | 0.129 | 0.007 |
| −xy | −0.002 | −0.001 | −0.001 | 0.024 | 0.000 | −0.220 | 0.129 | 0.007 |

Each column of the stiffness is the difference between two such stresses over 0.012. So C₁₁ = (0.422 − (−0.429))/0.012 = 71.0 GPa. Making the matrix symmetric and giving it the relaxed structure's symmetry changes no entry by more than 0.1 GPa.

| C (GPa) | xx | yy | zz | yz | xz | xy |
| --- | --- | --- | --- | --- | --- | --- |
| xx | 71.0 | 28.6 | 20.1 | 0.0 | −7.4 | 0.0 |
| yy | 28.6 | 68.8 | 23.5 | 0.0 | 0.6 | 0.0 |
| zz | 20.1 | 23.5 | 59.8 | 0.0 | 6.5 | 0.0 |
| yz | 0.0 | 0.0 | 0.0 | 20.3 | 0.0 | −4.0 |
| xz | −7.4 | 0.6 | 6.5 | 0.0 | 18.3 | 0.0 |
| xy | 0.0 | 0.0 | 0.0 | −4.0 | 0.0 | 36.6 |

Its least eigenvalue is 15.0 GPa, so it resists every strain. Its inverse is the compliance S, and one over the sum of S's upper left nine entries is the static bulk modulus under even pressure, 37.7 GPa.

#### Grüneisen parameters

The force constants were calculated again in each of the twelve strained cells. A mode with eigenvector e and angular frequency ω then has γᵢ = −⟨e|∂D/∂εᵢ|e⟩/(2ω²) = −∂ln ω/∂εᵢ, where D is the dynamical matrix, and its volume parameter is the mean of γ along x, y and z. The optical modes at Γ are these. Each tensor is given the relaxed structure's symmetry, since a supercell can have less. Modes within 0.005 THz share their mean.

| Mode | THz | Mostly | γ xx | γ yy | γ zz | γ volume |
| --- | --- | --- | --- | --- | --- | --- |
| 4 | 0.64 | Y 85% | 0.64 | 0.64 | −0.46 | 0.28 |
| 5 | 0.80 | Y 71% | 1.01 | 0.40 | 3.21 | 1.54 |
| 6 | 1.00 | Y 57% | 1.05 | −0.39 | 1.14 | 0.60 |
| 7 | 1.11 | Sr 69% | 1.35 | −0.08 | 3.11 | 1.46 |
| 8 | 1.29 | Y 80% | 0.26 | 1.12 | 3.29 | 1.56 |
| 9 | 1.34 | Sr 84% | 2.19 | −0.67 | 2.44 | 1.32 |
| 10 | 1.43 | Y 82% | 1.45 | −0.26 | 1.08 | 0.76 |
| 11 | 1.64 | Sr 69% | 1.43 | 0.19 | 2.88 | 1.50 |
| 12 | 1.65 | Sr 49% | 0.20 | 0.42 | 2.58 | 1.07 |
| 13 | 1.73 | Sr 48% | 2.04 | −0.40 | −0.23 | 0.47 |
| 14 | 1.86 | Y 70% | 1.05 | 0.13 | 1.94 | 1.04 |
| 15 | 2.17 | Y 92% | 1.06 | 0.53 | 1.36 | 0.98 |
| 16 | 2.19 | Y 71% | −0.06 | −2.35 | 0.99 | −0.47 |
| 17 | 2.31 | Y 87% | 0.09 | −0.67 | 1.16 | 0.19 |
| 18 | 2.37 | Y 65% | 0.70 | −0.57 | 0.97 | 0.37 |
| 19 | 2.52 | Y 65% | 1.01 | 0.58 | 2.66 | 1.42 |
| 20 | 2.52 | Y 94% | 0.94 | 0.66 | 1.25 | 0.95 |
| 21 | 2.60 | Y 98% | 0.81 | 1.60 | 0.51 | 0.98 |
| 22 | 2.65 | Y 73% | 0.75 | 0.71 | 2.21 | 1.22 |
| 23 | 2.68 | Y 99% | 0.84 | 1.34 | 0.65 | 0.94 |
| 24 | 2.74 | Y 80% | 0.60 | 0.15 | 1.23 | 0.66 |
| 25 | 2.77 | Y 54% | 1.17 | 1.02 | 1.85 | 1.35 |
| 26 | 2.90 | Y 98% | 0.89 | 0.50 | 0.95 | 0.78 |
| 27 | 2.95 | Sr 53% | 0.98 | 0.63 | 1.34 | 0.98 |
| 28 | 2.99 | Y 83% | 0.66 | 0.84 | 1.21 | 0.90 |
| 29 | 3.07 | Y 100% | 0.25 | 0.94 | 1.33 | 0.84 |
| 30 | 3.31 | Y 60% | 1.40 | 0.75 | 1.97 | 1.38 |
| 31 | 3.43 | Y 53% | 1.44 | 0.56 | 1.48 | 1.16 |
| 32 | 3.48 | Y 88% | 0.70 | 0.56 | 1.72 | 0.99 |
| 33 | 3.52 | Y 100% | 1.25 | 0.13 | 0.66 | 0.68 |
| 34 | 3.57 | Y 93% | 1.06 | −0.01 | 0.74 | 0.60 |
| 35 | 3.66 | Y 100% | 1.28 | 0.26 | 0.71 | 0.75 |
| 36 | 3.68 | Y 85% | 0.91 | 0.26 | 1.98 | 1.05 |
| 37 | 3.73 | Y 69% | 0.97 | 0.46 | 1.58 | 1.00 |
| 38 | 3.91 | Y 80% | 1.34 | 0.37 | 1.52 | 1.08 |
| 39 | 3.96 | Y 90% | 2.14 | 0.36 | 0.70 | 1.07 |
| 40 | 4.07 | Y 99% | 1.40 | 0.39 | 0.58 | 0.79 |
| 41 | 4.07 | Y 93% | 1.40 | 0.39 | 0.58 | 0.79 |
| 42 | 4.09 | Y 99% | 0.91 | 0.18 | 0.66 | 0.59 |
| 43 | 4.15 | Y 89% | 1.33 | 0.70 | 0.68 | 0.90 |
| 44 | 4.26 | Y 96% | 1.71 | 0.56 | 0.83 | 1.03 |
| 45 | 4.44 | Y 94% | 2.06 | 0.68 | 0.86 | 1.20 |
| 46 | 4.48 | Y 97% | 1.95 | 0.61 | 0.90 | 1.16 |
| 47 | 4.82 | Y 97% | 0.54 | 0.19 | 1.55 | 0.76 |
| 48 | 5.02 | Y 97% | 0.50 | 0.10 | 1.53 | 0.71 |
| 49 | 5.74 | Al 86% | −0.07 | 1.97 | 1.74 | 1.21 |
| 50 | 6.03 | Al 88% | 0.14 | 1.86 | 1.91 | 1.30 |
| 51 | 6.45 | Al 74% | 0.24 | 1.80 | 1.73 | 1.26 |
| 52 | 6.57 | Al 75% | 0.37 | 1.94 | 1.58 | 1.30 |
| 53 | 6.80 | Al 93% | 1.25 | 1.13 | 1.04 | 1.14 |
| 54 | 6.81 | Al 81% | 1.23 | 1.37 | 0.38 | 0.99 |
| 55 | 6.85 | Al 81% | 1.05 | 1.30 | 0.48 | 0.94 |
| 56 | 6.89 | Al 93% | 1.26 | 1.25 | 0.89 | 1.13 |
| 57 | 6.97 | Al 92% | 1.38 | 1.48 | 0.81 | 1.22 |
| 58 | 6.98 | Al 90% | 1.29 | 1.32 | 0.89 | 1.17 |
| 59 | 7.12 | Al 83% | 1.18 | 1.71 | 0.04 | 0.98 |
| 60 | 7.15 | Al 82% | 1.60 | 1.78 | 0.28 | 1.22 |

Over the whole mesh, with the branches numbered by frequency at each wave vector:

| Branch | Range (THz) | Mean γ | Its standard deviation | Heat capacity at 300 K (k) | Mostly |
| --- | --- | --- | --- | --- | --- |
| 1 | 0.26 to 1.48 | 1.86 | 0.89 | 0.997 | Sr 73% |
| 2 | 0.29 to 1.83 | 0.64 | 0.33 | 0.995 | Y 72% |
| 3 | 0.47 to 1.93 | 0.75 | 0.34 | 0.995 | Y 62% |
| 4 | 0.56 to 2.08 | 0.83 | 0.31 | 0.994 | Y 59% |
| 5 | 0.74 to 2.17 | 0.75 | 0.27 | 0.993 | Y 65% |
| 6 | 0.95 to 2.25 | 0.83 | 0.22 | 0.993 | Y 64% |
| 7 | 1.11 to 2.34 | 0.78 | 0.30 | 0.992 | Y 63% |
| 8 | 1.20 to 2.38 | 0.77 | 0.29 | 0.991 | Y 66% |
| 9 | 1.36 to 2.43 | 0.75 | 0.25 | 0.991 | Y 66% |
| 10 | 1.38 to 2.48 | 0.75 | 0.21 | 0.990 | Y 67% |
| 11 | 1.59 to 2.58 | 0.76 | 0.20 | 0.989 | Y 67% |
| 12 | 1.70 to 2.60 | 0.73 | 0.19 | 0.989 | Y 68% |
| 13 | 1.83 to 2.68 | 0.72 | 0.17 | 0.988 | Y 72% |
| 14 | 1.90 to 2.73 | 0.76 | 0.15 | 0.987 | Y 76% |
| 15 | 2.12 to 2.78 | 0.79 | 0.18 | 0.987 | Y 76% |
| 16 | 2.20 to 2.86 | 0.75 | 0.17 | 0.986 | Y 76% |
| 17 | 2.25 to 2.92 | 0.76 | 0.18 | 0.985 | Y 78% |
| 18 | 2.32 to 2.96 | 0.81 | 0.15 | 0.985 | Y 77% |
| 19 | 2.42 to 3.05 | 0.85 | 0.12 | 0.984 | Y 77% |
| 20 | 2.48 to 3.11 | 0.88 | 0.10 | 0.983 | Y 76% |
| 21 | 2.58 to 3.15 | 0.91 | 0.12 | 0.982 | Y 77% |
| 22 | 2.63 to 3.21 | 0.89 | 0.11 | 0.982 | Y 77% |
| 23 | 2.68 to 3.27 | 0.94 | 0.11 | 0.981 | Y 78% |
| 24 | 2.70 to 3.31 | 0.99 | 0.10 | 0.980 | Y 75% |
| 25 | 2.79 to 3.39 | 0.97 | 0.14 | 0.979 | Y 77% |
| 26 | 2.84 to 3.48 | 0.97 | 0.13 | 0.979 | Y 82% |
| 27 | 2.88 to 3.53 | 1.00 | 0.13 | 0.978 | Y 82% |
| 28 | 2.95 to 3.59 | 1.03 | 0.10 | 0.977 | Y 80% |
| 29 | 2.99 to 3.66 | 1.06 | 0.14 | 0.976 | Y 81% |
| 30 | 3.08 to 3.71 | 1.07 | 0.12 | 0.976 | Y 76% |
| 31 | 3.19 to 3.77 | 1.09 | 0.12 | 0.975 | Y 76% |
| 32 | 3.22 to 3.83 | 1.09 | 0.14 | 0.973 | Y 70% |
| 33 | 3.31 to 3.91 | 1.11 | 0.12 | 0.973 | Y 76% |
| 34 | 3.38 to 3.96 | 1.09 | 0.10 | 0.972 | Y 76% |
| 35 | 3.43 to 3.99 | 1.07 | 0.13 | 0.971 | Y 84% |
| 36 | 3.48 to 4.04 | 1.08 | 0.10 | 0.970 | Y 80% |
| 37 | 3.53 to 4.08 | 1.11 | 0.10 | 0.969 | Y 86% |
| 38 | 3.58 to 4.12 | 1.06 | 0.07 | 0.968 | Y 88% |
| 39 | 3.71 to 4.20 | 1.05 | 0.08 | 0.967 | Y 89% |
| 40 | 3.81 to 4.24 | 0.99 | 0.12 | 0.966 | Y 94% |
| 41 | 3.83 to 4.28 | 1.00 | 0.13 | 0.965 | Y 94% |
| 42 | 4.00 to 4.34 | 1.05 | 0.07 | 0.964 | Y 94% |
| 43 | 4.07 to 4.38 | 1.05 | 0.08 | 0.962 | Y 94% |
| 44 | 4.12 to 4.45 | 1.03 | 0.07 | 0.961 | Y 94% |
| 45 | 4.30 to 4.58 | 0.95 | 0.07 | 0.958 | Y 95% |
| 46 | 4.44 to 4.73 | 0.91 | 0.09 | 0.956 | Y 97% |
| 47 | 4.70 to 4.84 | 0.79 | 0.08 | 0.953 | Y 97% |
| 48 | 4.79 to 5.08 | 0.75 | 0.12 | 0.950 | Y 98% |
| 49 | 5.75 to 5.95 | 1.30 | 0.04 | 0.929 | Al 87% |
| 50 | 6.03 to 6.23 | 1.34 | 0.04 | 0.923 | Al 89% |
| 51 | 6.38 to 6.55 | 1.19 | 0.04 | 0.916 | Al 82% |
| 52 | 6.51 to 6.68 | 1.18 | 0.05 | 0.913 | Al 83% |
| 53 | 6.80 to 6.99 | 1.06 | 0.04 | 0.904 | Al 85% |
| 54 | 6.81 to 7.00 | 1.02 | 0.05 | 0.903 | Al 84% |
| 55 | 6.85 to 7.31 | 1.09 | 0.08 | 0.899 | Al 85% |
| 56 | 6.89 to 7.31 | 1.17 | 0.05 | 0.898 | Al 87% |
| 57 | 6.96 to 7.48 | 1.14 | 0.06 | 0.896 | Al 86% |
| 58 | 6.96 to 7.56 | 1.11 | 0.10 | 0.895 | Al 86% |
| 59 | 7.13 to 7.82 | 1.08 | 0.06 | 0.890 | Al 81% |
| 60 | 7.15 to 7.85 | 1.09 | 0.07 | 0.890 | Al 82% |

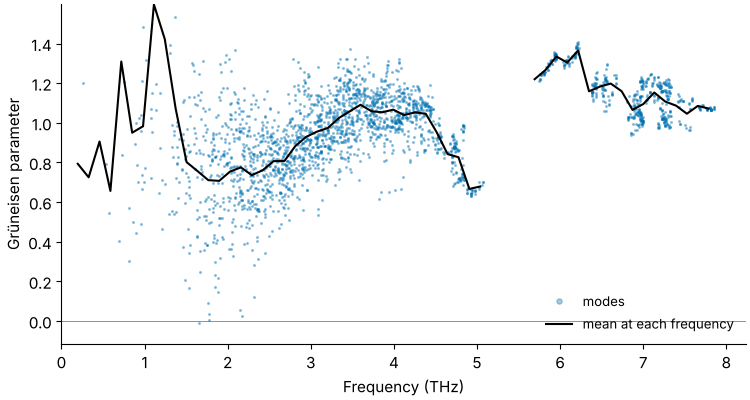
The volume Grüneisen parameters of 2,500 modes of F2 picked at random from the mesh, of which 29 lie outside the plot. A positive one softens as the crystal swells. Modes with a negative one hold 0.3% of the heat capacity at 300 K.

#### Expansion to first order

Warming at a fixed cell builds up a thermal pressure, positive in compression, whose slope with temperature is Σ c·γᵢ/V over the modes, where c is a mode's heat capacity. Letting the cell yield turns that into α = S·Σ c·γ/V. At 300 K, Cv = 2.8907 k per atom and V = 31.236 Å³ per atom, so Cv/V = 1.2777 MPa/K.

| Direction | γ, weighted by heat capacity | Thermal pressure's slope (MPa/K) | α (10⁻⁶/K) |
| --- | --- | --- | --- |
| xx | 0.796 | 1.017 | 6.60 |
| yy | 1.125 | 1.437 | 13.89 |
| zz | 0.990 | 1.265 | 12.12 |
| yz | 0.000 | 0.000 | 0.00 |
| xz | 0.208 | 0.266 | 12.43 |
| xy | 0.000 | 0.000 | 0.00 |

The first three add up to a volume coefficient of 32.6×10⁻⁶/K, and the shears are engineering strains. The tensor's principal values are 2.6, 13.9, 16.2×10⁻⁶/K. Zero-point motion alone swells the static cell by 0.32% in volume. The heat capacity at constant pressure adds T·V·α·C·α, which is 0.0308 k per atom at 300 K.

| T (K) | γ = αBV/Cv | α along a (10⁻⁶/K) | along b | along c | α volume | Volume over the static one (%) | Cp (J/(K mol of atoms)) |
| --- | --- | --- | --- | --- | --- | --- | --- |
| 30 | 0.917 | 0.22 | 2.57 | 3.12 | 6.19 | 0.328 | 4.787 |
| 40 | 0.916 | 0.94 | 4.27 | 4.62 | 10.22 | 0.336 | 7.913 |
| 50 | 0.923 | 1.75 | 5.77 | 5.91 | 13.91 | 0.348 | 10.690 |
| 75 | 0.938 | 3.44 | 8.61 | 8.11 | 20.78 | 0.392 | 15.725 |
| 100 | 0.947 | 4.53 | 10.43 | 9.32 | 24.99 | 0.450 | 18.750 |
| 125 | 0.953 | 5.22 | 11.59 | 10.01 | 27.59 | 0.516 | 20.605 |
| 150 | 0.956 | 5.67 | 12.34 | 10.43 | 29.25 | 0.587 | 21.793 |
| 200 | 0.960 | 6.19 | 13.20 | 10.89 | 31.12 | 0.738 | 23.150 |
| 250 | 0.961 | 6.45 | 13.64 | 11.12 | 32.07 | 0.897 | 23.863 |
| 300 | 0.962 | 6.60 | 13.89 | 11.24 | 32.62 | 1.058 | 24.290 |
| 350 | 0.963 | 6.70 | 14.05 | 11.32 | 32.96 | 1.222 | 24.573 |
| 400 | 0.963 | 6.76 | 14.16 | 11.37 | 33.18 | 1.388 | 24.776 |
| 450 | 0.963 | 6.81 | 14.23 | 11.41 | 33.33 | 1.554 | 24.931 |
| 500 | 0.964 | 6.84 | 14.28 | 11.43 | 33.45 | 1.721 | 25.055 |
| 600 | 0.964 | 6.88 | 14.35 | 11.46 | 33.59 | 2.056 | 25.251 |
| 700 | 0.964 | 6.90 | 14.39 | 11.48 | 33.68 | 2.393 | 25.406 |
| 800 | 0.964 | 6.92 | 14.42 | 11.50 | 33.74 | 2.730 | 25.540 |
| 900 | 0.964 | 6.93 | 14.44 | 11.51 | 33.78 | 3.067 | 25.660 |
| 1000 | 0.964 | 6.94 | 14.45 | 11.51 | 33.81 | 3.405 | 25.773 |

Under 30 K the mesh is too coarse for the few modes that count.

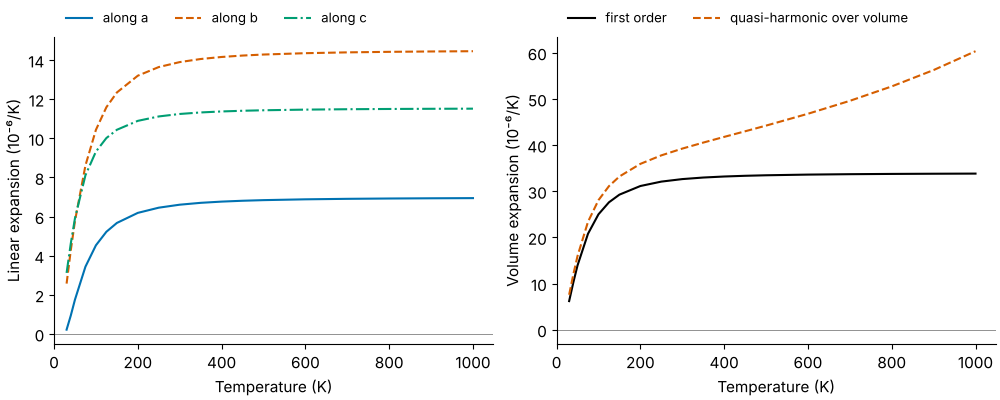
The coefficients of thermal expansion of F2, along the conventional cell's axes to first order (left) and of its volume (right). The quasi-harmonic curve ends where its least free energy leaves the volumes in the fit, or at 1,000 K.

#### The quasi-harmonic approximation over volume

At each of these volumes the cell's shape and the atoms were relaxed in the static potential, and the phonons were calculated again. Energies are in meV per atom, the static one being measured from the static minimum.

| Change (%) | Volume (Å³/atom) | Static energy | Static pressure (GPa) | Lowest mode (THz) | Mean (THz) | Phonons' free energy at 0 K | 300 K | 600 K | 900 K | In the fit |
| --- | --- | --- | --- | --- | --- | --- | --- | --- | --- | --- |
| −3.5 | 30.143 | 4.78 | 1.445 | 0.26 | 3.973 | 24.65 | −42.13 | −194.14 | −386.21 | yes |
| −2.0 | 30.611 | 1.52 | 0.794 | 0.26 | 3.911 | 24.26 | −43.35 | −196.51 | −389.74 | yes |
| −1.0 | 30.924 | 0.37 | 0.386 | 0.26 | 3.870 | 24.01 | −44.17 | −198.10 | −392.11 | yes |
| 0.0 | 31.236 | 0.00 | 0.000 | 0.26 | 3.831 | 23.76 | −44.98 | −199.67 | −394.46 | yes |
| 1.0 | 31.548 | 0.36 | −0.368 | 0.26 | 3.795 | 23.54 | −45.71 | −201.08 | −396.56 | yes |
| 2.0 | 31.861 | 1.42 | −0.718 | 0.25 | 3.758 | 23.31 | −46.50 | −202.63 | −398.87 | yes |
| 3.5 | 32.329 | 4.25 | −1.208 | 0.25 | 3.697 | 22.94 | −47.86 | −205.28 | −402.83 | yes |
| 5.0 | 32.798 | 8.44 | −1.650 | 0.24 | 3.638 | 22.57 | −49.36 | −208.22 | −407.22 | yes |
| 7.0 | 33.423 | 15.90 | −2.163 | 0.23 | 3.568 | 22.13 | −51.24 | −211.91 | −412.74 | yes |
| 9.5 | 34.204 | 27.80 | −2.725 | 0.23 | 3.499 | 21.70 | −52.55 | −214.44 | −416.50 | no |

Modes that are imaginary or under 0.1 THz are left out of the sums, and take their entropy with them. So the fit uses the longest run of volumes round the static one in which a real lowest mode keeps a third of its frequency, the share that is left out changes by under 0.05%, the cell relaxed, and the results lie on smooth curves.

The static energy is fitted by a third-order Birch–Murnaghan curve, which gives the calculated pressures within 0.02 GPa, and the phonons' free energy by a parabola, which misses it at 300 K by at most 0.089 meV per atom. Their sum F is least at the equilibrium volume. There B = V·∂²F/∂V², α = (∂s/∂V)/B with s the entropy, and Cp = Cv + T·V·B·α².

| T (K) | Volume (Å³/atom) | B (GPa) | α volume (10⁻⁶/K) | The same to first order | Cp (J/(K mol of atoms)) |
| --- | --- | --- | --- | --- | --- |
| 0 | 31.3367 | 37.3 | 0.0 | 0.0 | 0.000 |
| 50 | 31.3465 | 37.0 | 15.9 | 13.9 | 10.730 |
| 75 | 31.3621 | 36.8 | 23.4 | 20.8 | 15.771 |
| 100 | 31.3826 | 36.6 | 28.1 | 25.0 | 18.796 |
| 125 | 31.4055 | 36.3 | 31.1 | 27.6 | 20.650 |
| 150 | 31.4310 | 36.1 | 33.2 | 29.2 | 21.837 |
| 200 | 31.4851 | 35.5 | 35.9 | 31.1 | 23.196 |
| 250 | 31.5433 | 35.0 | 37.8 | 32.1 | 23.917 |
| 300 | 31.6040 | 34.4 | 39.2 | 32.6 | 24.357 |
| 350 | 31.6671 | 33.8 | 40.5 | 33.0 | 24.658 |
| 400 | 31.7327 | 33.3 | 41.8 | 33.2 | 24.883 |
| 450 | 31.7999 | 32.7 | 43.0 | 33.3 | 25.065 |
| 500 | 31.8696 | 32.1 | 44.2 | 33.4 | 25.223 |
| 600 | 32.0148 | 30.9 | 46.8 | 33.6 | 25.502 |
| 700 | 32.1689 | 29.6 | 49.6 | 33.7 | 25.768 |
| 800 | 32.3337 | 28.4 | 52.7 | 33.7 | 26.047 |
| 900 | 32.5100 | 27.0 | 56.2 | 33.8 | 26.354 |
| 1000 | 32.7002 | 25.7 | 60.3 | 33.8 | 26.705 |

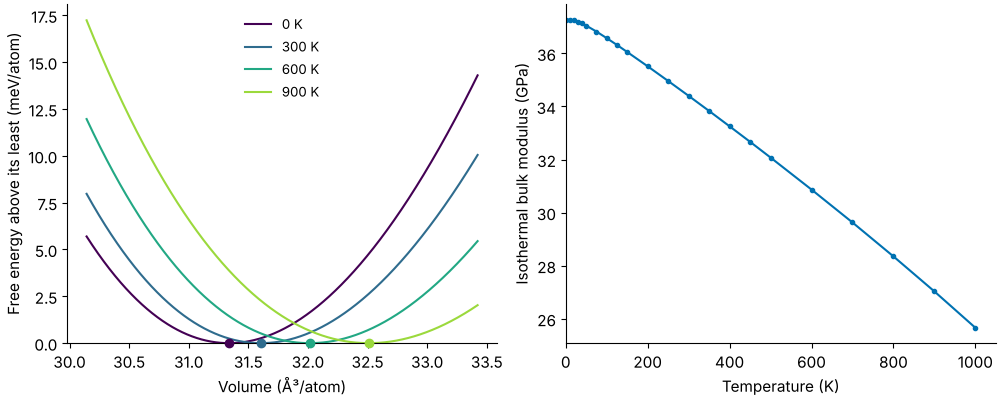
The fitted quasi-harmonic free energy of F2 against volume, each curve measured from its own lowest value, with a dot on each minimum that lies inside the range (left). The bulk modulus is the curvature at the minimum (right).

#### Error bars

The first-order calculation was repeated with a supercell of 640 atoms, a mesh of 16×10×2 and strains of ±1.0%. Its lowest mode is 0.28 THz. At 300 K the two runs give the following.

| Run | α along a (10⁻⁶/K) | along b | along c | α volume | γ = αBV/Cv | Static B (GPa) | Cp (J/(K mol of atoms)) | Entropy (J/(K mol of atoms)) |
| --- | --- | --- | --- | --- | --- | --- | --- | --- |
| Main | 6.60 | 13.89 | 11.24 | 32.62 | 0.96 | 37.69 | 24.29 | 40.35 |
| Repeated | 7.94 | 12.81 | 11.94 | 33.40 | 0.99 | 37.72 | 24.29 | 40.35 |

The fit over volume was repeated without an outer volume.

| Fit | B (GPa) | α volume (10⁻⁶/K) |
| --- | --- | --- |
| All volumes | 34.40 | 39.22 |
| Without the smallest | 34.21 | 38.67 |
| Without the largest | 34.59 | 38.96 |

The potential was tested against r²SCAN+rVV10 in a cell of 20 atoms of F2, at rest and with every atom moved at random by about 0.06 Å along each axis, one way and then the opposite way. The part of the forces that changes sign is harmonic, and the part that keeps its sign is anharmonic.

| Part | DFT's rms force (eV/Å) | The potential's over DFT's, by least squares | Rms miss |
| --- | --- | --- | --- |
| Harmonic | 0.2450 | 1.00 | 7% |
| Anharmonic | 0.0242 | 1.06 | 24% |

Scaling each set of constants to match DFT gives a further row. The expansion goes as the cubic constants over the square of the harmonic ones, γ as their plain ratio, B as the harmonic ones, and the entropy as −1.5R times their logarithm.

| Value | Source | Arithmetic | Change |
| --- | --- | --- | --- |
| Volume expansion, first order (10⁻⁶/K) | supercell, mesh and strain | 33.40 − 32.62 | 0.78 |
| Volume expansion, first order (10⁻⁶/K) | the two theories | 39.22 − 32.62 | 6.60 |
| Volume expansion, first order (10⁻⁶/K) | the potential against DFT | 32.62 × (1.00²/1.06 − 1) | −1.85 |
| Volume expansion, quasi-harmonic over volume (10⁻⁶/K) | the two theories | 32.62 − 39.22 | −6.60 |
| Volume expansion, quasi-harmonic over volume (10⁻⁶/K) | the fit's range | 38.67 − 39.22 | −0.55 |
| Volume expansion, quasi-harmonic over volume (10⁻⁶/K) | the potential against DFT | 39.22 × (1.00²/1.06 − 1) | −2.22 |
| Grüneisen parameter, αBV/Cv | supercell, mesh and strain | 0.99 − 0.96 | 0.03 |
| Grüneisen parameter, αBV/Cv | the two theories | 6.60 × 0.0295, which is BV/Cv in 10⁶ K | 0.19 |
| Grüneisen parameter, αBV/Cv | the potential against DFT | 0.96 × (1.00/1.06 − 1) | −0.05 |
| Cp (J/(K mol of atoms)) | supercell, mesh and strain | 24.29 − 24.29 | 0.00 |
| Cp (J/(K mol of atoms)) | the expansion's bar | 2 × 6.90/32.62 × 0.26, which is Cp − Cv | 0.11 |
| Vibrational entropy (J/(K mol of atoms)) | supercell, mesh and strain | 40.35 − 40.35 | 0.00 |
| Vibrational entropy (J/(K mol of atoms)) | the potential against DFT | 1.5R × ln 1.00 | 0.00 |
| Static bulk modulus (GPa) | supercell, mesh and strain | 37.72 − 37.69 | 0.03 |
| Static bulk modulus (GPa) | the potential against DFT | 37.69 × (1/1.00 − 1) | 0.00 |
| Bulk modulus, quasi-harmonic over volume (GPa) | the fit's range | 34.59 − 34.40 | 0.19 |
| Bulk modulus, quasi-harmonic over volume (GPa) | the potential against DFT | 34.40 × (1/1.00 − 1) | 0.00 |

A value's bar is the root of the sum of the squares of its changes, and at least one in the last place that is printed.

### The polymorph's values

| At 300 K | Value | Error bar | The bar covers |
| --- | --- | --- | --- |
| Volume expansion, first order (10⁻⁶/K) | 32.6 | ±6.9 | supercell, mesh and strain; the two theories; the potential against DFT |
| Volume expansion, quasi-harmonic over volume (10⁻⁶/K) | 39.2 | ±7.0 | the two theories; the fit's range; the potential against DFT |
| Grüneisen parameter, αBV/Cv | 0.96 | ±0.20 | supercell, mesh and strain; the two theories; the potential against DFT |
| Cp (J/(K mol of atoms)) | 24.29 | ±0.11 | supercell, mesh and strain; the expansion's bar |
| Vibrational entropy (J/(K mol of atoms)) | 40.35 | ±0.01 | supercell, mesh and strain; the potential against DFT |
| Static bulk modulus (GPa) | 37.7 | ±0.1 | supercell, mesh and strain; the potential against DFT |
| Bulk modulus, quasi-harmonic over volume (GPa) | 34.4 | ±0.2 | the fit's range; the potential against DFT |
| Cp (J/(g K)) | 0.318 | ±0.001 | supercell, mesh and strain; the expansion's bar |
| Debye temperature of the hot limit, from the mean square frequency (K) | 261 | not calculated | nothing |

The linear expansion of F2 at 300 K, to first order and in 10⁻⁶/K, is:

| Run | Along a | Along b | Along c | Least principal value | Middle | Greatest |
| --- | --- | --- | --- | --- | --- | --- |
| Main | 6.6 | 13.9 | 11.2 | 2.6 | 13.9 | 16.2 |
| Repeated with other settings | 7.9 | 12.8 | 11.9 | 4.7 | 12.8 | 15.9 |

No bar covers anharmonicity beyond the quasi-harmonic level or the functional's error. The test against DFT enters only as overall ratios of the forces in a fixed cell, and strains nothing, so the potential's error can be far over these bars, most of all in the bulk modulus. Values above room temperature assume that the phase survives. The electrons' heat capacity is left out.

## Thermal conductivity of the lattice of polymorph F2

The phonons here are calculated in the learned interatomic potential that was used for the structure search.

Phonons carry heat in two ways. Each mode travels as a particle until it is scattered, which gives κ = Σ c·v·v·τ/V from its heat capacity c, group velocity v and lifetime τ. Where branches lie closer together than their widths, heat also passes between them like a wave. That second part, the coherence, comes from the terms of the Green–Kubo formula that join two different branches at one wave vector, each weighted by a Lorentzian of their difference in frequency with the sum of their widths. It is negligible in simple crystals, but its share grows with temperature, and it can dominate in large or soft cells. Both need the modes' widths, and so the cubic part of the energy.

Polymorph F2 is an ensemble of orderings, and the values are those of ordering F2-1 (Cm, 20 atoms) alone. It stands for 97% of the weight at 300 K, which is its own and that of any other orderings that weren't calculated and are assigned to it. It is periodic, so disorder among the sites isn't included.

### Polymorph F2

The structure (20 atoms in the primitive cell) is at rest in the potential, and its harmonic constants come from a supercell of 1400 atoms.

#### How anharmonic it is

Six supercells were drawn at each temperature from the harmonic phonons' own distribution of displacements, with zero-point motion and without modes under 0.3 THz. The measure is the rms of the force that the harmonic constants miss, over the rms of the whole force. The test's supercell is smaller than the phonons', and has harmonic constants of its own. Perturbation theory is taken here to be rough where that passes 0.4.

| T (K) | All atoms | Al | Sr | Y |
| --- | --- | --- | --- | --- |
| 100 | 0.125 | 0.128 | 0.114 | 0.125 |
| 300 | 0.194 | 0.202 | 0.186 | 0.192 |
| 600 | 0.266 | 0.287 | 0.257 | 0.261 |

#### Third-order force constants

Each atom of the primitive cell was moved by ±0.03 Å along each axis, together with each atom within 6.46 Å of it, in a supercell of 160 atoms. That took 28,080 supercells. From the force F on a third atom, Φ = −[F(+,+) − F(+,−) − F(−,+) + F(−,−)]/(4h²), where h is the step. The constants were kept for the 17,000 ordered sets of three atoms, the first in the primitive cell, that all lie within that range of one another. They should not depend on the order of the three, and averaging over the orders changed them by 6.71%. They should also sum to zero over any one atom, since moving the whole crystal costs nothing. The cut-off breaks that rule slightly, and restoring it changed them by 4.01%.

#### Widths

A mode decays into two others, or merges with one, at a rate given by the golden rule, and its width is that rate over 2π. The sum runs over a mesh of 480 wave vectors, of which 136 are distinct, with tetrahedra for the conservation of energy. Natural isotopes add a width that doesn't depend on temperature. Widths here are full widths in THz, and a lifetime is τ = 1/(2π × width). These are the optical modes at Γ. The rule fails for a mode that is wider than its frequency, and overstates the isotopes' width in a flat branch.

| Mode | THz | Width at 100 K | 300 K | 600 K | From isotopes | Lifetime at 300 K (ps) |
| --- | --- | --- | --- | --- | --- | --- |
| 4 | 0.64 | 0.0042 | 0.0147 | 0.0298 | 0.0000 | 10.8 |
| 5 | 0.80 | 0.0044 | 0.0164 | 0.0337 | 0.0000 | 9.69 |
| 6 | 1.00 | 0.0041 | 0.0140 | 0.0283 | 0.0000 | 11.4 |
| 7 | 1.11 | 0.0069 | 0.0239 | 0.0486 | 0.0000 | 6.66 |
| 8 | 1.29 | 0.0044 | 0.0147 | 0.0298 | 0.0000 | 10.8 |
| 9 | 1.34 | 0.0115 | 0.0385 | 0.0779 | 0.0000 | 4.13 |
| 10 | 1.43 | 0.0093 | 0.0316 | 0.0640 | 0.0000 | 5.03 |
| 11 | 1.64 | 0.0086 | 0.0300 | 0.0610 | 0.0001 | 5.30 |
| 12 | 1.65 | 0.0041 | 0.0137 | 0.0278 | 0.0000 | 11.6 |
| 13 | 1.73 | 0.0094 | 0.0311 | 0.0628 | 0.0001 | 5.11 |
| 14 | 1.86 | 0.0079 | 0.0272 | 0.0553 | 0.0000 | 5.84 |
| 15 | 2.17 | 0.0078 | 0.0261 | 0.0527 | 0.0000 | 6.11 |
| 16 | 2.19 | 0.0118 | 0.0396 | 0.0801 | 0.0000 | 4.02 |
| 17 | 2.31 | 0.0095 | 0.0321 | 0.0649 | 0.0000 | 4.96 |
| 18 | 2.37 | 0.0105 | 0.0348 | 0.0702 | 0.0001 | 4.57 |
| 19 | 2.52 | 0.0088 | 0.0291 | 0.0587 | 0.0001 | 5.47 |
| 20 | 2.52 | 0.0062 | 0.0218 | 0.0444 | 0.0000 | 7.29 |
| 21 | 2.60 | 0.0077 | 0.0303 | 0.0623 | 0.0000 | 5.26 |
| 22 | 2.65 | 0.0091 | 0.0293 | 0.0590 | 0.0000 | 5.42 |
| 23 | 2.68 | 0.0119 | 0.0467 | 0.0960 | 0.0000 | 3.41 |
| 24 | 2.74 | 0.0080 | 0.0262 | 0.0529 | 0.0000 | 6.06 |
| 25 | 2.77 | 0.0087 | 0.0282 | 0.0568 | 0.0001 | 5.63 |
| 26 | 2.90 | 0.0078 | 0.0298 | 0.0611 | 0.0000 | 5.35 |
| 27 | 2.95 | 0.0130 | 0.0407 | 0.0818 | 0.0002 | 3.89 |
| 28 | 2.99 | 0.0225 | 0.0686 | 0.1375 | 0.0000 | 2.32 |
| 29 | 3.07 | 0.0069 | 0.0259 | 0.0531 | 0.0000 | 6.14 |
| 30 | 3.31 | 0.0186 | 0.0555 | 0.1110 | 0.0001 | 2.86 |
| 31 | 3.43 | 0.0112 | 0.0342 | 0.0686 | 0.0003 | 4.62 |
| 32 | 3.48 | 0.0135 | 0.0410 | 0.0823 | 0.0001 | 3.87 |
| 33 | 3.52 | 0.0070 | 0.0243 | 0.0494 | 0.0000 | 6.55 |
| 34 | 3.57 | 0.0124 | 0.0388 | 0.0781 | 0.0000 | 4.10 |
| 35 | 3.66 | 0.0084 | 0.0294 | 0.0599 | 0.0000 | 5.41 |
| 36 | 3.68 | 0.0177 | 0.0529 | 0.1059 | 0.0000 | 3.01 |
| 37 | 3.73 | 0.0171 | 0.0508 | 0.1016 | 0.0001 | 3.12 |
| 38 | 3.91 | 0.0201 | 0.0593 | 0.1185 | 0.0000 | 2.68 |
| 39 | 3.96 | 0.0203 | 0.0599 | 0.1198 | 0.0000 | 2.66 |
| 40 | 4.07 | 0.0125 | 0.0411 | 0.0832 | 0.0000 | 3.87 |
| 41 | 4.07 | 0.0173 | 0.0518 | 0.1036 | 0.0000 | 3.07 |
| 42 | 4.09 | 0.0121 | 0.0414 | 0.0842 | 0.0000 | 3.84 |
| 43 | 4.15 | 0.0172 | 0.0509 | 0.1018 | 0.0000 | 3.12 |
| 44 | 4.26 | 0.0190 | 0.0555 | 0.1107 | 0.0000 | 2.87 |
| 45 | 4.44 | 0.0262 | 0.0762 | 0.1520 | 0.0000 | 2.09 |
| 46 | 4.48 | 0.0282 | 0.0819 | 0.1634 | 0.0000 | 1.94 |
| 47 | 4.82 | 0.0264 | 0.0746 | 0.1485 | 0.0000 | 2.13 |
| 48 | 5.02 | 0.0270 | 0.0769 | 0.1532 | 0.0000 | 2.07 |
| 49 | 5.74 | 0.0767 | 0.2218 | 0.4424 | 0.0000 | 0.718 |
| 50 | 6.03 | 0.0661 | 0.1771 | 0.3501 | 0.0000 | 0.899 |
| 51 | 6.45 | 0.0454 | 0.1182 | 0.2329 | 0.0000 | 1.35 |
| 52 | 6.57 | 0.0422 | 0.1093 | 0.2152 | 0.0000 | 1.46 |
| 53 | 6.80 | 0.0381 | 0.0976 | 0.1919 | 0.0000 | 1.63 |
| 54 | 6.81 | 0.0357 | 0.0913 | 0.1795 | 0.0000 | 1.74 |
| 55 | 6.85 | 0.0342 | 0.0871 | 0.1712 | 0.0000 | 1.83 |
| 56 | 6.89 | 0.0345 | 0.0885 | 0.1740 | 0.0000 | 1.80 |
| 57 | 6.97 | 0.0323 | 0.0825 | 0.1621 | 0.0000 | 1.93 |
| 58 | 6.98 | 0.0317 | 0.0821 | 0.1615 | 0.0000 | 1.94 |
| 59 | 7.12 | 0.0398 | 0.1023 | 0.2012 | 0.0000 | 1.56 |
| 60 | 7.15 | 0.0461 | 0.1165 | 0.2288 | 0.0000 | 1.37 |

Over the whole mesh at 300 K, with the branches numbered by frequency and the means weighted by heat capacity:

| Branch | Mean THz | Heat capacity (kJ/(m³ K)) | Mean speed (km/s) | Mean width (THz) | Particle conductivity (mW/(m K)) |
| --- | --- | --- | --- | --- | --- |
| 1 | 1.09 | 22.0 | 0.906 | 0.0387 | 99.4 |
| 2 | 1.44 | 22.0 | 1.038 | 0.0411 | 114.3 |
| 3 | 1.54 | 21.9 | 1.001 | 0.0408 | 106.6 |
| 4 | 1.64 | 22.0 | 1.009 | 0.0389 | 66.8 |
| 5 | 1.74 | 22.0 | 1.011 | 0.0367 | 78.3 |
| 6 | 1.82 | 21.9 | 0.868 | 0.0348 | 53.0 |
| 7 | 1.90 | 21.9 | 0.903 | 0.0335 | 51.8 |
| 8 | 1.99 | 21.9 | 0.807 | 0.0318 | 38.8 |
| 9 | 2.06 | 21.9 | 0.816 | 0.0310 | 38.7 |
| 10 | 2.15 | 21.9 | 0.769 | 0.0306 | 34.7 |
| 11 | 2.23 | 21.9 | 0.718 | 0.0306 | 29.5 |
| 12 | 2.30 | 21.8 | 0.734 | 0.0309 | 36.2 |
| 13 | 2.37 | 21.8 | 0.644 | 0.0313 | 20.2 |
| 14 | 2.43 | 21.8 | 0.723 | 0.0309 | 30.1 |
| 15 | 2.51 | 21.8 | 0.545 | 0.0308 | 16.2 |
| 16 | 2.57 | 21.8 | 0.581 | 0.0319 | 16.6 |
| 17 | 2.63 | 21.8 | 0.547 | 0.0338 | 14.5 |
| 18 | 2.69 | 21.8 | 0.580 | 0.0355 | 16.4 |
| 19 | 2.75 | 21.7 | 0.606 | 0.0352 | 17.4 |
| 20 | 2.82 | 21.7 | 0.617 | 0.0381 | 17.7 |
| 21 | 2.88 | 21.7 | 0.564 | 0.0366 | 14.8 |
| 22 | 2.94 | 21.7 | 0.578 | 0.0387 | 14.2 |
| 23 | 3.00 | 21.7 | 0.544 | 0.0405 | 12.2 |
| 24 | 3.06 | 21.7 | 0.539 | 0.0415 | 11.7 |
| 25 | 3.13 | 21.6 | 0.590 | 0.0449 | 12.7 |
| 26 | 3.18 | 21.6 | 0.567 | 0.0459 | 11.3 |
| 27 | 3.24 | 21.6 | 0.542 | 0.0483 | 10.6 |
| 28 | 3.29 | 21.6 | 0.549 | 0.0483 | 10.8 |
| 29 | 3.35 | 21.6 | 0.545 | 0.0498 | 9.1 |
| 30 | 3.41 | 21.6 | 0.538 | 0.0491 | 9.2 |
| 31 | 3.48 | 21.5 | 0.575 | 0.0468 | 10.6 |
| 32 | 3.55 | 21.5 | 0.518 | 0.0478 | 8.8 |
| 33 | 3.62 | 21.5 | 0.488 | 0.0485 | 7.8 |
| 34 | 3.67 | 21.5 | 0.476 | 0.0503 | 6.4 |
| 35 | 3.74 | 21.5 | 0.469 | 0.0502 | 6.7 |
| 36 | 3.79 | 21.4 | 0.452 | 0.0530 | 6.3 |
| 37 | 3.85 | 21.4 | 0.403 | 0.0567 | 4.4 |
| 38 | 3.91 | 21.4 | 0.396 | 0.0580 | 4.2 |
| 39 | 3.98 | 21.4 | 0.410 | 0.0587 | 4.1 |
| 40 | 4.06 | 21.3 | 0.351 | 0.0591 | 3.1 |
| 41 | 4.10 | 21.3 | 0.363 | 0.0593 | 3.7 |
| 42 | 4.18 | 21.3 | 0.277 | 0.0639 | 1.9 |
| 43 | 4.25 | 21.3 | 0.262 | 0.0640 | 1.8 |
| 44 | 4.33 | 21.2 | 0.249 | 0.0645 | 1.9 |
| 45 | 4.47 | 21.2 | 0.242 | 0.0684 | 1.5 |
| 46 | 4.61 | 21.1 | 0.232 | 0.0650 | 1.5 |
| 47 | 4.76 | 21.1 | 0.166 | 0.0665 | 0.6 |
| 48 | 4.92 | 21.0 | 0.215 | 0.0650 | 1.0 |
| 49 | 5.88 | 20.5 | 0.141 | 0.2018 | 0.2 |
| 50 | 6.14 | 20.4 | 0.157 | 0.1723 | 0.2 |
| 51 | 6.44 | 20.2 | 0.169 | 0.1189 | 0.4 |
| 52 | 6.57 | 20.2 | 0.160 | 0.1054 | 0.4 |
| 53 | 6.91 | 20.0 | 0.148 | 0.0843 | 0.4 |
| 54 | 6.94 | 20.0 | 0.126 | 0.0816 | 0.3 |
| 55 | 7.09 | 19.9 | 0.307 | 0.0853 | 2.0 |
| 56 | 7.14 | 19.8 | 0.331 | 0.0749 | 2.6 |
| 57 | 7.21 | 19.8 | 0.403 | 0.0840 | 3.0 |
| 58 | 7.25 | 19.8 | 0.428 | 0.0744 | 3.6 |
| 59 | 7.42 | 19.7 | 0.507 | 0.0813 | 5.7 |
| 60 | 7.44 | 19.7 | 0.509 | 0.0937 | 5.8 |

The heat capacity comes to 1.28 MJ/(m³ K), and the last column to 1.11 W/(m K). The mean mode moves at 0.52 km/s and has a width of 0.056 THz, against a mean spacing between branches of 7.85/60 = 0.13 THz. Weighted by the particle conductivity, the median speed is 1.52 km/s, the median lifetime 5.9 ps and the median mean free path 8.6 nm.

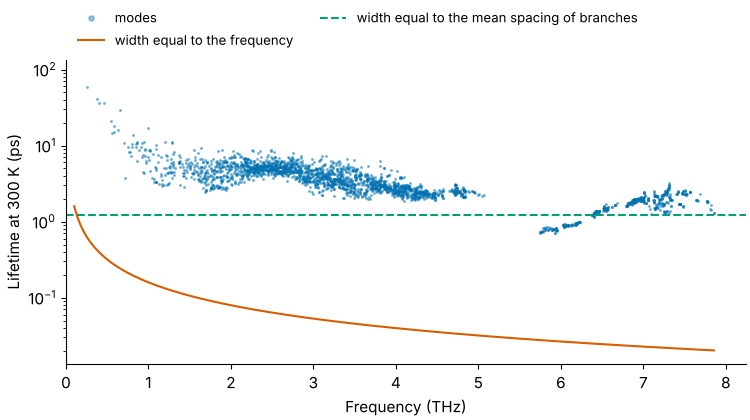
The lifetimes at 300 K of 2,500 modes of F2, picked at random from the mesh's distinct wave vectors. Modes below the dashed line overlap their neighbours, as do some above it where branches crowd. Below the solid line a mode would hardly oscillate, and none of those drawn lies there.

#### The conductivity

Conductivities are in W/(m K). x, y and z are the Cartesian axes in which the conventional cell's unit vectors are a = (−1.000, 0.000, 0.000), b = (0.000, 1.000, 0.000), c = (0.069, 0.000, −0.998).

| T (K) | xx | yy | zz | yz | xz | xy | Mean as particles | Mean between branches | Mean in total | Width ÷ frequency, capped at 100%, mean by heat capacity |
| --- | --- | --- | --- | --- | --- | --- | --- | --- | --- | --- |
| 50 | 7.062 | 13.099 | 3.621 | 0.000 | −0.140 | 0.000 | 7.894 | 0.033 | 7.927 | 0.2% |
| 100 | 2.988 | 6.191 | 1.563 | 0.000 | −0.025 | 0.000 | 3.479 | 0.101 | 3.580 | 0.5% |
| 150 | 1.986 | 4.181 | 1.067 | 0.000 | −0.004 | 0.000 | 2.262 | 0.150 | 2.411 | 0.8% |
| 200 | 1.536 | 3.211 | 0.851 | 0.000 | 0.005 | 0.000 | 1.682 | 0.184 | 1.866 | 1.0% |
| 300 | 1.117 | 2.259 | 0.658 | 0.000 | 0.015 | 0.000 | 1.115 | 0.230 | 1.345 | 1.5% |
| 400 | 0.919 | 1.787 | 0.572 | 0.000 | 0.020 | 0.000 | 0.834 | 0.258 | 1.093 | 2.1% |
| 500 | 0.802 | 1.505 | 0.525 | 0.000 | 0.024 | 0.000 | 0.667 | 0.277 | 0.944 | 2.6% |
| 600 | 0.726 | 1.317 | 0.495 | 0.000 | 0.026 | 0.000 | 0.556 | 0.290 | 0.846 | 3.1% |
| 750 | 0.649 | 1.126 | 0.466 | 0.000 | 0.027 | 0.000 | 0.444 | 0.303 | 0.747 | 3.9% |
| 900 | 0.598 | 0.998 | 0.446 | 0.000 | 0.028 | 0.000 | 0.370 | 0.311 | 0.681 | 4.7% |

At 300 K the principal values are 0.658, 1.12 and 2.26, and the terms between branches give 17% of the mean. From 300 to 600 K the mean goes as T to the power −0.67, where particles with a classical heat capacity would give −1. The value at 50 K hangs on few modes, and is the least sure.

With the heat capacity C, the mean conductivity gives the diffusivity κ/C, which sets how fast a change of temperature spreads, and the effusivity √(κC), which sets how much heat a surface takes up.

| T (K) | κ (W/(m K)) | C (MJ/(m³ K)) | Diffusivity (mm²/s) | Effusivity (W √s/(m² K)) |
| --- | --- | --- | --- | --- |
| 100 | 3.58 | 0.994 | 3.60 | 1890 |
| 300 | 1.34 | 1.28 | 1.05 | 1310 |
| 600 | 0.846 | 1.31 | 0.644 | 1050 |

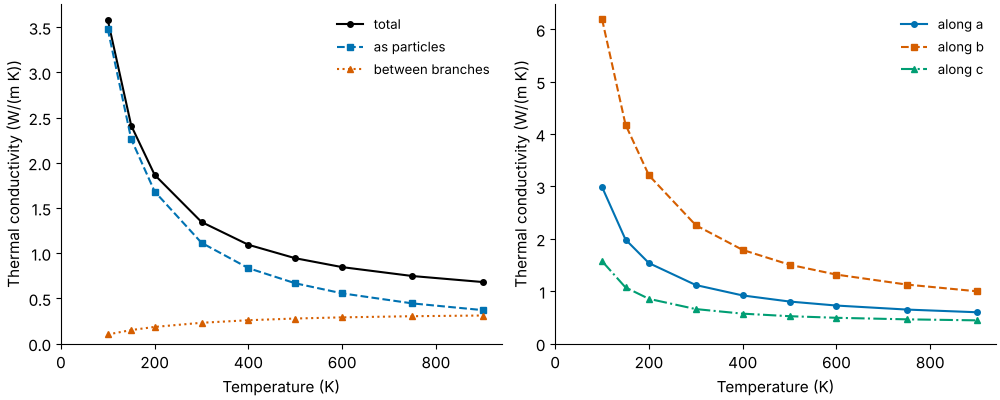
The lattice's thermal conductivity of F2, from the first run (on a mesh, with Lorentzian lines), as the mean over directions with its two parts (left), and in total along the conventional cell's axes (right).

#### Which phonons carry it

| Frequency (THz) | Particle conductivity at 300 K (mW/(m K)) |
| --- | --- |
| 0.00 to 0.39 | 29.0 |
| 0.39 to 0.79 | 169.2 |
| 0.79 to 1.18 | 151.0 |
| 1.18 to 1.57 | 153.4 |
| 1.57 to 1.96 | 159.7 |
| 1.96 to 2.36 | 119.6 |
| 2.36 to 2.75 | 100.1 |
| 2.75 to 3.14 | 91.4 |
| 3.14 to 3.54 | 58.1 |
| 3.54 to 3.93 | 38.0 |
| 3.93 to 4.32 | 15.4 |
| 4.32 to 4.71 | 3.7 |
| 4.71 to 5.11 | 1.6 |
| 5.11 to 5.50 | 0.0 |
| 5.50 to 5.89 | 0.1 |
| 5.89 to 6.29 | 0.3 |
| 6.29 to 6.68 | 0.8 |
| 6.68 to 7.07 | 3.5 |
| 7.07 to 7.46 | 11.0 |
| 7.46 to 7.86 | 8.8 |

| Mean free path up to (nm) | Share of the particle conductivity |
| --- | --- |
| 0.48 | 0.3% |
| 0.96 | 1.5% |
| 1.9 | 7.2% |
| 3.9 | 23.5% |
| 7.7 | 45.9% |
| 15 | 67.6% |
| 31 | 82.3% |
| 62 | 91.0% |
| 124 | 97.9% |

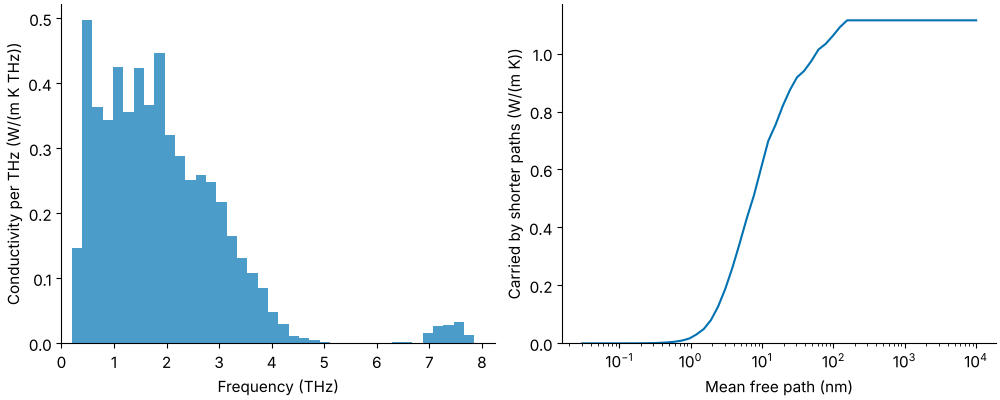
Which phonons of F2 carry the particle part of the conductivity at 300 K, by frequency (left) and accumulated over mean free path (right). Half of it comes from under 1.7 THz, and half from paths shorter than 8.6 nm.

Walls a distance L apart add a rate of about v/L to each mode. This is the mean conductivity with them, taking the terms between branches as unchanged, beside that of an isotopically pure crystal.

| T (K) | Large crystal | L = 10 nm | L = 30 nm | L = 100 nm | L = 1,000 nm | No isotopes |
| --- | --- | --- | --- | --- | --- | --- |
| 100 | 3.58 | 1.04 | 1.73 | 2.49 | 3.36 | 3.59 |
| 300 | 1.34 | 0.802 | 1.02 | 1.19 | 1.32 | 1.35 |
| 600 | 0.846 | 0.649 | 0.740 | 0.802 | 0.840 | 0.846 |

#### Convergence

At 300 K, as means over directions in W/(m K):

| Run | Wave vectors | Range of the constants (Å) | As particles | Between branches | Total |
| --- | --- | --- | --- | --- | --- |
| Main | 480 | 6.46 | 1.115 | 0.230 | 1.345 |
| Coarser mesh | 132 | 6.46 | 0.970 | 0.238 | 1.208 |
| Coarser mesh and shorter range | 132 | 5.35 | 1.036 | 0.233 | 1.269 |

The bar below also uses the test against r²SCAN+rVV10 that was made for the thermal expansion, in which the potential's harmonic forces were 1.00 times DFT's, and its anharmonic ones 1.06 times.

The runs' differences give an error bar on the mean at 300 K. Where the finer mesh gives more, what a mesh misses is taken to go as its spacing. The particle part goes as the harmonic constants to the power 3.5, over the square of the cubic ones, and the coherence roughly as the root of the harmonic ones. Scaling each set to match DFT's forces gives the last two rows.

| Source | Arithmetic | Change (W/(m K)) |
| --- | --- | --- |
| Mesh, carried on to an endless one | (1.345 − 1.208)/(∛(480/132) − 1) | 0.255 |
| Range of the constants | 1.269 − 1.208 | 0.061 |
| The potential against DFT, in the particle part | 1.115 × (1.06²/1.00^3.5 − 1) | 0.138 |
| The potential against DFT, in the coherence | 0.230 × (1/√1.00 − 1) | 0.000 |

The root of the sum of their squares is 0.296 W/(m K).

A finite mesh misses the longest sound waves, and relaxation times treat collisions that keep the crystal momentum as if they resisted the flow. Both tend to make the value too low, and leaving out four-phonon scattering and defects makes it too high.

### The polymorph's values

At 300 K the mean is 1.3 ± 0.3 W/(m K). That bar is the mean's alone, and covers the mesh and the range of the third-order constants, and the potential's difference from DFT. It doesn't cover the harmonic supercell's size, four-phonon scattering, the shift of frequencies with temperature or defects, which may matter more.

At 300 K F2 conducts 1.12, 2.26 and 0.659 W/(m K) along its conventional axes a, b and c. Half of its particle part comes from mean free paths under 8.6 nm, and grains of 30 nm would bring the mean down to 1.02 W/(m K).

In F2 a coarser mesh changes the value at 300 K by −10%, so it isn't converged to better than that. This is the lattice's part alone. If it is a metal, as in the DFT that relaxed it, the electrons carry heat too and scatter the phonons, and both are left out. The values are for a perfect crystal, and assume that the phase survives at each temperature.



Further known sources of error: the mesh of k-points or wave vectors.

## Powder patterns and thermal motion of polymorph F2

DFT here is VASP in r²SCAN+rVV10.

The phonons here are calculated in the learned interatomic potential that was used for the structure search.

A powder pattern is how a laboratory would recognise the phase. The lines' places follow from the cell by Bragg's law, λ = 2d sin θ, and their strengths from the structure factor F = Σ f·exp(−2π² g·U·g)·exp(2πi g·r), summed over the atoms. Here g is the reciprocal vector of length 1/d, r an atom's place, U its tensor of mean square displacements, and f its scattering strength. For X-rays f starts at the atomic number and falls with sin θ/λ, and for neutrons it's a fixed length, which doesn't grow with the atomic number. Both come from standard tables for neutral, natural atoms. The wavelength is set to λ = 1.5406 Å (copper Kα₁) throughout.

Polymorph F2 is an ensemble of orderings, and the values are those of ordering F2-1 (Cm, 20 atoms) alone. It stands for 97% of the weight at 300 K, which is its own and that of any other orderings that weren't calculated and are assigned to it. It is periodic, so disorder among the sites isn't included.

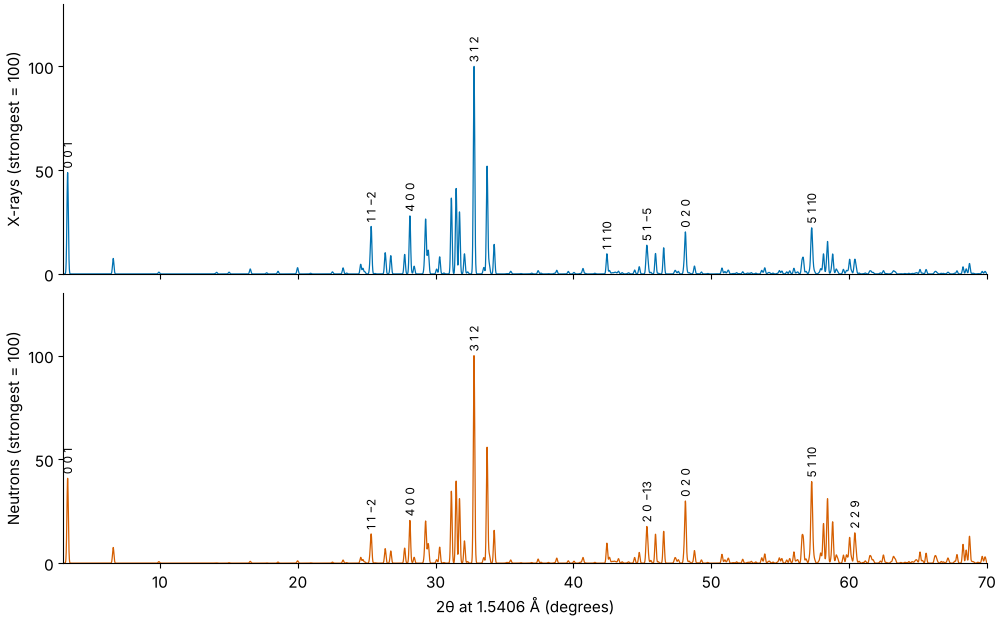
The calculated powder pattern of F2, for X-rays (top) and neutrons (bottom). Lines are given a full width of 0.12°, and some strong peaks are labelled, in the conventional cell of F2, by the reflection that adds the most at their top.

### Polymorph F2

DFT's static cell, in Cm, has a = 12.681, b = 3.761 and c = 26.693 Å, with α = 90.0°, β = 94.4° and γ = 90.0°. The thermal strain comes from the learned potential's phonons in twelve strained cells. To first order it is the elastic compliance times Σ E·γ/V, where E is a mode's energy with its zero-point part, γ its Grüneisen tensor and V the volume. At 300 K that gives 0.22%, 0.45% and 0.36% along a, b and c. The cell then has a = 12.708, b = 3.778 and c = 26.787 Å, with α = 90.0°, β = 94.2° and γ = 90.0°, which is 1.1% larger in volume. The fractional coordinates are left as DFT's.

#### Thermal motion

An atom of mass m has U = Σ E·e·e*/(m·ω²), averaged over the mesh's wave vectors and summed over the branches, where E is a mode's energy with its zero-point part and e the atom's part of its eigenvector. These come from the learned potential's harmonic phonons, on a mesh of 22×12×2. A finite mesh misses a little of the longest waves' motion. At 300 K the distinct sites have the following, in Å², with B = 8π²U for the mean.

| Element and Wyckoff letter | x | y | z | Least U | Middle | Greatest | Mean U | B |
| --- | --- | --- | --- | --- | --- | --- | --- | --- |
| Al a | 0.3328 | 0.0000 | 0.8841 | 0.0116 | 0.0134 | 0.0143 | 0.0131 | 1.03 |
| Al a | 0.2841 | 0.5000 | 0.6415 | 0.0119 | 0.0138 | 0.0140 | 0.0133 | 1.05 |
| Al a | 0.0407 | 0.5000 | 0.0525 | 0.0126 | 0.0135 | 0.0150 | 0.0137 | 1.08 |
| Al a | 0.0776 | 0.5000 | 0.4698 | 0.0113 | 0.0125 | 0.0142 | 0.0127 | 1.00 |
| Sr a | 0.4245 | 0.0000 | 0.2374 | 0.0193 | 0.0210 | 0.0261 | 0.0221 | 1.75 |
| Sr a | 0.1505 | 0.0000 | 0.1544 | 0.0134 | 0.0159 | 0.0167 | 0.0153 | 1.21 |
| Sr a | 0.1941 | 0.5000 | 0.3070 | 0.0165 | 0.0166 | 0.0241 | 0.0191 | 1.50 |
| Y a | 0.2427 | 0.0000 | 0.4264 | 0.0104 | 0.0105 | 0.0116 | 0.0108 | 0.86 |
| Y a | 0.1235 | 0.0000 | 0.6894 | 0.0096 | 0.0104 | 0.0140 | 0.0113 | 0.89 |
| Y a | 0.3874 | 0.5000 | 0.1022 | 0.0108 | 0.0112 | 0.0138 | 0.0119 | 0.94 |
| Y a | 0.4941 | 0.5000 | 0.8366 | 0.0096 | 0.0104 | 0.0135 | 0.0112 | 0.88 |
| Y a | 0.4748 | 0.5000 | 0.3829 | 0.0107 | 0.0113 | 0.0127 | 0.0116 | 0.92 |
| Y a | 0.4620 | 0.0000 | 0.6066 | 0.0093 | 0.0101 | 0.0110 | 0.0101 | 0.80 |
| Y a | 0.2193 | 0.0000 | 0.0236 | 0.0099 | 0.0107 | 0.0119 | 0.0108 | 0.86 |
| Y a | 0.1569 | 0.5000 | 0.9207 | 0.0097 | 0.0102 | 0.0106 | 0.0101 | 0.80 |
| Y a | 0.1816 | 0.0000 | 0.5562 | 0.0095 | 0.0104 | 0.0113 | 0.0104 | 0.82 |
| Y a | 0.4353 | 0.5000 | 0.9688 | 0.0101 | 0.0103 | 0.0118 | 0.0107 | 0.85 |
| Y a | 0.4026 | 0.5000 | 0.5041 | 0.0100 | 0.0101 | 0.0103 | 0.0102 | 0.80 |
| Y a | 0.3942 | 0.0000 | 0.7280 | 0.0087 | 0.0109 | 0.0120 | 0.0105 | 0.83 |
| Y a | 0.2229 | 0.5000 | 0.7980 | 0.0088 | 0.0107 | 0.0121 | 0.0105 | 0.83 |

| T (K) | Mean U of Al | Mean U of Sr | Mean U of Y |
| --- | --- | --- | --- |
| 0 | 0.0036 | 0.0026 | 0.0020 |
| 100 | 0.0055 | 0.0067 | 0.0040 |
| 200 | 0.0092 | 0.0127 | 0.0073 |
| 300 | 0.0132 | 0.0188 | 0.0108 |
| 400 | 0.0173 | 0.0250 | 0.0143 |
| 600 | 0.0256 | 0.0374 | 0.0214 |
| 900 | 0.0382 | 0.0561 | 0.0320 |

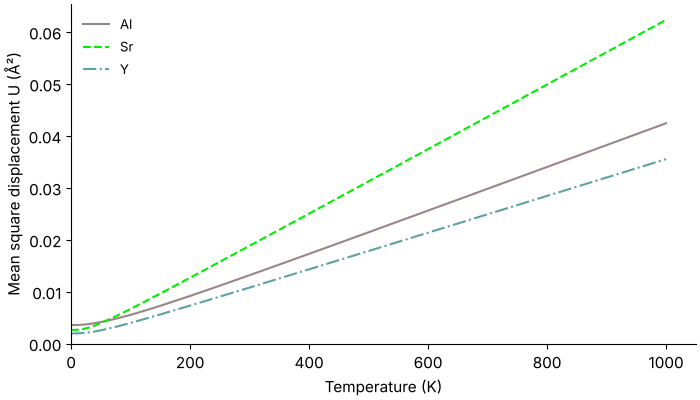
The harmonic mean square displacement along one direction in F2, averaged over directions and over each element's atoms. What remains at 0 K is zero-point motion.

#### The strongest X-ray line, worked through

For 3 1 2, d = 2.7289 Å, so 2θ = 32.79° and sin θ/λ = 0.1832 per Å. Each element's sum is over its atoms in the calculated cell of 20, and holds their phases and thermal factors.

| Element | f (electrons) | Sum, real part | Imaginary part |
| --- | --- | --- | --- |
| Al | 9.43 | −1.129 | −3.499 |
| Sr | 30.72 | −0.263 | −2.793 |
| Y | 31.37 | −3.112 | −10.721 |

Adding f times each sum gives |F| = 469.7 electrons. The line's strength is |F|² times the number of equivalent reflections, 4, times the Lorentz and polarisation factor (1 + cos²2θ)/(sin²θ·cos θ) = 22.3. Neutrons have the same form without the factor 1 + cos²2θ.

#### Lines

From 2θ = 3.1° to 70°, 123 distinct reflections reach 1% of the strongest for X-rays or for neutrons. Reflections that overlap are listed apart.

| h k l | d (Å) | 2θ (°) | Equivalents | X-ray F (electrons) | X-ray strength (strongest = 100) | Neutron F (fm) | Neutron strength (strongest = 100) |
| --- | --- | --- | --- | --- | --- | --- | --- |
| 0 0 1 | 26.7154 | 3.30 | 2 | 44.8 | 49.0 | 11.2 | 41.2 |
| 0 0 2 | 13.3577 | 6.61 | 2 | 35.1 | 7.5 | 9.6 | 7.6 |
| 2 0 −3 | 5.3513 | 16.55 | 2 | 48.6 | 2.2 | 8.2 | 0.9 |
| 2 0 −4 | 4.7746 | 18.57 | 2 | 41.7 | 1.3 | 7.1 | 0.5 |
| 2 0 4 | 4.4381 | 19.99 | 2 | 68.0 | 3.0 | 11.0 | 1.1 |
| 2 0 5 | 3.9453 | 22.52 | 2 | 45.0 | 1.0 | 8.3 | 0.5 |
| 0 0 7 | 3.8165 | 23.29 | 2 | 79.4 | 3.0 | 14.9 | 1.5 |
| 1 1 0 | 3.6205 | 24.57 | 4 | 74.6 | 4.7 | 15.1 | 2.8 |
| 1 1 −1 | 3.5977 | 24.73 | 4 | 57.0 | 2.7 | 11.9 | 1.7 |
| 1 1 1 | 3.5778 | 24.87 | 4 | 35.7 | 1.0 | 7.0 | 0.6 |
| 2 0 6 | 3.5241 | 25.25 | 2 | 100.8 | 4.0 | 22.7 | 3.0 |
| 1 1 −2 | 3.5130 | 25.33 | 4 | 166.6 | 21.8 | 33.9 | 13.3 |
| 2 0 −7 | 3.3804 | 26.34 | 2 | 142.2 | 7.3 | 30.7 | 5.1 |
| 1 1 −3 | 3.3786 | 26.36 | 4 | 64.9 | 3.0 | 13.8 | 2.1 |
| 1 1 3 | 3.3297 | 26.75 | 4 | 112.2 | 8.8 | 23.8 | 5.9 |
| 1 1 −4 | 3.2111 | 27.76 | 4 | 120.8 | 9.4 | 27.4 | 7.3 |
| 2 0 7 | 3.1687 | 28.14 | 2 | 114.5 | 4.1 | 26.2 | 3.3 |
| 4 0 0 | 3.1686 | 28.14 | 2 | 272.4 | 23.4 | 59.9 | 17.0 |
| 4 0 −2 | 3.1349 | 28.45 | 2 | 110.4 | 3.8 | 24.7 | 2.8 |
| 4 0 −3 | 3.0566 | 29.19 | 2 | 101.9 | 3.0 | 25.1 | 2.8 |
| 2 0 −8 | 3.0476 | 29.28 | 2 | 298.5 | 25.8 | 67.0 | 19.7 |
| 4 0 2 | 3.0337 | 29.42 | 2 | 142.3 | 5.8 | 31.5 | 4.3 |
| 1 1 −5 | 3.0267 | 29.49 | 4 | 122.1 | 8.5 | 29.1 | 7.3 |
| 0 0 9 | 2.9684 | 30.08 | 2 | 80.1 | 1.8 | 18.9 | 1.5 |
| 4 0 −4 | 2.9474 | 30.30 | 2 | 175.8 | 8.3 | 43.4 | 7.8 |
| 2 0 8 | 2.8691 | 31.15 | 2 | 380.9 | 36.8 | 94.5 | 35.0 |
| 1 1 −6 | 2.8382 | 31.50 | 4 | 289.3 | 41.4 | 72.1 | 39.9 |
| 4 0 −5 | 2.8172 | 31.74 | 2 | 347.6 | 29.4 | 89.7 | 30.4 |
| 3 1 1 | 2.7865 | 32.10 | 4 | 136.0 | 8.8 | 36.5 | 9.9 |
| 3 1 2 | 2.7289 | 32.79 | 4 | 469.7 | 100.0 | 118.6 | 100.0 |
| 3 1 −3 | 2.7235 | 32.86 | 4 | 55.1 | 1.4 | 17.8 | 2.2 |
| 0 0 10 | 2.6715 | 33.52 | 2 | 108.2 | 2.5 | 24.5 | 2.0 |
| 1 1 −7 | 2.6544 | 33.74 | 4 | 347.8 | 51.5 | 90.9 | 55.8 |
| 3 1 3 | 2.6483 | 33.82 | 4 | 71.1 | 2.1 | 16.3 | 1.8 |
| 4 0 5 | 2.6420 | 33.90 | 2 | 143.6 | 4.3 | 33.5 | 3.8 |
| 2 0 9 | 2.6157 | 34.25 | 2 | 263.4 | 14.3 | 69.7 | 15.9 |
| 4 0 −7 | 2.5305 | 35.45 | 2 | 69.3 | 0.9 | 19.3 | 1.1 |
| 2 0 10 | 2.3998 | 37.45 | 2 | 96.8 | 1.6 | 26.7 | 2.0 |
| 1 1 −9 | 2.3193 | 38.80 | 4 | 72.5 | 1.7 | 21.1 | 2.3 |
| 1 1 9 | 2.2723 | 39.63 | 4 | 64.1 | 1.2 | 15.1 | 1.1 |
| 3 1 7 | 2.2151 | 40.70 | 4 | 84.7 | 2.0 | 19.2 | 1.8 |
| 1 1 10 | 2.1285 | 42.43 | 4 | 195.0 | 9.8 | 46.7 | 9.7 |
| 4 0 −10 | 2.1202 | 42.61 | 2 | 99.1 | 1.3 | 30.4 | 2.0 |
| 6 0 −1 | 2.1180 | 42.65 | 2 | 67.2 | 0.6 | 21.9 | 1.1 |
| 5 1 1 | 2.0886 | 43.29 | 4 | 56.2 | 0.8 | 17.9 | 1.4 |
| 1 1 −11 | 2.0367 | 44.45 | 4 | 90.7 | 1.9 | 25.9 | 2.8 |
| 6 0 3 | 2.0225 | 44.78 | 2 | 160.4 | 2.9 | 46.7 | 4.4 |
| 5 1 −5 | 2.0003 | 45.30 | 4 | 189.2 | 7.9 | 47.7 | 9.0 |
| 2 0 −13 | 1.9981 | 45.35 | 2 | 246.0 | 6.7 | 69.8 | 9.7 |
| 3 1 9 | 1.9951 | 45.42 | 4 | 129.3 | 3.7 | 31.4 | 3.9 |
| 3 1 −10 | 1.9871 | 45.62 | 4 | 61.6 | 0.8 | 18.4 | 1.3 |
| 6 0 4 | 1.9730 | 45.96 | 2 | 299.8 | 9.6 | 84.0 | 13.7 |
| 5 1 −6 | 1.9493 | 46.55 | 4 | 246.5 | 12.7 | 63.9 | 15.5 |
| 6 0 5 | 1.9171 | 47.38 | 2 | 114.7 | 1.3 | 31.4 | 1.8 |
| 5 1 −7 | 1.8924 | 48.04 | 4 | 145.9 | 4.1 | 37.9 | 5.2 |
| 0 2 0 | 1.8889 | 48.13 | 2 | 447.2 | 19.3 | 127.0 | 28.9 |
| 3 1 −11 | 1.8852 | 48.24 | 4 | 75.5 | 1.1 | 18.0 | 1.2 |
| 2 0 −14 | 1.8652 | 48.78 | 2 | 199.4 | 3.7 | 58.4 | 6.0 |
| 6 0 −8 | 1.8472 | 49.29 | 2 | 100.7 | 0.9 | 29.5 | 1.5 |
| 3 1 11 | 1.7964 | 50.78 | 4 | 127.2 | 2.8 | 35.8 | 4.2 |
| 3 1 −12 | 1.7894 | 51.00 | 4 | 81.4 | 1.1 | 21.6 | 1.5 |
| 0 0 15 | 1.7810 | 51.25 | 2 | 130.3 | 1.4 | 35.6 | 2.0 |
| 2 0 −15 | 1.7482 | 52.29 | 2 | 115.1 | 1.1 | 34.7 | 1.9 |
| 3 1 12 | 1.7065 | 53.67 | 4 | 105.9 | 1.7 | 29.3 | 2.6 |
| 3 1 −13 | 1.6999 | 53.89 | 4 | 139.9 | 2.9 | 38.6 | 4.4 |
| 0 0 16 | 1.6697 | 54.95 | 2 | 105.3 | 0.8 | 29.3 | 1.2 |
| 2 2 6 | 1.6649 | 55.12 | 4 | 72.0 | 0.7 | 20.4 | 1.2 |
| 6 0 9 | 1.6646 | 55.13 | 2 | 99.4 | 0.7 | 27.1 | 1.1 |
| 6 0 −11 | 1.6549 | 55.48 | 2 | 119.5 | 1.0 | 32.8 | 1.5 |
| 2 2 −7 | 1.6490 | 55.70 | 4 | 104.5 | 1.5 | 28.2 | 2.2 |
| 5 1 −11 | 1.6407 | 56.00 | 4 | 141.4 | 2.7 | 44.2 | 5.5 |
| 7 1 −2 | 1.6337 | 56.26 | 4 | 65.8 | 0.6 | 19.6 | 1.1 |
| 7 1 −3 | 1.6251 | 56.59 | 4 | 203.9 | 5.6 | 64.3 | 11.4 |
| 2 2 7 | 1.6225 | 56.69 | 4 | 84.1 | 0.9 | 24.0 | 1.6 |
| 4 2 0 | 1.6225 | 56.69 | 4 | 205.1 | 5.6 | 55.9 | 8.6 |
| 4 2 −2 | 1.6179 | 56.86 | 4 | 80.6 | 0.9 | 22.4 | 1.4 |
| 7 1 −4 | 1.6108 | 57.14 | 4 | 89.3 | 1.0 | 28.0 | 2.1 |
| 7 1 2 | 1.6080 | 57.24 | 4 | 251.9 | 8.3 | 70.5 | 13.4 |
| 4 2 −3 | 1.6069 | 57.29 | 4 | 75.3 | 0.7 | 23.1 | 1.4 |
| 5 1 10 | 1.6067 | 57.30 | 4 | 304.2 | 12.0 | 92.0 | 22.8 |
| 2 2 −8 | 1.6056 | 57.34 | 4 | 225.3 | 6.6 | 62.5 | 10.5 |
| 4 2 2 | 1.6035 | 57.42 | 4 | 110.2 | 1.6 | 30.0 | 2.4 |
| 6 0 10 | 1.6011 | 57.52 | 2 | 108.2 | 0.8 | 30.3 | 1.2 |
| 4 2 −4 | 1.5904 | 57.94 | 4 | 133.1 | 2.2 | 40.6 | 4.4 |
| 1 1 15 | 1.5851 | 58.15 | 4 | 268.3 | 9.1 | 83.1 | 18.2 |
| 8 0 −3 | 1.5798 | 58.36 | 2 | 201.4 | 2.5 | 55.9 | 4.1 |
| 5 1 −12 | 1.5781 | 58.44 | 4 | 193.7 | 4.7 | 61.5 | 9.9 |
| 2 2 8 | 1.5777 | 58.45 | 4 | 290.1 | 10.5 | 88.6 | 20.5 |
| 0 0 17 | 1.5715 | 58.70 | 2 | 142.7 | 1.3 | 39.2 | 2.0 |
| 4 2 −5 | 1.5689 | 58.81 | 4 | 267.4 | 8.8 | 84.7 | 18.6 |
| 8 0 −4 | 1.5675 | 58.87 | 2 | 152.5 | 1.4 | 43.5 | 2.4 |
| 7 1 4 | 1.5625 | 59.07 | 4 | 129.2 | 2.0 | 35.8 | 3.3 |
| 8 0 2 | 1.5600 | 59.18 | 2 | 106.2 | 0.7 | 35.8 | 1.6 |
| 8 0 −5 | 1.5501 | 59.59 | 2 | 192.6 | 2.2 | 55.5 | 3.9 |
| 5 1 11 | 1.5449 | 59.81 | 4 | 105.0 | 1.3 | 34.6 | 3.0 |
| 0 2 10 | 1.5423 | 59.93 | 4 | 83.9 | 0.8 | 23.1 | 1.3 |
| 3 1 −15 | 1.5395 | 60.05 | 4 | 222.0 | 5.8 | 63.5 | 10.1 |
| 6 0 11 | 1.5392 | 60.06 | 2 | 129.2 | 1.0 | 35.5 | 1.6 |
| 4 2 5 | 1.5366 | 60.17 | 4 | 111.2 | 1.4 | 31.6 | 2.5 |
| 2 2 9 | 1.5314 | 60.40 | 4 | 205.3 | 4.9 | 66.0 | 10.8 |
| 6 0 −13 | 1.5299 | 60.46 | 2 | 245.6 | 3.5 | 71.1 | 6.3 |
| 1 1 −16 | 1.5284 | 60.53 | 4 | 113.5 | 1.5 | 33.1 | 2.7 |
| 7 1 −8 | 1.5065 | 61.50 | 4 | 96.5 | 1.0 | 33.6 | 2.7 |
| 1 1 16 | 1.5043 | 61.60 | 4 | 103.5 | 1.2 | 33.5 | 2.7 |
| 7 1 6 | 1.5013 | 61.74 | 4 | 79.8 | 0.7 | 24.8 | 1.5 |
| 5 1 12 | 1.4852 | 62.48 | 4 | 101.7 | 1.1 | 34.2 | 2.8 |
| 2 2 10 | 1.4843 | 62.53 | 4 | 76.2 | 0.6 | 25.3 | 1.5 |
| 6 0 −14 | 1.4705 | 63.18 | 2 | 122.5 | 0.8 | 35.4 | 1.5 |
| 2 0 −18 | 1.4691 | 63.25 | 2 | 137.8 | 1.0 | 44.3 | 2.3 |
| 7 1 7 | 1.4666 | 63.37 | 4 | 90.5 | 0.9 | 26.6 | 1.6 |
| 1 1 17 | 1.4307 | 65.15 | 4 | 147.3 | 2.1 | 48.8 | 5.3 |
| 2 0 18 | 1.4222 | 65.59 | 2 | 149.4 | 1.1 | 46.5 | 2.4 |
| 6 0 13 | 1.4220 | 65.60 | 2 | 150.1 | 1.1 | 47.4 | 2.5 |
| 4 2 −10 | 1.4104 | 66.21 | 4 | 79.3 | 0.6 | 28.8 | 1.8 |
| 8 0 −10 | 1.4086 | 66.30 | 2 | 132.4 | 0.8 | 45.6 | 2.3 |
| 7 1 9 | 1.3924 | 67.17 | 4 | 88.0 | 0.7 | 31.8 | 2.1 |
| 6 2 3 | 1.3805 | 67.83 | 4 | 129.9 | 1.5 | 44.5 | 4.2 |
| 2 2 −13 | 1.3727 | 68.27 | 4 | 197.1 | 3.4 | 65.9 | 9.1 |
| 4 0 17 | 1.3686 | 68.50 | 2 | 234.1 | 2.4 | 77.5 | 6.2 |
| 6 2 4 | 1.3644 | 68.74 | 4 | 237.9 | 4.9 | 78.5 | 12.7 |
| 5 1 −16 | 1.3486 | 69.67 | 4 | 120.4 | 1.2 | 40.3 | 3.3 |
| 6 2 5 | 1.3455 | 69.85 | 4 | 89.6 | 0.7 | 28.8 | 1.7 |
| 3 1 17 | 1.3447 | 69.90 | 4 | 78.9 | 0.5 | 24.6 | 1.2 |

### Limits

Texture, absorption, anomalous scattering and diffuse scattering are left out. Each ordering is periodic, so lines that come only from its order would be weaker, broader or absent in a disordered sample.

## Local structure and the atoms' vibrations of polymorph F2

The phonons here are calculated in the learned interatomic potential that was used for the structure search.

Total scattering and X-ray absorption fine structure see distances between atoms, blurred by vibration. Neighbours tend to move together, so the blur is less than their separate motions would give. For two atoms joined by the unit vector d, the mean square relative displacement is σ² = d·U₁·d + d·U₂·d − 2⟨(d·u₁)(d·u₂)⟩, where U is an atom's own mean square displacement and the last term is summed over all the phonons with their phases.

Polymorph F2 is an ensemble of orderings, and the values are those of ordering F2-1 (Cm, 20 atoms) alone. It stands for 97% of the weight at 300 K, which is its own and that of any other orderings that weren't calculated and are assigned to it. It is periodic, so disorder among the sites isn't included.

### Polymorph F2

The phonons are the learned potential's, from a supercell of 1400 atoms and a mesh of 22×12×2 wave vectors. Distances are those of its static structure, with no thermal expansion.

#### Near contacts

Each row is a set of contacts that symmetry makes equal, in the first shell of its two elements. Two elements are listed if their shortest distance is within 1.25 times the larger of their nearest-neighbour distances. A shell ends at the widest gap in their distances that begins within 1.35 times the shortest. σ² is in Å². The last column is the share of the two atoms' separate motion at 300 K that their moving together removes.

| Pair | Length (Å) | In the primitive cell | σ² at 20 K | σ² at 100 K | σ² at 200 K | σ² at 300 K | σ² at 450 K | σ² at 600 K | Correlation |
| --- | --- | --- | --- | --- | --- | --- | --- | --- | --- |
| Al–Al | 3.720 | 1 | 0.0067 | 0.0093 | 0.0150 | 0.0213 | 0.0312 | 0.0412 | 8% |
| Al–Al | 3.720 | 1 | 0.0068 | 0.0096 | 0.0155 | 0.0221 | 0.0323 | 0.0427 | 7% |
| Al–Al | 3.720 | 1 | 0.0070 | 0.0100 | 0.0163 | 0.0233 | 0.0342 | 0.0452 | 7% |
| Al–Al | 3.720 | 1 | 0.0065 | 0.0088 | 0.0139 | 0.0198 | 0.0288 | 0.0380 | 12% |
| Sr–Al | 3.492 | 2 | 0.0055 | 0.0082 | 0.0139 | 0.0200 | 0.0295 | 0.0391 | 34% |
| Y–Al | 3.060 | 2 | 0.0039 | 0.0047 | 0.0070 | 0.0097 | 0.0140 | 0.0184 | 60% |
| Y–Al | 3.074 | 2 | 0.0039 | 0.0046 | 0.0069 | 0.0095 | 0.0138 | 0.0181 | 60% |
| Y–Al | 3.092 | 2 | 0.0039 | 0.0047 | 0.0069 | 0.0096 | 0.0139 | 0.0183 | 57% |
| Y–Al | 3.093 | 2 | 0.0039 | 0.0048 | 0.0071 | 0.0099 | 0.0144 | 0.0189 | 56% |
| Y–Al | 3.113 | 2 | 0.0041 | 0.0050 | 0.0076 | 0.0106 | 0.0154 | 0.0202 | 58% |
| Y–Al | 3.115 | 2 | 0.0041 | 0.0050 | 0.0076 | 0.0106 | 0.0154 | 0.0202 | 57% |
| Y–Al | 3.123 | 2 | 0.0041 | 0.0050 | 0.0075 | 0.0105 | 0.0152 | 0.0200 | 54% |
| Y–Al | 3.123 | 2 | 0.0041 | 0.0050 | 0.0076 | 0.0106 | 0.0154 | 0.0203 | 55% |
| Y–Al | 3.129 | 2 | 0.0041 | 0.0051 | 0.0077 | 0.0108 | 0.0156 | 0.0206 | 56% |
| Y–Al | 3.131 | 2 | 0.0043 | 0.0053 | 0.0081 | 0.0113 | 0.0165 | 0.0217 | 55% |
| Y–Al | 3.147 | 2 | 0.0043 | 0.0052 | 0.0080 | 0.0112 | 0.0163 | 0.0215 | 53% |
| Y–Al | 3.174 | 2 | 0.0044 | 0.0055 | 0.0085 | 0.0120 | 0.0174 | 0.0230 | 50% |
| Y–Al | 3.188 | 2 | 0.0045 | 0.0058 | 0.0092 | 0.0130 | 0.0189 | 0.0250 | 48% |
| Y–Al | 3.196 | 2 | 0.0044 | 0.0057 | 0.0089 | 0.0125 | 0.0183 | 0.0241 | 49% |
| Y–Al | 3.212 | 2 | 0.0045 | 0.0058 | 0.0092 | 0.0130 | 0.0190 | 0.0250 | 47% |
| Sr–Sr | 3.720 | 1 | 0.0037 | 0.0062 | 0.0111 | 0.0163 | 0.0242 | 0.0321 | 61% |
| Sr–Sr | 3.720 | 1 | 0.0037 | 0.0063 | 0.0113 | 0.0165 | 0.0245 | 0.0325 | 51% |
| Sr–Sr | 3.720 | 1 | 0.0036 | 0.0060 | 0.0106 | 0.0156 | 0.0231 | 0.0307 | 53% |
| Sr–Sr | 3.772 | 1 | 0.0039 | 0.0067 | 0.0121 | 0.0178 | 0.0265 | 0.0352 | 64% |
| Sr–Sr | 3.952 | 1 | 0.0043 | 0.0083 | 0.0153 | 0.0225 | 0.0335 | 0.0446 | 45% |
| Sr–Sr | 4.010 | 2 | 0.0045 | 0.0087 | 0.0160 | 0.0237 | 0.0353 | 0.0469 | 39% |
| Sr–Sr | 4.137 | 2 | 0.0045 | 0.0089 | 0.0164 | 0.0242 | 0.0360 | 0.0479 | 28% |
| Sr–Sr | 4.420 | 2 | 0.0049 | 0.0105 | 0.0196 | 0.0291 | 0.0434 | 0.0577 | 13% |
| Sr–Y | 3.522 | 1 | 0.0034 | 0.0054 | 0.0096 | 0.0140 | 0.0208 | 0.0276 | 48% |
| Sr–Y | 3.668 | 1 | 0.0036 | 0.0061 | 0.0110 | 0.0161 | 0.0239 | 0.0317 | 37% |
| Sr–Y | 3.683 | 2 | 0.0036 | 0.0062 | 0.0111 | 0.0163 | 0.0242 | 0.0322 | 44% |
| Sr–Y | 3.858 | 2 | 0.0037 | 0.0064 | 0.0116 | 0.0170 | 0.0252 | 0.0335 | 33% |
| Sr–Y | 3.961 | 1 | 0.0044 | 0.0089 | 0.0165 | 0.0244 | 0.0363 | 0.0483 | 31% |
| Sr–Y | 3.967 | 2 | 0.0042 | 0.0078 | 0.0144 | 0.0212 | 0.0316 | 0.0419 | 28% |
| Sr–Y | 4.004 | 2 | 0.0046 | 0.0095 | 0.0177 | 0.0261 | 0.0390 | 0.0518 | 27% |
| Sr–Y | 4.276 | 2 | 0.0050 | 0.0109 | 0.0206 | 0.0305 | 0.0455 | 0.0605 | 12% |
| Y–Y | 3.350 | 2 | 0.0028 | 0.0039 | 0.0065 | 0.0094 | 0.0138 | 0.0183 | 53% |
| Y–Y | 3.366 | 2 | 0.0028 | 0.0039 | 0.0066 | 0.0096 | 0.0141 | 0.0187 | 55% |
| Y–Y | 3.375 | 2 | 0.0028 | 0.0040 | 0.0068 | 0.0098 | 0.0145 | 0.0192 | 54% |
| Y–Y | 3.384 | 1 | 0.0029 | 0.0042 | 0.0072 | 0.0104 | 0.0153 | 0.0203 | 44% |
| Y–Y | 3.405 | 1 | 0.0030 | 0.0044 | 0.0075 | 0.0109 | 0.0161 | 0.0213 | 43% |
| Y–Y | 3.426 | 2 | 0.0030 | 0.0045 | 0.0077 | 0.0113 | 0.0166 | 0.0221 | 53% |
| Y–Y | 3.458 | 1 | 0.0031 | 0.0047 | 0.0080 | 0.0117 | 0.0173 | 0.0229 | 44% |
| Y–Y | 3.460 | 2 | 0.0030 | 0.0045 | 0.0077 | 0.0112 | 0.0165 | 0.0219 | 46% |
| Y–Y | 3.482 | 2 | 0.0031 | 0.0046 | 0.0079 | 0.0115 | 0.0169 | 0.0225 | 45% |
| Y–Y | 3.493 | 1 | 0.0032 | 0.0050 | 0.0088 | 0.0128 | 0.0189 | 0.0251 | 40% |
| Y–Y | 3.498 | 1 | 0.0032 | 0.0051 | 0.0088 | 0.0129 | 0.0191 | 0.0253 | 39% |
| Y–Y | 3.511 | 2 | 0.0031 | 0.0046 | 0.0079 | 0.0114 | 0.0169 | 0.0224 | 39% |
| Y–Y | 3.538 | 1 | 0.0033 | 0.0053 | 0.0093 | 0.0136 | 0.0201 | 0.0267 | 38% |
| Y–Y | 3.591 | 2 | 0.0033 | 0.0051 | 0.0089 | 0.0129 | 0.0191 | 0.0254 | 42% |
| Y–Y | 3.591 | 2 | 0.0033 | 0.0050 | 0.0088 | 0.0128 | 0.0190 | 0.0252 | 42% |
| Y–Y | 3.611 | 1 | 0.0034 | 0.0055 | 0.0097 | 0.0142 | 0.0210 | 0.0279 | 36% |
| Y–Y | 3.624 | 2 | 0.0033 | 0.0051 | 0.0090 | 0.0131 | 0.0194 | 0.0258 | 38% |
| Y–Y | 3.630 | 2 | 0.0033 | 0.0052 | 0.0091 | 0.0133 | 0.0197 | 0.0261 | 38% |
| Y–Y | 3.657 | 1 | 0.0037 | 0.0064 | 0.0114 | 0.0168 | 0.0249 | 0.0331 | 31% |
| Y–Y | 3.667 | 2 | 0.0033 | 0.0052 | 0.0092 | 0.0134 | 0.0199 | 0.0264 | 33% |
| Y–Y | 3.677 | 1 | 0.0035 | 0.0058 | 0.0103 | 0.0150 | 0.0223 | 0.0296 | 27% |
| Y–Y | 3.680 | 2 | 0.0033 | 0.0053 | 0.0093 | 0.0135 | 0.0201 | 0.0266 | 32% |
| Y–Y | 3.682 | 1 | 0.0035 | 0.0059 | 0.0106 | 0.0155 | 0.0230 | 0.0306 | 27% |
| Y–Y | 3.690 | 2 | 0.0034 | 0.0054 | 0.0095 | 0.0139 | 0.0206 | 0.0274 | 33% |
| Y–Y | 3.701 | 2 | 0.0035 | 0.0058 | 0.0103 | 0.0150 | 0.0223 | 0.0296 | 31% |
| Y–Y | 3.702 | 2 | 0.0034 | 0.0054 | 0.0095 | 0.0138 | 0.0205 | 0.0272 | 30% |
| Y–Y | 3.711 | 1 | 0.0038 | 0.0067 | 0.0120 | 0.0177 | 0.0263 | 0.0349 | 27% |
| Y–Y | 3.720 | 1 | 0.0035 | 0.0061 | 0.0109 | 0.0160 | 0.0237 | 0.0315 | 23% |
| Y–Y | 3.720 | 1 | 0.0036 | 0.0061 | 0.0110 | 0.0161 | 0.0239 | 0.0318 | 23% |
| Y–Y | 3.720 | 1 | 0.0037 | 0.0064 | 0.0115 | 0.0169 | 0.0251 | 0.0333 | 24% |
| Y–Y | 3.720 | 1 | 0.0036 | 0.0061 | 0.0109 | 0.0160 | 0.0238 | 0.0316 | 23% |
| Y–Y | 3.720 | 1 | 0.0037 | 0.0062 | 0.0111 | 0.0162 | 0.0241 | 0.0320 | 36% |
| Y–Y | 3.720 | 1 | 0.0036 | 0.0062 | 0.0112 | 0.0164 | 0.0243 | 0.0323 | 19% |
| Y–Y | 3.720 | 1 | 0.0035 | 0.0062 | 0.0111 | 0.0164 | 0.0243 | 0.0323 | 18% |
| Y–Y | 3.720 | 1 | 0.0036 | 0.0063 | 0.0113 | 0.0166 | 0.0246 | 0.0327 | 19% |
| Y–Y | 3.720 | 1 | 0.0034 | 0.0054 | 0.0096 | 0.0140 | 0.0207 | 0.0275 | 33% |
| Y–Y | 3.720 | 1 | 0.0034 | 0.0055 | 0.0098 | 0.0143 | 0.0212 | 0.0282 | 31% |
| Y–Y | 3.720 | 1 | 0.0036 | 0.0064 | 0.0114 | 0.0168 | 0.0249 | 0.0331 | 17% |
| Y–Y | 3.720 | 1 | 0.0037 | 0.0062 | 0.0111 | 0.0163 | 0.0242 | 0.0322 | 25% |
| Y–Y | 3.720 | 1 | 0.0036 | 0.0062 | 0.0110 | 0.0162 | 0.0240 | 0.0319 | 25% |
| Y–Y | 3.723 | 1 | 0.0036 | 0.0062 | 0.0111 | 0.0163 | 0.0242 | 0.0321 | 24% |
| Y–Y | 3.748 | 1 | 0.0039 | 0.0070 | 0.0127 | 0.0186 | 0.0277 | 0.0368 | 24% |
| Y–Y | 3.767 | 1 | 0.0038 | 0.0069 | 0.0125 | 0.0184 | 0.0274 | 0.0364 | 18% |

Where a shell is narrow, a measurement sees its thermal σ² and the static variance of its lengths added together. By kind, and split at any gap of over 0.2 Å, these are:

| Pair | Contacts in the primitive cell | Mean length (Å) | Static variance (Å²) | Thermal σ² at 20 K (Å²) | At 300 K | Range of lengths (Å) | Range of σ² at 300 K |
| --- | --- | --- | --- | --- | --- | --- | --- |
| Al–Al | 4 | 3.720 | 0.0000 | 0.0067 | 0.0216 | 3.720 to 3.720 | 0.0198 to 0.0233 |
| Sr–Al | 2 | 3.492 | 0.0000 | 0.0055 | 0.0200 | 3.492 to 3.492 | 0.0200 to 0.0200 |
| Y–Al | 30 | 3.131 | 0.0019 | 0.0042 | 0.0110 | 3.060 to 3.212 | 0.0095 to 0.0130 |
| Sr–Sr from 3.72 Å | 9 | 3.909 | 0.0280 | 0.0041 | 0.0205 | 3.720 to 4.137 | 0.0156 to 0.0242 |
| Sr–Sr from 4.42 Å | 2 | 4.420 | 0.0000 | 0.0049 | 0.0291 | 4.420 to 4.420 | 0.0291 to 0.0291 |
| Sr–Y from 3.52 Å | 11 | 3.834 | 0.0255 | 0.0040 | 0.0196 | 3.522 to 4.004 | 0.0140 to 0.0261 |
| Sr–Y from 4.28 Å | 2 | 4.276 | 0.0000 | 0.0050 | 0.0305 | 4.276 to 4.276 | 0.0305 to 0.0305 |
| Y–Y | 59 | 3.600 | 0.0165 | 0.0033 | 0.0136 | 3.350 to 3.767 | 0.0094 to 0.0186 |

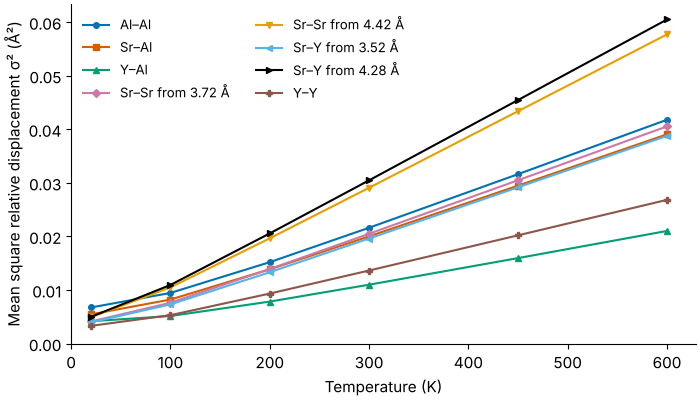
The mean σ² of each kind of near contact in F2. A stiff bond has a small value that rises slowly.

#### Pair distribution

Every pair within 13.5 Å adds a Gaussian of variance σ² at its distance. With ρᵢⱼ(r) the pairs of two elements per Å and per atom, each counted from both of its atoms, ρ the atoms per Å³ and w an element's weight, G(r) = Σ wᵢ·wⱼ·ρᵢⱼ(r)/(⟨w⟩²·r) − 4πr·ρ. Here ρ = 1/31.236. For X-rays w is taken as the atomic number, and for neutrons it is the natural element's scattering length in pymatgen's table. At 300 K, in 1/Å²:

| r (Å) | X-rays | neutrons |
| --- | --- | --- |
| 1.20 | −0.48 | −0.48 |
| 1.30 | −0.52 | −0.52 |
| 1.40 | −0.56 | −0.56 |
| 1.50 | −0.60 | −0.60 |
| 1.60 | −0.64 | −0.64 |
| 1.70 | −0.68 | −0.68 |
| 1.80 | −0.72 | −0.72 |
| 1.90 | −0.76 | −0.76 |
| 2.00 | −0.80 | −0.80 |
| 2.10 | −0.84 | −0.84 |
| 2.20 | −0.89 | −0.89 |
| 2.30 | −0.93 | −0.93 |
| 2.40 | −0.97 | −0.97 |
| 2.50 | −1.01 | −1.01 |
| 2.60 | −1.05 | −1.05 |
| 2.70 | −1.09 | −1.09 |
| 2.80 | −1.11 | −1.10 |
| 2.90 | −0.98 | −0.92 |
| 3.00 | −0.37 | −0.12 |
| 3.10 | 0.29 | 0.74 |
| 3.20 | 0.31 | 0.66 |
| 3.30 | 0.76 | 0.86 |
| 3.40 | 1.87 | 1.82 |
| 3.50 | 2.88 | 2.77 |
| 3.60 | 3.96 | 3.78 |
| 3.70 | 4.11 | 3.90 |
| 3.80 | 2.54 | 2.37 |
| 3.90 | 0.75 | 0.64 |
| 4.00 | −0.14 | −0.21 |
| 4.10 | −0.52 | −0.55 |
| 4.20 | −0.78 | −0.78 |
| 4.30 | −0.98 | −0.97 |
| 4.40 | −1.17 | −1.16 |
| 4.50 | −1.38 | −1.38 |
| 4.60 | −1.59 | −1.58 |
| 4.70 | −1.67 | −1.67 |
| 4.80 | −1.53 | −1.54 |
| 4.90 | −1.07 | −1.10 |
| 5.00 | −0.34 | −0.39 |
| 5.10 | 0.32 | 0.25 |
| 5.20 | 0.50 | 0.41 |
| 5.30 | 0.09 | 0.04 |
| 5.40 | −0.43 | −0.41 |
| 5.50 | −0.71 | −0.61 |
| 5.60 | −0.86 | −0.70 |
| 5.70 | −1.05 | −0.90 |
| 5.80 | −1.25 | −1.13 |
| 5.90 | −1.23 | −1.10 |
| 6.00 | −0.75 | −0.56 |
| 6.10 | 0.29 | 0.53 |
| 6.20 | 1.67 | 1.85 |
| 6.30 | 2.93 | 2.95 |
| 6.40 | 3.60 | 3.48 |
| 6.50 | 3.63 | 3.45 |
| 6.60 | 3.11 | 2.95 |
| 6.70 | 1.92 | 1.84 |
| 6.80 | 0.43 | 0.41 |
| 6.90 | −0.67 | −0.68 |
| 7.00 | −1.25 | −1.28 |
| 7.10 | −1.55 | −1.60 |
| 7.20 | −1.56 | −1.62 |
| 7.30 | −1.26 | −1.33 |
| 7.40 | −1.05 | −1.12 |
| 7.50 | −1.35 | −1.40 |
| 7.60 | −1.92 | −1.94 |
| 7.70 | −2.27 | −2.26 |
| 7.80 | −2.29 | −2.25 |
| 7.90 | −2.03 | −1.97 |
| 8.00 | −1.36 | −1.31 |

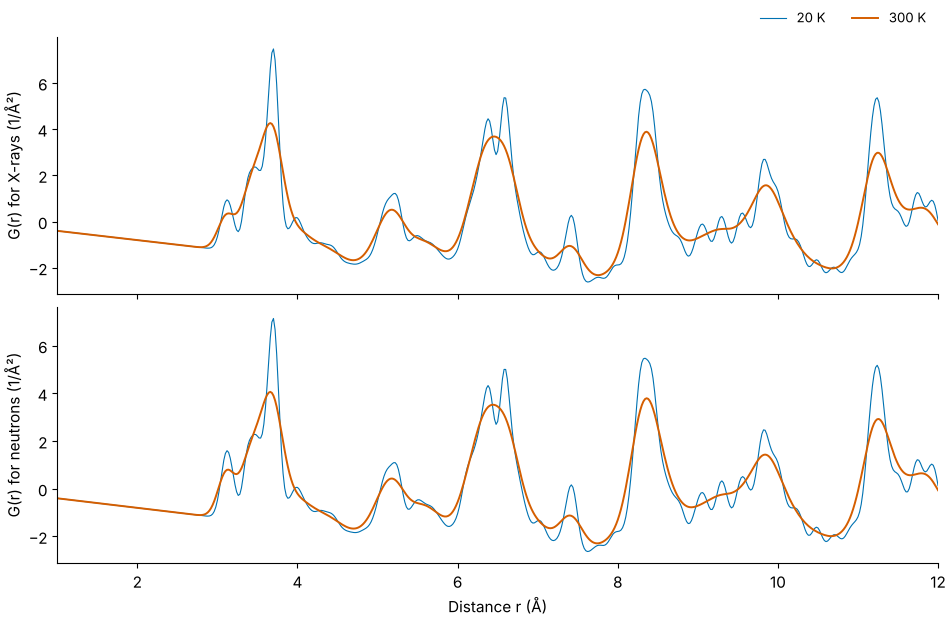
The reduced pair distribution function of F2 at 20 and 300 K, weighted for X-rays and for neutrons. The peaks' widths come from harmonic vibration alone, with no instrument's blur.

#### Kinetic energies and isotopes

An atom's kinetic energy K is half of its share of every mode's energy, and its mean force constant is its mass times its mean square angular frequency. K exceeds the classical 3kT/2 by an amount that, when hot, goes as the force constant over the mass, so among one element's sites the stiffest draws the heavy isotopes most. Modes too soft to count elsewhere are given their classical energy here. For a nominal isotope one unit heavier than the element's mean mass m, whether or not it has one, ln β = (K/kT − 3/2)/(m + 1), to first order in the mass. For the first site below at 300 K that is (42.173/25.852 − 1.5)/(26.98 + 1) = 4.69×10⁻³. Between two phases at equilibrium the difference of their 1000 ln β is the vibrational part of the fractionation, per thousand. In the heaviest elements the nucleus's size matters more.

| Element | Atoms | Nearest neighbour (Å) | K at 20 K (meV) | K at 300 K | K at 600 K | Force constant (N/m) | 1000 ln β at 300 K | At 600 K |
| --- | --- | --- | --- | --- | --- | --- | --- | --- |
| Al | 1 | 3.115 | 19.459 | 42.173 | 79.279 | 74 | 4.69 | 1.19 |
| Al | 1 | 3.113 | 19.175 | 42.075 | 79.229 | 72 | 4.56 | 1.16 |
| Al | 1 | 3.060 | 19.026 | 42.047 | 79.215 | 71 | 4.52 | 1.15 |
| Al | 1 | 3.092 | 19.534 | 42.203 | 79.295 | 75 | 4.74 | 1.20 |
| Sr | 1 | 3.720 | 7.654 | 39.331 | 77.834 | 39 | 0.24 | 0.06 |
| Sr | 1 | 3.492 | 8.621 | 39.467 | 77.902 | 48 | 0.30 | 0.08 |
| Sr | 1 | 3.683 | 8.125 | 39.400 | 77.868 | 43 | 0.27 | 0.07 |
| Y | 1 | 3.093 | 10.757 | 39.885 | 78.113 | 79 | 0.48 | 0.12 |
| Y | 1 | 3.113 | 10.295 | 39.791 | 78.066 | 72 | 0.44 | 0.11 |
| Y | 1 | 3.060 | 10.243 | 39.791 | 78.066 | 72 | 0.44 | 0.11 |
| Y | 1 | 3.115 | 10.298 | 39.788 | 78.064 | 72 | 0.43 | 0.11 |
| Y | 1 | 3.188 | 9.601 | 39.631 | 77.984 | 60 | 0.37 | 0.09 |
| Y | 1 | 3.123 | 11.007 | 39.934 | 78.138 | 82 | 0.50 | 0.13 |
| Y | 1 | 3.074 | 10.980 | 39.943 | 78.142 | 83 | 0.50 | 0.13 |
| Y | 1 | 3.123 | 10.979 | 39.925 | 78.133 | 82 | 0.49 | 0.12 |
| Y | 1 | 3.147 | 10.388 | 39.806 | 78.073 | 73 | 0.44 | 0.11 |
| Y | 1 | 3.129 | 10.435 | 39.832 | 78.087 | 75 | 0.45 | 0.11 |
| Y | 1 | 3.092 | 11.273 | 40.003 | 78.173 | 87 | 0.53 | 0.13 |
| Y | 1 | 3.212 | 10.362 | 39.778 | 78.059 | 71 | 0.43 | 0.11 |
| Y | 1 | 3.196 | 10.399 | 39.786 | 78.063 | 72 | 0.43 | 0.11 |

### Limits

The motion is harmonic, so the peaks are symmetric. These values have no error bar of their own. A shell ends at the widest gap in its distances that begins within 1.35 times the shortest. For loose contacts a small change of structure can move that end far, so their counts and means can't be compared between polymorphs. The Al–Al contacts stop at 3.720 Å, and the next is at 5.034 Å.

## Fermi surface and conduction of Sr3Y13Al4 (F2)

The bands are VASP's, in r²SCAN, with a Hubbard U where the polymorph has one.

The values are those of state F2-1, which stands for 97% of the polymorph at 300 K. The other orderings are left out.

The cell, in Å, is the one relaxed in r²SCAN+rVV10, with 20 atoms. Tensors are in its Cartesian frame.

```
    0.0000    -3.7608     0.0000
   -6.3403     1.8804     0.0259
    1.9497     0.0000   -26.6212
```

The density was found in r²SCAN without spin polarisation or U, in VASP, with plane waves to 500 eV on a 9×9×2 mesh. The levels were then calculated on an 18×18×4 mesh, at 353 distinct points, and BoltzTraP2's Fourier series carried them to a 135×77×21 one. All that took 8062 s on 16 CPUs (AMD EPYC). These are the levels of the 8 bands that come nearest to the Fermi level, in eV from VASP's value of it, at the 120 points where one is nearest.

| k | Band 89 | Band 90 | Band 91 | Band 92 | Band 93 | Band 94 | Band 95 | Band 96 |
| --- | --- | --- | --- | --- | --- | --- | --- | --- |
| (0.5, 0, 0) | −0.666 | −0.504 | −0.386 | −0.295 | 0.000 | 0.057 | 0.173 | 0.277 |
| (0.167, 0.278, 0.25) | −0.361 | −0.309 | −0.173 | −0.107 | 0.000 | 0.074 | 0.219 | 0.267 |
| (0.056, −0.444, 0.25) | −0.188 | −0.084 | 0.000 | 0.095 | 0.186 | 0.454 | 0.575 | 0.695 |
| (0.278, 0.278, 0.5) | −0.438 | −0.317 | −0.254 | −0.147 | −0.108 | −0.064 | 0.000 | 0.127 |
| (0.222, 0.056, 0.25) | −0.446 | −0.377 | −0.280 | −0.120 | −0.055 | 0.001 | 0.061 | 0.159 |
| (−0.167, 0.056, 0.25) | −0.209 | −0.169 | −0.107 | −0.068 | −0.001 | 0.123 | 0.190 | 0.254 |
| (0.389, 0.333, 0.25) | −0.540 | −0.445 | −0.307 | −0.177 | −0.099 | 0.001 | 0.055 | 0.141 |
| (−0.167, 0.056, 0) | −0.213 | −0.168 | −0.104 | −0.075 | 0.002 | 0.119 | 0.186 | 0.258 |
| (−0.222, 0.111, 0) | −0.292 | −0.173 | −0.137 | −0.084 | −0.018 | 0.002 | 0.070 | 0.160 |
| (0, 0.278, 0) | −0.188 | −0.002 | 0.079 | 0.146 | 0.247 | 0.481 | 0.526 | 0.589 |
| (0, 0.5, 0) | −0.123 | −0.085 | −0.002 | 0.073 | 0.252 | 0.500 | 0.633 | 0.794 |
| (0, 0.278, 0.25) | −0.209 | 0.002 | 0.071 | 0.146 | 0.274 | 0.436 | 0.528 | 0.620 |
| (0.056, 0.5, 0.25) | −0.178 | −0.107 | 0.002 | 0.056 | 0.203 | 0.437 | 0.603 | 0.722 |
| (0.278, 0.056, 0.5) | −0.421 | −0.375 | −0.289 | −0.236 | −0.073 | 0.002 | 0.084 | 0.122 |
| (−0.333, 0.056, 0.5) | −0.342 | −0.257 | −0.204 | −0.164 | −0.065 | 0.002 | 0.088 | 0.143 |
| (0.167, 0.278, 0.5) | −0.361 | −0.262 | −0.208 | −0.063 | −0.002 | 0.064 | 0.193 | 0.286 |
| (0.389, 0.278, 0.5) | −0.579 | −0.430 | −0.304 | −0.172 | −0.109 | −0.002 | 0.065 | 0.139 |
| (0.278, 0.333, 0.5) | −0.428 | −0.318 | −0.240 | −0.137 | −0.106 | −0.052 | 0.002 | 0.131 |
| (−0.444, 0.167, 0) | −0.570 | −0.415 | −0.303 | −0.213 | 0.003 | 0.074 | 0.156 | 0.237 |
| (0.444, 0.278, 0) | −0.612 | −0.491 | −0.332 | −0.296 | −0.003 | 0.050 | 0.055 | 0.170 |
| (0, 0.444, 0) | −0.123 | −0.075 | 0.003 | 0.077 | 0.250 | 0.519 | 0.635 | 0.753 |
| (0.056, 0, 0.25) | −0.097 | −0.023 | 0.003 | 0.036 | 0.200 | 0.280 | 0.405 | 0.542 |
| (−0.111, 0.056, 0.25) | −0.150 | −0.056 | −0.048 | 0.003 | 0.150 | 0.191 | 0.323 | 0.451 |
| (−0.389, 0.278, 0.25) | −0.439 | −0.302 | −0.224 | −0.164 | −0.040 | 0.003 | 0.139 | 0.209 |
| (0, 0.333, 0.25) | −0.207 | 0.003 | 0.048 | 0.097 | 0.287 | 0.492 | 0.564 | 0.672 |
| (0, 0.278, 0.5) | −0.205 | 0.003 | 0.076 | 0.153 | 0.283 | 0.379 | 0.522 | 0.672 |
| (0.056, 0.111, 0) | −0.156 | −0.090 | −0.004 | 0.190 | 0.228 | 0.314 | 0.431 | 0.487 |
| (0.056, 0.111, 0.25) | −0.156 | −0.063 | −0.004 | 0.175 | 0.230 | 0.307 | 0.422 | 0.525 |
| (0.056, 0.333, 0.25) | −0.224 | −0.036 | 0.004 | 0.056 | 0.255 | 0.447 | 0.553 | 0.629 |
| (0.111, −0.444, 0.25) | −0.246 | −0.183 | −0.091 | 0.004 | 0.128 | 0.302 | 0.416 | 0.515 |
| (−0.111, 0.056, 0.5) | −0.158 | −0.050 | −0.044 | −0.004 | 0.148 | 0.214 | 0.326 | 0.438 |
| (0.167, 0, 0) | −0.219 | −0.177 | −0.144 | −0.117 | 0.005 | 0.152 | 0.205 | 0.244 |
| (0.278, 0, 0) | −0.391 | −0.317 | −0.246 | −0.137 | −0.103 | −0.005 | 0.055 | 0.166 |
| (0.5, 0, 0.25) | −0.656 | −0.532 | −0.378 | −0.285 | −0.005 | 0.035 | 0.208 | 0.258 |
| (0.056, 0.444, 0.25) | −0.170 | −0.112 | −0.005 | 0.036 | 0.230 | 0.427 | 0.623 | 0.698 |
| (0, −0.278, 0.25) | −0.186 | 0.005 | 0.074 | 0.166 | 0.239 | 0.422 | 0.520 | 0.652 |
| (0.056, 0.056, 0.5) | −0.135 | −0.039 | 0.005 | 0.092 | 0.210 | 0.326 | 0.376 | 0.531 |
| (0.167, 0.222, 0.5) | −0.332 | −0.258 | −0.201 | −0.064 | 0.005 | 0.028 | 0.144 | 0.253 |
| (0.333, 0.222, 0.5) | −0.490 | −0.371 | −0.297 | −0.199 | −0.065 | 0.005 | 0.023 | 0.064 |
| (0.167, 0.333, 0.5) | −0.383 | −0.256 | −0.229 | −0.087 | −0.005 | 0.134 | 0.253 | 0.313 |
| (0.056, 0.167, 0) | −0.193 | −0.050 | 0.006 | 0.203 | 0.243 | 0.321 | 0.449 | 0.512 |
| (−0.333, 0.111, 0.25) | −0.327 | −0.253 | −0.184 | −0.119 | −0.070 | 0.006 | 0.044 | 0.188 |
| (0.111, 0.278, 0.25) | −0.305 | −0.137 | −0.051 | −0.006 | 0.146 | 0.263 | 0.404 | 0.464 |
| (0, −0.333, 0.25) | −0.185 | −0.006 | 0.056 | 0.151 | 0.231 | 0.471 | 0.564 | 0.700 |
| (0.167, 0, 0.5) | −0.224 | −0.190 | −0.140 | −0.082 | −0.006 | 0.140 | 0.200 | 0.271 |
| (0, 0.111, 0.5) | −0.123 | −0.040 | 0.006 | 0.143 | 0.246 | 0.340 | 0.415 | 0.557 |
| (0, 0.333, 0.5) | −0.217 | 0.006 | 0.054 | 0.117 | 0.296 | 0.423 | 0.559 | 0.730 |
| (0.167, 0.389, 0.5) | −0.365 | −0.262 | −0.241 | −0.105 | −0.006 | 0.182 | 0.299 | 0.346 |
| (0, 0, 0) | −0.039 | −0.021 | −0.007 | 0.052 | 0.177 | 0.302 | 0.438 | 0.589 |
| (0.278, 0.111, 0) | −0.452 | −0.344 | −0.304 | −0.195 | −0.132 | −0.048 | 0.007 | 0.187 |
| (−0.333, 0.167, 0) | −0.328 | −0.232 | −0.185 | −0.121 | −0.050 | −0.007 | 0.014 | 0.212 |
| (0.444, 0.056, 0.25) | −0.588 | −0.509 | −0.352 | −0.254 | −0.007 | 0.039 | 0.140 | 0.228 |
| (−0.333, 0.056, 0.25) | −0.358 | −0.251 | −0.195 | −0.146 | −0.082 | 0.007 | 0.054 | 0.183 |
| (0.222, 0.167, 0.25) | −0.451 | −0.304 | −0.251 | −0.192 | −0.102 | −0.083 | 0.007 | 0.153 |
| (−0.389, 0.333, 0.25) | −0.420 | −0.327 | −0.233 | −0.202 | −0.048 | 0.007 | 0.143 | 0.191 |
| (0.167, −0.389, 0.25) | −0.373 | −0.246 | −0.202 | −0.108 | −0.007 | 0.068 | 0.176 | 0.250 |
| (0.278, −0.333, 0.25) | −0.443 | −0.351 | −0.295 | −0.198 | −0.138 | 0.007 | 0.083 | 0.178 |
| (0.056, −0.222, 0.25) | −0.177 | −0.051 | 0.007 | 0.189 | 0.250 | 0.311 | 0.430 | 0.537 |
| (0.056, −0.167, 0.25) | −0.147 | −0.078 | −0.007 | 0.165 | 0.250 | 0.313 | 0.400 | 0.507 |
| (0.056, 0, 0) | −0.076 | −0.045 | 0.008 | 0.046 | 0.177 | 0.279 | 0.414 | 0.558 |
| (0.056, 0.056, 0.25) | −0.139 | −0.062 | 0.008 | 0.110 | 0.198 | 0.325 | 0.392 | 0.535 |
| (0.167, 0.222, 0.25) | −0.331 | −0.295 | −0.160 | −0.071 | −0.034 | 0.008 | 0.173 | 0.272 |
| (0.278, −0.389, 0.25) | −0.466 | −0.338 | −0.302 | −0.215 | −0.172 | −0.008 | 0.051 | 0.152 |
| (−0.167, 0.056, 0.5) | −0.212 | −0.165 | −0.113 | −0.067 | 0.008 | 0.124 | 0.206 | 0.263 |
| (0.278, 0.111, 0.5) | −0.426 | −0.382 | −0.296 | −0.259 | −0.122 | 0.008 | 0.064 | 0.116 |
| (0.278, 0.167, 0.5) | −0.466 | −0.347 | −0.283 | −0.226 | −0.163 | −0.008 | 0.035 | 0.115 |
| (−0.444, 0.167, 0.5) | −0.487 | −0.442 | −0.285 | −0.257 | −0.008 | 0.076 | 0.154 | 0.256 |
| (0.056, 0.389, 0.5) | −0.224 | −0.076 | 0.008 | 0.088 | 0.211 | 0.419 | 0.585 | 0.689 |
| (0.278, 0.167, 0) | −0.467 | −0.314 | −0.283 | −0.207 | −0.150 | −0.076 | 0.009 | 0.163 |
| (0.389, 0.278, 0) | −0.536 | −0.440 | −0.323 | −0.177 | −0.082 | −0.009 | 0.062 | 0.126 |
| (0, 0, 0.25) | −0.058 | −0.018 | 0.009 | 0.045 | 0.187 | 0.308 | 0.425 | 0.567 |
| (0.333, 0.167, 0.25) | −0.500 | −0.382 | −0.307 | −0.188 | −0.113 | −0.009 | 0.045 | 0.125 |
| (0.333, 0, 0.5) | −0.391 | −0.273 | −0.247 | −0.183 | −0.057 | −0.009 | 0.099 | 0.138 |
| (0, 0.167, 0.5) | −0.151 | −0.021 | 0.009 | 0.184 | 0.303 | 0.314 | 0.447 | 0.565 |
| (0.222, 0.167, 0.5) | −0.409 | −0.353 | −0.253 | −0.224 | −0.117 | −0.009 | 0.037 | 0.128 |
| (0.444, 0.056, 0) | −0.568 | −0.538 | −0.358 | −0.242 | −0.010 | 0.054 | 0.136 | 0.226 |
| (−0.111, 0.056, 0) | −0.138 | −0.067 | −0.048 | 0.010 | 0.155 | 0.164 | 0.323 | 0.465 |
| (0.167, 0.056, 0.25) | −0.291 | −0.199 | −0.154 | −0.102 | −0.010 | 0.133 | 0.187 | 0.242 |
| (0, 0.111, 0.25) | −0.132 | −0.063 | 0.010 | 0.175 | 0.220 | 0.345 | 0.433 | 0.557 |
| (−0.167, 0.111, 0.25) | −0.212 | −0.170 | −0.109 | −0.073 | 0.010 | 0.124 | 0.203 | 0.266 |
| (0, 0.222, 0.25) | −0.199 | −0.010 | 0.055 | 0.201 | 0.255 | 0.387 | 0.496 | 0.573 |
| (0.444, 0.278, 0.25) | −0.622 | −0.486 | −0.335 | −0.287 | −0.010 | 0.034 | 0.072 | 0.167 |
| (0.222, 0.5, 0.25) | −0.392 | −0.316 | −0.261 | −0.162 | −0.082 | −0.010 | 0.055 | 0.167 |
| (0, 0.056, 0.5) | −0.113 | −0.010 | 0.022 | 0.066 | 0.205 | 0.332 | 0.408 | 0.554 |
| (0, 0.222, 0.5) | −0.183 | −0.010 | 0.060 | 0.195 | 0.255 | 0.362 | 0.483 | 0.608 |
| (0.056, 0.444, 0.5) | −0.193 | −0.113 | 0.010 | 0.086 | 0.188 | 0.416 | 0.626 | 0.691 |
| (−0.278, 0, 0.25) | −0.375 | −0.327 | −0.241 | −0.181 | −0.110 | 0.011 | 0.085 | 0.194 |
| (−0.333, 0.278, 0.25) | −0.360 | −0.269 | −0.197 | −0.144 | −0.092 | 0.011 | 0.078 | 0.121 |
| (0.056, 0.389, 0.25) | −0.197 | −0.073 | −0.011 | 0.039 | 0.250 | 0.438 | 0.610 | 0.654 |
| (0.333, −0.389, 0.25) | −0.441 | −0.334 | −0.241 | −0.179 | −0.132 | 0.011 | 0.054 | 0.188 |
| (0.167, 0.167, 0.5) | −0.344 | −0.238 | −0.188 | −0.093 | −0.011 | 0.060 | 0.135 | 0.213 |
| (0.333, 0.278, 0.5) | −0.476 | −0.353 | −0.295 | −0.183 | −0.081 | −0.011 | 0.017 | 0.103 |
| (0.333, 0.333, 0.5) | −0.472 | −0.351 | −0.290 | −0.157 | −0.105 | −0.019 | 0.011 | 0.144 |
| (−0.278, 0.222, 0.25) | −0.319 | −0.302 | −0.230 | −0.100 | −0.077 | −0.012 | 0.059 | 0.146 |
| (0.389, 0.278, 0.25) | −0.575 | −0.426 | −0.318 | −0.176 | −0.089 | −0.012 | 0.074 | 0.122 |
| (0, 0.444, 0.25) | −0.154 | −0.064 | 0.012 | 0.076 | 0.270 | 0.483 | 0.661 | 0.724 |
| (−0.389, 0.056, 0.5) | −0.419 | −0.309 | −0.264 | −0.193 | −0.053 | 0.012 | 0.153 | 0.203 |
| (0.222, 0.111, 0.5) | −0.446 | −0.350 | −0.276 | −0.232 | −0.090 | 0.012 | 0.057 | 0.135 |
| (0.278, 0.222, 0.5) | −0.462 | −0.320 | −0.276 | −0.181 | −0.137 | −0.049 | 0.012 | 0.120 |
| (0.056, 0.056, 0) | −0.134 | −0.085 | 0.013 | 0.118 | 0.188 | 0.318 | 0.408 | 0.518 |
| (0.167, 0.278, 0) | −0.387 | −0.302 | −0.193 | −0.153 | 0.013 | 0.118 | 0.214 | 0.262 |
| (−0.222, 0.111, 0.25) | −0.289 | −0.191 | −0.131 | −0.082 | −0.028 | 0.013 | 0.073 | 0.167 |
| (−0.389, 0.222, 0.25) | −0.472 | −0.293 | −0.246 | −0.140 | −0.013 | 0.025 | 0.124 | 0.229 |
| (0.278, 0.389, 0.25) | −0.402 | −0.332 | −0.248 | −0.135 | −0.103 | −0.062 | 0.013 | 0.132 |
| (0, −0.167, 0.25) | −0.146 | −0.047 | 0.013 | 0.199 | 0.308 | 0.317 | 0.442 | 0.546 |
| (0.278, 0, 0.5) | −0.402 | −0.334 | −0.246 | −0.196 | −0.040 | −0.013 | 0.088 | 0.129 |
| (0.056, 0.111, 0.5) | −0.145 | −0.047 | −0.013 | 0.151 | 0.251 | 0.304 | 0.400 | 0.532 |
| (−0.389, 0.111, 0.5) | −0.443 | −0.312 | −0.222 | −0.182 | −0.036 | 0.013 | 0.146 | 0.220 |
| (0, 0.167, 0) | −0.158 | −0.053 | 0.014 | 0.218 | 0.299 | 0.317 | 0.476 | 0.519 |
| (0.278, 0, 0.25) | −0.388 | −0.352 | −0.249 | −0.141 | −0.039 | −0.014 | 0.034 | 0.127 |
| (0, 0.167, 0.25) | −0.178 | −0.031 | 0.014 | 0.204 | 0.292 | 0.315 | 0.472 | 0.552 |
| (0.056, 0.167, 0.25) | −0.203 | −0.035 | 0.014 | 0.187 | 0.240 | 0.314 | 0.453 | 0.531 |
| (0.056, −0.389, 0.25) | −0.198 | −0.059 | 0.014 | 0.125 | 0.188 | 0.444 | 0.544 | 0.648 |
| (0.222, −0.333, 0.25) | −0.461 | −0.341 | −0.305 | −0.243 | −0.122 | −0.014 | 0.132 | 0.167 |
| (0, −0.222, 0.25) | −0.172 | −0.014 | 0.050 | 0.209 | 0.247 | 0.377 | 0.478 | 0.593 |
| (0.056, −0.111, 0.25) | −0.136 | −0.062 | 0.014 | 0.100 | 0.201 | 0.318 | 0.391 | 0.519 |
| (0.056, 0, 0.5) | −0.106 | −0.014 | 0.015 | 0.026 | 0.195 | 0.297 | 0.393 | 0.523 |
| (0.111, 0, 0.5) | −0.173 | −0.073 | −0.033 | 0.014 | 0.145 | 0.240 | 0.302 | 0.438 |
| (0.5, 0, 0.5) | −0.636 | −0.568 | −0.372 | −0.275 | −0.014 | 0.021 | 0.241 | 0.257 |
| (0.056, 0.167, 0.5) | −0.179 | −0.035 | 0.014 | 0.172 | 0.246 | 0.305 | 0.436 | 0.551 |

For the density VASP printed:

```
       N       E                     dE             d eps       ncg     rms          rms(c)
DAV:   1    -0.220117984950E+04   -0.22012E+04   -0.14150E+04 19334   0.193E+02    0.201E+02
DAV:   2    -0.770469233497E+04   -0.55035E+04   -0.14544E+05 21924   0.438E+02    0.781E+02
DAV:   3    -0.364975013127E+04    0.40549E+04   -0.72771E+03 17674   0.256E+02    0.757E+02
DAV:   4    -0.276976410645E+04    0.87999E+03   -0.11197E+03 20624   0.724E+01    0.578E+02
DAV:   5    -0.792071849987E+03    0.19777E+04   -0.32162E+03 20888   0.801E+01    0.165E+02
DAV:   6    -0.476791641117E+03    0.31528E+03   -0.10568E+04 21252   0.145E+02    0.212E+02
DAV:   7    -0.499717178195E+03   -0.22926E+02   -0.15569E+03 15880   0.814E+01    0.137E+02
DAV:   8    -0.428728234984E+03    0.70989E+02   -0.22435E+02 17560   0.242E+01    0.101E+02
DAV:   9    -0.394980648690E+03    0.33748E+02   -0.10563E+02 17480   0.143E+01    0.969E+01
DAV:  10    -0.376320747329E+03    0.18660E+02   -0.62881E+01 16736   0.979E+00    0.735E+01
DAV:  11    -0.372868931261E+03    0.34518E+01   -0.38501E+01 17584   0.857E+00    0.657E+01
DAV:  12    -0.367440914622E+03    0.54280E+01   -0.22887E+01 16728   0.593E+00    0.587E+01
DAV:  13    -0.368782464337E+03   -0.13415E+01   -0.71885E+00 15992   0.417E+00    0.581E+01
DAV:  14    -0.368826957510E+03   -0.44493E-01   -0.10507E+00 16224   0.196E+00    0.581E+01
DAV:  15    -0.369773734228E+03   -0.94678E+00   -0.88660E+00 17752   0.417E+00    0.531E+01
DAV:  16    -0.363113428391E+03    0.66603E+01   -0.12854E+01 16184   0.684E+00    0.440E+01
DAV:  17    -0.359715730047E+03    0.33977E+01   -0.85999E+00 16440   0.412E+00    0.334E+01
DAV:  18    -0.358321930611E+03    0.13938E+01   -0.33170E+00 15168   0.372E+00    0.335E+01
DAV:  19    -0.357356376442E+03    0.96555E+00   -0.14474E+00 15872   0.196E+00    0.295E+01
DAV:  20    -0.357194349853E+03    0.16203E+00   -0.42102E-01 15512   0.147E+00    0.281E+01
DAV:  21    -0.355715105638E+03    0.14792E+01   -0.22925E+00 15664   0.264E+00    0.213E+01
DAV:  22    -0.354404232572E+03    0.13109E+01   -0.36035E+00 15224   0.271E+00    0.185E+01
DAV:  23    -0.354361759331E+03    0.42473E-01   -0.53321E-01 16208   0.167E+00    0.186E+01
DAV:  24    -0.354175468173E+03    0.18629E+00   -0.19318E-01 16512   0.906E-01    0.189E+01
DAV:  25    -0.353901502534E+03    0.27397E+00   -0.28273E-01 15544   0.135E+00    0.171E+01
DAV:  26    -0.353644048412E+03    0.25745E+00   -0.92776E-01 15416   0.189E+00    0.188E+01
DAV:  27    -0.353439143970E+03    0.20490E+00   -0.18953E-01 14296   0.109E+00    0.166E+01
DAV:  28    -0.353364883515E+03    0.74260E-01   -0.21034E-01 16952   0.830E-01    0.143E+01
DAV:  29    -0.353280546240E+03    0.84337E-01   -0.60200E-02 14720   0.580E-01    0.130E+01
DAV:  30    -0.353115724259E+03    0.16482E+00   -0.16539E-01 14288   0.120E+00    0.112E+01
DAV:  31    -0.353057762733E+03    0.57962E-01   -0.94968E-02 15560   0.789E-01    0.992E+00
DAV:  32    -0.353002866403E+03    0.54896E-01   -0.11988E-01 15208   0.106E+00    0.740E+00
DAV:  33    -0.353030442444E+03   -0.27576E-01   -0.11760E-01 16144   0.778E-01    0.639E+00
DAV:  34    -0.353026457047E+03    0.39854E-02   -0.15303E-02 15848   0.275E-01    0.617E+00
DAV:  35    -0.353044077180E+03   -0.17620E-01   -0.13722E-02 15976   0.304E-01    0.595E+00
DAV:  36    -0.353045342879E+03   -0.12657E-02   -0.74020E-03 14728   0.255E-01    0.581E+00
DAV:  37    -0.353051259928E+03   -0.59170E-02   -0.50929E-02 14304   0.713E-01    0.531E+00
DAV:  38    -0.353009299335E+03    0.41961E-01   -0.35265E-02 15178   0.368E-01    0.468E+00
DAV:  39    -0.353012912835E+03   -0.36135E-02   -0.26013E-03 15880   0.116E-01    0.460E+00
DAV:  40    -0.353011308578E+03    0.16043E-02   -0.98918E-04 14680   0.105E-01    0.452E+00
DAV:  41    -0.353003684349E+03    0.76242E-02   -0.51113E-03 16296   0.156E-01    0.451E+00
DAV:  42    -0.352968267339E+03    0.35417E-01   -0.41196E-02 14848   0.415E-01    0.366E+00
DAV:  43    -0.352975756610E+03   -0.74893E-02   -0.24991E-02 15008   0.489E-01    0.409E+00
DAV:  44    -0.352961932529E+03    0.13824E-01   -0.16851E-02 15104   0.276E-01    0.394E+00
DAV:  45    -0.352959875888E+03    0.20566E-02   -0.15741E-02 14808   0.443E-01    0.427E+00
DAV:  46    -0.352962189595E+03   -0.23137E-02   -0.22971E-02 15560   0.544E-01    0.588E+00
DAV:  47    -0.352970404789E+03   -0.82152E-02   -0.23163E-01 15008   0.142E+00    0.879E+00
DAV:  48    -0.352960255523E+03    0.10149E-01   -0.34217E-02 15648   0.495E-01    0.823E+00
DAV:  49    -0.352950656735E+03    0.95988E-02   -0.13507E-02 15712   0.293E-01    0.740E+00
DAV:  50    -0.352939328979E+03    0.11328E-01   -0.22846E-02 14968   0.503E-01    0.511E+00
DAV:  51    -0.352934618098E+03    0.47109E-02   -0.44252E-02 15736   0.775E-01    0.206E+00
DAV:  52    -0.352937456884E+03   -0.28388E-02   -0.19533E-02 15280   0.489E-01    0.288E+00
DAV:  53    -0.352938289153E+03   -0.83227E-03   -0.40028E-03 15776   0.172E-01    0.286E+00
DAV:  54    -0.352935155513E+03    0.31336E-02   -0.19180E-03 14720   0.170E-01    0.233E+00
DAV:  55    -0.352932880067E+03    0.22754E-02   -0.26942E-03 16304   0.168E-01    0.184E+00
DAV:  56    -0.352931774148E+03    0.11059E-02   -0.10343E-03 16064   0.119E-01    0.145E+00
DAV:  57    -0.352929736539E+03    0.20376E-02   -0.55536E-03 15648   0.295E-01    0.710E-01
DAV:  58    -0.352929337276E+03    0.39926E-03   -0.36366E-03 15912   0.172E-01    0.359E-01
DAV:  59    -0.352929406970E+03   -0.69694E-04   -0.52345E-04 15688   0.565E-02    0.348E-01
DAV:  60    -0.352929400446E+03    0.65236E-05   -0.72428E-05  8872   0.360E-02    0.342E-01
DAV:  61    -0.352929303619E+03    0.96827E-04   -0.11824E-04  9832   0.349E-02    0.262E-01
DAV:  62    -0.352929222245E+03    0.81375E-04   -0.34503E-04 13592   0.638E-02    0.132E-01
DAV:  63    -0.352929229020E+03   -0.67752E-05   -0.74314E-05  7744   0.256E-02    0.927E-02
DAV:  64    -0.352929231939E+03   -0.29192E-05   -0.25369E-05  6776   0.177E-02
   1 F= -.35292923E+03 E0= -.35287155E+03  d E =-.115372E+00
```

### The Fermi surface

Counting the electrons on the fine mesh at 300 K puts the Fermi level −1 meV from VASP's. The sheets are:

| Band | Share of the zone filled | States per eV and cell | Speed (10⁶ m/s) | Width (eV) |
| --- | --- | --- | --- | --- |
| 90 | 0.966 | 1.88 | 0.10 | 0.57 |
| 91 | 0.874 | 3.51 | 0.12 | 0.51 |
| 92 | 0.764 | 2.19 | 0.22 | 0.51 |
| 93 | 0.592 | 5.40 | 0.16 | 0.50 |
| 94 | 0.256 | 7.73 | 0.14 | 0.66 |
| 95 | 0.047 | 2.82 | 0.11 | 0.67 |

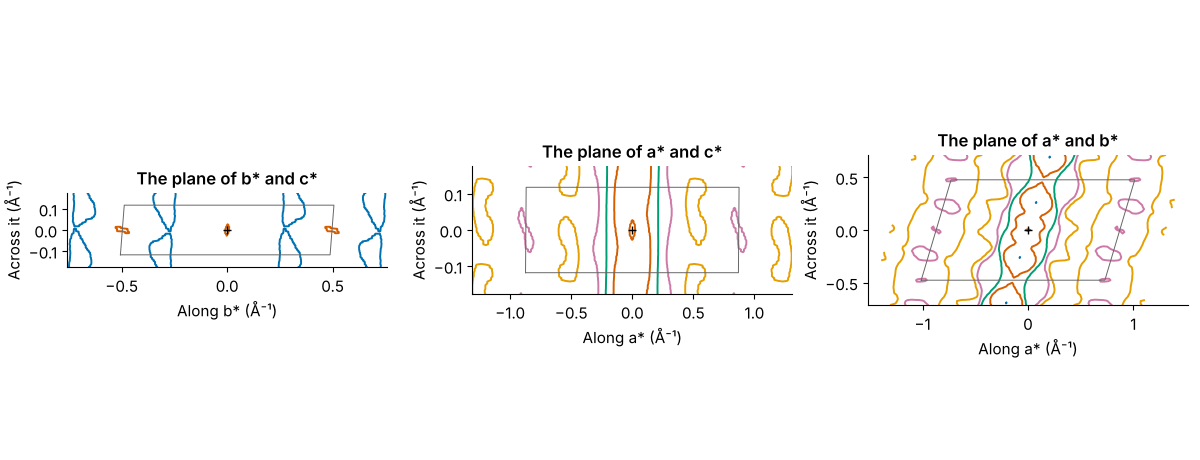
The Fermi surface of Sr3Y13Al4 (F2), cut by three planes through Γ, which the cross marks. The grey outline is one cell of the reciprocal lattice, whose a*, b* and c* lie along the Cartesian directions (−0.28, −0.96, −0.02), (−1.00, 0.00, −0.07) and (0.00, 0.00, −1.00). A long, thin plane is stretched, so its two axes have different scales. Colours tell the bands apart.

### Conduction

With one time τ between collisions, σ/τ = e² ∑ vv (−∂f/∂E) over a unit volume. At 300 K, in 10¹⁹ S/(m s), it is:

```
    2.920     0.000    -0.174
    0.000     7.629     0.000
   -0.174     0.000     2.355
```

Each principal value gives a plasma energy ħ√(σ/τε₀). With one free path λ instead, σ/λ is the same sum with each term over its speed. In 10¹⁴ S/m² it is:

```
    1.970     0.000    -0.042
    0.000     4.074     0.000
   -0.042     0.000     1.640
```

6 bands cross the Fermi level, with 1.2 states per eV and atom and a root mean square speed of 0.15×10⁶ m/s. The unscreened plasma energies along the principal axes are 1.1, 1.2 and 1.9 eV. The product of the resistivity and the free path is 39×10⁻¹⁶ Ω m², the inverse of the mean σ/λ, which is for grains side by side.

| T (K) | Fermi level (meV) | States per eV and atom | σ/τ (S/(m s)) | σ/τ on the coarser mesh | S (μV/K) | S on the coarser mesh |
| --- | --- | --- | --- | --- | --- | --- |
| 300 | −1 | 1.19 | 4.30×10¹⁹ | 3.23×10¹⁹ | −0.6 | −3.8 |
| 600 | −2 | 1.13 | 4.28×10¹⁹ | 3.19×10¹⁹ | −6.5 | −12.2 |
| 900 | −1 | 1.10 | 4.26×10¹⁹ | 3.18×10¹⁹ | −8.3 | −13.9 |

### Limits

The cell has an odd number of electrons, so without spin polarisation it must come out as a metal. A doubled cell or magnetic order may open a gap, and this calculation tried neither. With the bands that adjoin them, those at the Fermi level span at least 2.3 eV. A large cell folds its bands, so one band's width doesn't show that the electrons are localised. Two bands touch within 0.1 eV of the Fermi level. The Fourier series rounds that crossing, which tends to make the density of states too high and the speeds too low. A mesh twice as coarse, on the same density, changes the mean σ/τ by 25%, and a Fourier series smooths the places where bands cross. Spin–orbit coupling is left out. The time between collisions wasn't calculated, since that needs the coupling to phonons, so no resistivity is predicted. One time for all carriers often gives a metal's Seebeck coefficient the wrong sign.

## Electron–phonon coupling and superconductivity of Sr3Y13Al4 in polymorph F2

Structure: F2-1 (Cm), 20 atoms, which stands for 97% of the polymorph's weight at 300 K; these results are for that ordering alone

Phonons scatter a metal's electrons between states at the Fermi level, and the strength λ of that scattering sets their extra mass and whether they pair. It is λ = N Σ ⟨|∂H/∂q|²⟩/ω², summed over the modes of a supercell, where N is its density of states for one spin, q is a mode's mass-weighted amplitude, and the mean is over pairs of states at the Fermi level.

The modes are sorted by frequency into groups. A group's modes are displaced together, each by A/ω with a random sign, so that the mean square change ΔH of the Hamiltonian is A² times the group's sum, apart from cross terms that average out over patterns of signs. A is set so that no atom moves by more than 0.04 Å. VASP calculates each arrangement forward and reversed. Its Hamiltonian is rebuilt among the states at rest within 2 eV of the Fermi level, from its levels and the overlaps of the smooth orbitals, and ΔH is half the difference of the two.

Gaussians stand for the Fermi surface, and their width is their standard deviation. S is the weighted sum of |ΔH|² over pairs of different states, and P their weight. Pairs that lie too close in wave vector for the supercell to tell apart have the rest of the weight, n² − P, where n is the mesh's own density of states. They take D, the variance of the states' own shifts. So the mean square is [S + (n² − P) D]/n², or S/P where P exceeds n².

The modes are those of the learned potential PET-MAD. The same runs correct their stiffness: r is DFT's restoring work on a group, −Σ F·u over the atoms' forces and displacements, over the potential's, which is A² for each mode. A group's coupling is then λ = N × mean square/(A² r), and its frequency is the potential's times √r.

### The density of states

The electron density of the primitive cell of 20 atoms was converged on a mesh of 7×4×1, in r²SCAN+rVV10:

```
ENCUT = 500
EDIFF = 2e-06
NBANDS = 111
ISMEAR = 0
SIGMA = 0.15
METAGGA = R2SCAN
LUSE_VDW = True
BPARAM = 11.95
CPARAM = 0.0093
ISYM = -1
```

```
       N       E                     dE             d eps       ncg     rms          rms(c)
DAV:   1    -0.184069846214E+04   -0.18407E+04   -0.11449E+04  5700   0.151E+02    0.306E+02
DAV:   2    -0.830607549233E+04   -0.64654E+04   -0.15500E+05  5940   0.382E+02    0.795E+02
DAV:   3    -0.316280045615E+04    0.51433E+04   -0.83778E+03  4965   0.256E+02    0.406E+02
DAV:   4    -0.394753833164E+03    0.27680E+04   -0.20592E+04  6690   0.155E+02    0.290E+02
DAV:   5    -0.397438552086E+03   -0.26847E+01   -0.20291E+03  4575   0.104E+02    0.131E+02
DAV:   6    -0.441049970372E+03   -0.43611E+02   -0.85057E+02  5745   0.378E+01    0.114E+02
DAV:   7    -0.401916607876E+03    0.39133E+02   -0.81982E+02  5265   0.244E+01    0.111E+02
DAV:   8    -0.357766139462E+03    0.44150E+02   -0.20741E+02  4890   0.187E+01    0.881E+01
DAV:   9    -0.364483527067E+03   -0.67174E+01   -0.50405E+01  4830   0.960E+00    0.880E+01
DAV:  10    -0.365126000938E+03   -0.64247E+00   -0.33019E+00  4740   0.347E+00    0.923E+01
DAV:  11    -0.363194903106E+03    0.19311E+01   -0.26398E+00  4740   0.187E+00    0.920E+01
DAV:  12    -0.363362026588E+03   -0.16712E+00   -0.16039E-01  4485   0.885E-01    0.924E+01
DAV:  13    -0.362984836012E+03    0.37719E+00   -0.90809E-02  4845   0.332E-01    0.916E+01
DAV:  14    -0.362426290152E+03    0.55855E+00   -0.37329E+00  5070   0.242E+00    0.848E+01
DAV:  15    -0.361892924833E+03    0.53337E+00   -0.28993E-01  4440   0.111E+00    0.843E+01
DAV:  16    -0.361979729640E+03   -0.86805E-01   -0.11901E-01  4710   0.636E-01    0.836E+01
DAV:  17    -0.359861230204E+03    0.21185E+01   -0.21691E+00  4635   0.240E+00    0.756E+01
DAV:  18    -0.358696436360E+03    0.11648E+01   -0.48055E+00  4605   0.537E+00    0.615E+01
DAV:  19    -0.356226514049E+03    0.24699E+01   -0.32533E+00  4875   0.366E+00    0.489E+01
DAV:  20    -0.354583562615E+03    0.16430E+01   -0.24693E+00  4665   0.279E+00    0.437E+01
DAV:  21    -0.353657716935E+03    0.92585E+00   -0.12771E+00  4725   0.212E+00    0.427E+01
DAV:  22    -0.353182272106E+03    0.47544E+00   -0.17491E+00  4740   0.268E+00    0.469E+01
DAV:  23    -0.353260230787E+03   -0.77959E-01   -0.10589E+00  4800   0.228E+00    0.528E+01
DAV:  24    -0.353677705087E+03   -0.41747E+00   -0.23145E+00  4605   0.286E+00    0.630E+01
DAV:  25    -0.353405244516E+03    0.27246E+00   -0.43926E-01  4650   0.144E+00    0.617E+01
DAV:  26    -0.354856847764E+03   -0.14516E+01   -0.17812E+01  4305   0.733E+00    0.627E+01
DAV:  27    -0.354578251604E+03    0.27860E+00   -0.28790E+00  4515   0.368E+00    0.790E+01
DAV:  28    -0.354076709671E+03    0.50154E+00   -0.39102E-01  4560   0.135E+00    0.743E+01
DAV:  29    -0.351171347114E+03    0.29054E+01   -0.42261E+00  4335   0.418E+00    0.446E+01
DAV:  30    -0.351120251985E+03    0.51095E-01   -0.10175E+00  4710   0.228E+00    0.382E+01
DAV:  31    -0.351668152918E+03   -0.54790E+00   -0.88780E-01  4350   0.226E+00    0.427E+01
DAV:  32    -0.350379545716E+03    0.12886E+01   -0.20139E+00  4650   0.308E+00    0.288E+01
DAV:  33    -0.349971891791E+03    0.40765E+00   -0.26181E+00  4665   0.377E+00    0.213E+01
DAV:  34    -0.349928305364E+03    0.43586E-01   -0.52583E-01  4620   0.156E+00    0.230E+01
DAV:  35    -0.349921181855E+03    0.71235E-02   -0.33544E-02  4995   0.445E-01    0.235E+01
DAV:  36    -0.349962937867E+03   -0.41756E-01   -0.12816E-01  4155   0.796E-01    0.259E+01
DAV:  37    -0.349798555665E+03    0.16438E+00   -0.27739E-01  4650   0.145E+00    0.220E+01
DAV:  38    -0.349755050592E+03    0.43505E-01   -0.42362E-01  4425   0.153E+00    0.258E+01
DAV:  39    -0.349474591741E+03    0.28046E+00   -0.31003E-01  4515   0.117E+00    0.212E+01
DAV:  40    -0.349382465516E+03    0.92126E-01   -0.17999E-01  4710   0.971E-01    0.190E+01
DAV:  41    -0.349341773499E+03    0.40692E-01   -0.32332E-02  4440   0.413E-01    0.186E+01
DAV:  42    -0.349104187865E+03    0.23759E+00   -0.34650E-01  4515   0.130E+00    0.141E+01
DAV:  43    -0.349092878724E+03    0.11309E-01   -0.75083E-02  4635   0.564E-01    0.142E+01
DAV:  44    -0.349071086657E+03    0.21792E-01   -0.17547E-02  4620   0.316E-01    0.127E+01
DAV:  45    -0.349065693110E+03    0.53935E-02   -0.45183E-02  4590   0.495E-01    0.112E+01
DAV:  46    -0.349017882309E+03    0.47811E-01   -0.53473E-02  4245   0.564E-01    0.889E+00
DAV:  47    -0.348996824524E+03    0.21058E-01   -0.79763E-02  4110   0.865E-01    0.112E+01
DAV:  48    -0.348991364224E+03    0.54603E-02   -0.16068E-02  4590   0.345E-01    0.993E+00
DAV:  49    -0.348990245631E+03    0.11186E-02   -0.16445E-03  4815   0.102E-01    0.967E+00
DAV:  50    -0.348985197345E+03    0.50483E-02   -0.19990E-03  4290   0.168E-01    0.893E+00
DAV:  51    -0.348974550014E+03    0.10647E-01   -0.15090E-02  4275   0.305E-01    0.743E+00
DAV:  52    -0.348958160779E+03    0.16389E-01   -0.11968E-01  4290   0.123E+00    0.267E+00
DAV:  53    -0.348956246659E+03    0.19141E-02   -0.31743E-02  4365   0.454E-01    0.177E+00
DAV:  54    -0.348958464993E+03   -0.22183E-02   -0.13853E-02  4560   0.341E-01    0.163E+00
DAV:  55    -0.348957117490E+03    0.13475E-02   -0.78381E-03  4725   0.232E-01    0.149E+00
DAV:  56    -0.348954478726E+03    0.26388E-02   -0.44435E-03  4350   0.145E-01    0.110E+00
DAV:  57    -0.348952836267E+03    0.16425E-02   -0.17266E-02  4605   0.320E-01    0.921E-01
DAV:  58    -0.348953026830E+03   -0.19056E-03   -0.36189E-03  4440   0.147E-01    0.716E-01
DAV:  59    -0.348953124609E+03   -0.97779E-04   -0.40602E-04  4470   0.586E-02    0.630E-01
DAV:  60    -0.348952938707E+03    0.18590E-03   -0.41728E-04  3975   0.588E-02    0.495E-01
DAV:  61    -0.348952737825E+03    0.20088E-03   -0.42471E-04  4575   0.565E-02    0.366E-01
DAV:  62    -0.348952638568E+03    0.99258E-04   -0.33578E-04  4665   0.515E-02    0.284E-01
DAV:  63    -0.348952636908E+03    0.16599E-05   -0.98417E-05  4395   0.269E-02    0.240E-01
DAV:  64    -0.348952632226E+03    0.46818E-05   -0.10519E-04  4290   0.250E-02    0.151E-01
DAV:  65    -0.348952632666E+03   -0.44009E-06   -0.41568E-05  4140   0.185E-02    0.106E-01
DAV:  66    -0.348952630801E+03    0.18644E-05   -0.14699E-05  3480   0.902E-03
   1 F= -.34895263E+03 E0= -.34883179E+03  d E =-.241680E+00
 E-fermi :   3.4949
```

With that density and the kinetic-energy density held, the levels were found again on a mesh of 14×8×2, where the electrons fill them to 3.5004 eV. That mesh gives:

| Gaussians' width (eV) | States per eV, spin and cell at the Fermi level |
| --- | --- |
| 0.05 | 11.8335 |
| 0.1 | 11.0538 |
| 0.15 | 10.9189 |
| 0.2 | 10.7952 |
| 0.3 | 10.5142 |

With Gaussians of 0.1 eV, from −1 to +1 eV about the Fermi level in steps of 0.05 eV, it is:

```
9.159 9.491 9.801 10.037 10.177 10.227 10.217 10.200 10.242 10.370 10.545 10.714 10.875 11.043 11.176 11.187 11.067 10.935 10.921 11.007 11.054 10.982 10.842 10.700 10.517 10.174 9.614 8.925 8.316 7.978 7.959 8.156 8.450 8.818 9.299 9.892 10.514 11.066 11.511 11.873 12.193
```

λ and the Sommerfeld coefficient take the density of states at 0.05 eV, 1.183 per eV and atom, the narrowest width that agrees within a tenth with the 1.188 of the carriers' calculation, which interpolates the bands and smears them as at 300 K. Their difference is taken as its error, which that choice keeps under a tenth.

### The main supercell, of 60 atoms

Its vectors are 8.49, 8.49 and 26.69 Å long. The potential's phonons, in THz, are:

```
0.66 0.81 0.98 1.12 1.24 1.42 1.62 1.63 1.68 1.68 1.71 1.72 1.72 1.75 1.85 1.85
1.86 1.89 1.89 1.95 1.95 2.03 2.03 2.06 2.06 2.15 2.18 2.18 2.27 2.27 2.27 2.33
2.33 2.34 2.42 2.43 2.43 2.46 2.46 2.48 2.53 2.53 2.58 2.58 2.59 2.66 2.66 2.67
2.67 2.69 2.73 2.73 2.74 2.77 2.77 2.77 2.77 2.84 2.84 2.92 2.93 2.93 2.95 2.95
2.99 2.99 3.01 3.03 3.11 3.11 3.20 3.20 3.23 3.23 3.26 3.26 3.27 3.30 3.30 3.36
3.36 3.42 3.42 3.42 3.44 3.46 3.46 3.46 3.48 3.48 3.51 3.51 3.52 3.56 3.56 3.58
3.59 3.59 3.64 3.65 3.65 3.71 3.75 3.75 3.76 3.76 3.80 3.80 3.86 3.86 3.87 3.91
3.93 3.94 3.97 3.97 3.98 4.06 4.06 4.09 4.12 4.12 4.15 4.15 4.20 4.20 4.23 4.28
4.28 4.40 4.45 4.45 4.49 4.56 4.56 4.67 4.67 4.70 4.70 4.71 4.93 5.95 6.12 6.13
6.13 6.29 6.29 6.43 6.43 6.47 6.47 6.52 6.57 6.62 6.66 6.76 6.77 6.82 6.82 6.83
6.83 6.93 6.94 6.96 6.96 6.99 7.03 7.21 7.21 7.27 7.27 7.29 7.29 7.32 7.32 7.36
7.36
```

| Group | Modes | From (THz) | To (THz) | Geometric mean (THz) | Share on Al | Share on Sr | Share on Y |
| --- | --- | --- | --- | --- | --- | --- | --- |
| 1 | 5 | 0.66 | 1.24 | 0.94 | 0.06 | 0.27 | 0.67 |
| 2 | 26 | 1.42 | 2.27 | 1.90 | 0.07 | 0.30 | 0.63 |
| 3 | 46 | 2.33 | 3.27 | 2.78 | 0.05 | 0.21 | 0.74 |
| 4 | 64 | 3.30 | 4.93 | 3.89 | 0.02 | 0.12 | 0.87 |
| 5 | 36 | 5.95 | 7.36 | 6.78 | 0.85 | 0.00 | 0.15 |

At rest, on a 3×3×1 mesh of 5 distinct wave vectors, VASP gave the lines below. Each batch of displaced runs had its own run at rest, so n and P can differ in their last digits from those shown.

```
       N       E                     dE             d eps       ncg     rms          rms(c)
DAV:   1    -0.108593589175E+05   -0.10859E+05   -0.79816E+04  5880   0.231E+02    0.673E+02
DAV:   2    -0.260160276419E+05   -0.15157E+05   -0.54921E+05  6390   0.540E+02    0.150E+03
DAV:   3    -0.118672503458E+05    0.14149E+05   -0.29321E+04  5415   0.319E+02    0.134E+03
DAV:   4    -0.688729699510E+04    0.49800E+04   -0.44815E+03  5625   0.102E+02    0.545E+02
DAV:   5    -0.106124662204E+04    0.58261E+04   -0.58472E+04  6720   0.222E+02    0.114E+03
DAV:   6    -0.155207326812E+04   -0.49083E+03   -0.79464E+03  4635   0.128E+02    0.253E+02
DAV:   7    -0.120401113076E+04    0.34806E+03   -0.15229E+03  5640   0.423E+01    0.266E+02
DAV:   8    -0.111325378545E+04    0.90757E+02   -0.54900E+02  5145   0.214E+01    0.262E+02
DAV:   9    -0.110895171325E+04    0.43021E+01   -0.25839E+02  4890   0.139E+01    0.213E+02
DAV:  10    -0.112247806455E+04   -0.13526E+02   -0.18282E+02  4695   0.128E+01    0.227E+02
DAV:  11    -0.108643832624E+04    0.36040E+02   -0.92060E+01  4800   0.876E+00    0.200E+02
DAV:  12    -0.109688416230E+04   -0.10446E+02   -0.33584E+01  4875   0.587E+00    0.189E+02
DAV:  13    -0.109229152420E+04    0.45926E+01   -0.20359E+01  4875   0.416E+00    0.191E+02
DAV:  14    -0.109021252604E+04    0.20790E+01   -0.51863E+00  4575   0.221E+00    0.199E+02
DAV:  15    -0.107949132631E+04    0.10721E+02   -0.12923E+01  4530   0.429E+00    0.157E+02
DAV:  16    -0.108212264584E+04   -0.26313E+01   -0.51747E+01  4545   0.853E+00    0.102E+02
DAV:  17    -0.107236021325E+04    0.97624E+01   -0.15704E+01  4755   0.403E+00    0.933E+01
DAV:  18    -0.107000134919E+04    0.23589E+01   -0.26804E+00  4950   0.185E+00    0.912E+01
DAV:  19    -0.106682985297E+04    0.31715E+01   -0.18355E+00  4530   0.121E+00    0.851E+01
DAV:  20    -0.106341380222E+04    0.34161E+01   -0.50372E+00  4665   0.187E+00    0.758E+01
DAV:  21    -0.106338511150E+04    0.28691E-01   -0.16520E+00  4665   0.120E+00    0.760E+01
DAV:  22    -0.106277645751E+04    0.60865E+00   -0.51950E-01  4800   0.776E-01    0.774E+01
DAV:  23    -0.106167029265E+04    0.11062E+01   -0.10831E+00  4485   0.115E+00    0.719E+01
DAV:  24    -0.105171886064E+04    0.99514E+01   -0.28779E+01  4365   0.716E+00    0.397E+01
DAV:  25    -0.105196170261E+04   -0.24284E+00   -0.51576E+00  4755   0.325E+00    0.373E+01
DAV:  26    -0.105181363470E+04    0.14807E+00   -0.41568E-01  4605   0.936E-01    0.350E+01
DAV:  27    -0.105189514410E+04   -0.81509E-01   -0.47003E-01  4515   0.109E+00    0.327E+01
DAV:  28    -0.105090918398E+04    0.98596E+00   -0.66028E-01  4455   0.113E+00    0.304E+01
DAV:  29    -0.105041817445E+04    0.49101E+00   -0.65292E-01  4455   0.118E+00    0.288E+01
DAV:  30    -0.105044614387E+04   -0.27969E-01   -0.18888E-01  4635   0.553E-01    0.283E+01
DAV:  31    -0.105016427351E+04    0.28187E+00   -0.61650E-02  4275   0.428E-01    0.271E+01
DAV:  32    -0.104807395922E+04    0.20903E+01   -0.25945E+00  4155   0.243E+00    0.194E+01
DAV:  33    -0.104757578396E+04    0.49818E+00   -0.95967E-01  4455   0.124E+00    0.154E+01
DAV:  34    -0.104753753558E+04    0.38248E-01   -0.10200E-01  4800   0.418E-01    0.143E+01
DAV:  35    -0.104735626029E+04    0.18128E+00   -0.71945E-02  4455   0.346E-01    0.134E+01
DAV:  36    -0.104709218986E+04    0.26407E+00   -0.46966E-01  4335   0.118E+00    0.112E+01
DAV:  37    -0.104701807396E+04    0.74116E-01   -0.21512E-01  4830   0.776E-01    0.827E+00
DAV:  38    -0.104702389202E+04   -0.58181E-02   -0.27934E-02  4725   0.241E-01    0.844E+00
DAV:  39    -0.104701500752E+04    0.88845E-02   -0.29203E-03  4860   0.686E-02    0.827E+00
DAV:  40    -0.104701545081E+04   -0.44328E-03   -0.33480E-04  4845   0.249E-02    0.825E+00
DAV:  41    -0.104700300765E+04    0.12443E-01   -0.17778E-02  4365   0.237E-01    0.810E+00
DAV:  42    -0.104688788354E+04    0.11512E+00   -0.26752E-01  4500   0.820E-01    0.442E+00
DAV:  43    -0.104688952884E+04   -0.16453E-02   -0.44625E-02  4485   0.320E-01    0.427E+00
DAV:  44    -0.104689077114E+04   -0.12423E-02   -0.23718E-03  4680   0.713E-02    0.429E+00
DAV:  45    -0.104689144110E+04   -0.66996E-03   -0.26099E-03  4200   0.615E-02    0.425E+00
DAV:  46    -0.104688691513E+04    0.45260E-02   -0.12625E-03  4500   0.575E-02    0.415E+00
DAV:  47    -0.104687290833E+04    0.14007E-01   -0.13224E-01  4305   0.793E-01    0.562E+00
DAV:  48    -0.104687031632E+04    0.25920E-02   -0.57321E-02  4620   0.436E-01    0.388E+00
DAV:  49    -0.104687135279E+04   -0.10365E-02   -0.11001E-01  4335   0.567E-01    0.289E+00
DAV:  50    -0.104688503263E+04   -0.13680E-01   -0.32612E-02  4620   0.270E-01    0.335E+00
DAV:  51    -0.104688534668E+04   -0.31406E-03   -0.23715E-03  4980   0.758E-02    0.345E+00
DAV:  52    -0.104685487830E+04    0.30468E-01   -0.87399E-02  4320   0.614E-01    0.181E+00
DAV:  53    -0.104685504814E+04   -0.16984E-03   -0.31933E-02  4425   0.323E-01    0.173E+00
DAV:  54    -0.104685539695E+04   -0.34880E-03   -0.77972E-03  4485   0.169E-01    0.184E+00
DAV:  55    -0.104685543599E+04   -0.39045E-04   -0.16578E-03  4770   0.602E-02    0.181E+00
DAV:  56    -0.104685512124E+04    0.31475E-03   -0.35675E-04  4695   0.340E-02    0.177E+00
DAV:  57    -0.104685488758E+04    0.23367E-03   -0.86713E-04  4635   0.484E-02    0.175E+00
DAV:  58    -0.104685467947E+04    0.20811E-03   -0.45813E-04  4695   0.423E-02    0.159E+00
DAV:  59    -0.104685458461E+04    0.94856E-04   -0.15401E-04  4500   0.268E-02    0.146E+00
DAV:  60    -0.104685451873E+04    0.65877E-04   -0.29279E-04  4335   0.428E-02    0.121E+00
DAV:  61    -0.104685447933E+04    0.39408E-04   -0.48972E-04  4470   0.482E-02    0.905E-01
DAV:  62    -0.104685434254E+04    0.13679E-03   -0.38893E-04  4530   0.452E-02    0.723E-01
DAV:  63    -0.104685423219E+04    0.11035E-03   -0.30034E-04  4200   0.394E-02    0.582E-01
DAV:  64    -0.104685410907E+04    0.12312E-03   -0.19916E-04  4620   0.320E-02    0.490E-01
DAV:  65    -0.104685404504E+04    0.64029E-04   -0.12877E-04  4545   0.244E-02    0.399E-01
DAV:  66    -0.104685400917E+04    0.35871E-04   -0.53339E-05  4245   0.168E-02    0.285E-01
DAV:  67    -0.104685396960E+04    0.39573E-04   -0.79399E-05  4230   0.208E-02    0.196E-01
DAV:  68    -0.104685395533E+04    0.14266E-04   -0.42407E-05  4065   0.131E-02    0.983E-02
DAV:  69    -0.104685395152E+04    0.38143E-05   -0.16839E-05  2865   0.788E-03
   1 F= -.10468540E+04 E0= -.10464737E+04  d E =-.760487E+00
 E-fermi :   3.4976
```

The root mean square force is 0.020 eV/Å. The levels within 0.45 eV of the Fermi level, measured from it, are:

```
Γ: −0.409 −0.409 −0.369 −0.360 −0.360 −0.329 −0.329 −0.292 −0.270 −0.259 −0.153 −0.153 −0.076 −0.076 −0.048 −0.048 −0.035 −0.017 −0.003 0.057 0.075 0.075 0.086 0.086 0.180 0.188 0.188 0.247 0.247 0.307 0.440
(0, 0.333, 0): −0.431 −0.394 −0.376 −0.352 −0.266 −0.250 −0.218 −0.217 −0.203 −0.175 −0.150 −0.101 −0.099 −0.052 −0.033 0.032 0.074 0.100 0.132 0.138 0.160 0.216 0.225 0.294 0.332 0.335 0.358 0.397 0.418
(0.333, −0.333, 0): −0.420 −0.401 −0.401 −0.364 −0.317 −0.317 −0.237 −0.237 −0.170 −0.152 −0.152 −0.064 −0.064 −0.020 −0.020 −0.016 0.070 0.070 0.071 0.114 0.163 0.163 0.248 0.285 0.285 0.374 0.374 0.449 0.449
(0.333, 0, 0): −0.431 −0.394 −0.376 −0.352 −0.266 −0.250 −0.218 −0.217 −0.203 −0.175 −0.150 −0.101 −0.099 −0.052 −0.033 0.032 0.074 0.100 0.132 0.138 0.160 0.216 0.225 0.294 0.332 0.335 0.358 0.397 0.418
(0.333, 0.333, 0): −0.421 −0.364 −0.305 −0.288 −0.278 −0.230 −0.220 −0.190 −0.169 −0.133 −0.112 −0.088 −0.078 −0.015 0.006 0.057 0.074 0.078 0.145 0.164 0.189 0.228 0.246 0.298 0.323 0.358 0.399
```

With Gaussians of 0.15 eV this mesh has n = 33.6429 states per eV and spin, and its pairs of different states have the weight P = 1074.6889 per eV².

As an example of the elements, these are the sizes in meV of pattern 1's ΔH among the levels nearest the Fermi level at Γ, which lie at −0.048, −0.048, −0.035, −0.017, −0.003 and 0.057 eV:

```
Group 1
   2.10    0.00    0.00    0.00    0.00    0.00
   0.00    2.10    0.00    0.00    0.00    0.00
   0.00    0.00    0.33    1.71    2.02    2.99
   0.00    0.00    1.71    1.66    3.39    2.54
   0.00    0.00    2.02    3.39    1.93    1.35
   0.00    0.00    2.99    2.54    1.35    3.89
Group 2
   4.34    0.22    0.98    0.04    1.75    2.27
   0.22    1.53    0.94    2.48    4.03    2.52
   0.98    0.94    2.48    2.85    2.93    1.02
   0.04    2.48    2.85    0.84    0.80    2.94
   1.75    4.03    2.93    0.80    0.72    0.49
   2.27    2.52    1.02    2.94    0.49    0.92
Group 3
   3.61    0.91    0.48    0.56    3.49    2.24
   0.91    2.32    1.12    0.59    4.11    5.12
   0.48    1.12    2.22    1.22    2.48    3.81
   0.56    0.59    1.22    0.16    5.47    0.00
   3.49    4.11    2.48    5.47    2.48    4.51
   2.24    5.12    3.81    0.00    4.51    3.51
Group 4
   9.13    8.02    1.12    3.99    2.05    2.14
   8.02    5.64    2.02    2.01    2.59    0.80
   1.12    2.02    4.51    5.97    1.83    2.93
   3.99    2.01    5.97    0.64    2.05    0.22
   2.05    2.59    1.83    2.05    2.11    2.55
   2.14    0.80    2.93    0.22    2.55    1.44
Group 5
   2.29    2.04    0.44    0.48    0.95    1.66
   2.04    2.72    3.67    2.41    2.00    0.30
   0.44    3.67    1.87    0.37    3.05    0.98
   0.48    2.41    0.37    2.52    0.11    1.57
   0.95    2.00    3.05    0.11    0.44    0.64
   1.66    0.30    0.98    1.57    0.64    0.45
```

Pattern 1. VASP's last line for each group, forward and then reversed:

```
   1 F= -.10468438E+04 E0= -.10464634E+04  d E =-.760761E+00
   1 F= -.10468508E+04 E0= -.10464708E+04  d E =-.759920E+00
   1 F= -.10468414E+04 E0= -.10464611E+04  d E =-.760669E+00
   1 F= -.10468397E+04 E0= -.10464594E+04  d E =-.760654E+00
   1 F= -.10468195E+04 E0= -.10464405E+04  d E =-.758067E+00
   1 F= -.10468150E+04 E0= -.10464336E+04  d E =-.762888E+00
   1 F= -.10468140E+04 E0= -.10464353E+04  d E =-.757414E+00
   1 F= -.10468073E+04 E0= -.10464256E+04  d E =-.763396E+00
   1 F= -.10468365E+04 E0= -.10464568E+04  d E =-.759301E+00
   1 F= -.10468345E+04 E0= -.10464537E+04  d E =-.761552E+00
```

| Group | A² (meV) | DFT's work (meV) | S (meV²/eV²) | D (meV²) | Mean square (meV²) | Its λ |
| --- | --- | --- | --- | --- | --- | --- |
| 1 | 2.8669 | 14.65 | 3307.959 | 7.574 | 3.305 | 0.0407 |
| 2 | 1.1692 | 26.89 | 4794.935 | 3.825 | 4.430 | 0.1549 |
| 3 | 1.6622 | 73.46 | 6971.701 | 6.327 | 6.480 | 0.1441 |
| 4 | 1.3492 | 86.62 | 6157.090 | 14.452 | 6.171 | 0.1632 |
| 5 | 0.9918 | 36.90 | 1411.950 | 1.251 | 1.311 | 0.0455 |

Pattern 2. VASP's last line for each group, forward and then reversed:

```
   1 F= -.10468451E+04 E0= -.10464648E+04  d E =-.760657E+00
   1 F= -.10468517E+04 E0= -.10464717E+04  d E =-.759889E+00
   1 F= -.10468352E+04 E0= -.10464546E+04  d E =-.761313E+00
   1 F= -.10468375E+04 E0= -.10464577E+04  d E =-.759431E+00
   1 F= -.10468200E+04 E0= -.10464401E+04  d E =-.759648E+00
   1 F= -.10468195E+04 E0= -.10464387E+04  d E =-.761499E+00
   1 F= -.10468003E+04 E0= -.10464195E+04  d E =-.761683E+00
   1 F= -.10467901E+04 E0= -.10464108E+04  d E =-.758556E+00
   1 F= -.10468304E+04 E0= -.10464488E+04  d E =-.763301E+00
   1 F= -.10468310E+04 E0= -.10464521E+04  d E =-.757651E+00
```

| Group | A² (meV) | DFT's work (meV) | S (meV²/eV²) | D (meV²) | Mean square (meV²) | Its λ |
| --- | --- | --- | --- | --- | --- | --- |
| 1 | 2.3558 | 11.33 | 2744.730 | 5.940 | 2.725 | 0.0409 |
| 2 | 1.5950 | 35.44 | 7508.177 | 5.424 | 6.908 | 0.1771 |
| 3 | 1.5287 | 68.61 | 5992.525 | 6.232 | 5.610 | 0.1356 |
| 4 | 1.8742 | 117.34 | 8401.425 | 11.486 | 8.005 | 0.1524 |
| 5 | 1.2618 | 46.49 | 1657.611 | 1.402 | 1.536 | 0.0419 |

Pattern 3. VASP's last line for each group, forward and then reversed:

```
   1 F= -.10468476E+04 E0= -.10464686E+04  d E =-.758114E+00
   1 F= -.10468487E+04 E0= -.10464674E+04  d E =-.762726E+00
   1 F= -.10468387E+04 E0= -.10464578E+04  d E =-.761881E+00
   1 F= -.10468381E+04 E0= -.10464587E+04  d E =-.758970E+00
   1 F= -.10468191E+04 E0= -.10464391E+04  d E =-.760111E+00
   1 F= -.10468194E+04 E0= -.10464393E+04  d E =-.760115E+00
   1 F= -.10467970E+04 E0= -.10464169E+04  d E =-.760211E+00
   1 F= -.10468004E+04 E0= -.10464200E+04  d E =-.760700E+00
   1 F= -.10468302E+04 E0= -.10464486E+04  d E =-.763203E+00
   1 F= -.10468322E+04 E0= -.10464533E+04  d E =-.757752E+00
```

| Group | A² (meV) | DFT's work (meV) | S (meV²/eV²) | D (meV²) | Mean square (meV²) | Its λ |
| --- | --- | --- | --- | --- | --- | --- |
| 1 | 2.2979 | 11.85 | 2136.896 | 4.921 | 2.136 | 0.0328 |
| 2 | 1.3736 | 30.92 | 6023.310 | 4.353 | 5.540 | 0.1649 |
| 3 | 1.5944 | 69.34 | 6066.473 | 4.836 | 5.605 | 0.1299 |
| 4 | 1.7208 | 110.55 | 7364.937 | 8.106 | 6.918 | 0.1434 |
| 5 | 1.2238 | 45.53 | 1516.562 | 1.867 | 1.435 | 0.0404 |

Here N = 3 × 11.8335 = 35.5005 per eV, which is kept at every width. Averaged over the patterns:

| Group | r | Frequency times √r (THz) | λ at 0.05 eV | λ at 0.1 eV | λ at 0.15 eV | λ at 0.2 eV | λ at 0.3 eV |
| --- | --- | --- | --- | --- | --- | --- | --- |
| 1 | 1.005 | 0.94 | 0.0532 | 0.0416 | 0.0381 | 0.0367 | 0.0350 |
| 2 | 0.868 | 1.77 | 0.1549 | 0.1645 | 0.1656 | 0.1653 | 0.1657 |
| 3 | 0.961 | 2.72 | 0.1483 | 0.1400 | 0.1365 | 0.1344 | 0.1322 |
| 4 | 0.995 | 3.88 | 0.1516 | 0.1541 | 0.1530 | 0.1511 | 0.1482 |
| 5 | 1.030 | 6.88 | 0.0431 | 0.0425 | 0.0426 | 0.0424 | 0.0424 |
| Sum |  |  | 0.5511 | 0.5427 | 0.5359 | 0.5299 | 0.5235 |

### The small supercell, of 20 atoms

Its vectors are 3.76, 6.61 and 26.69 Å long. The potential's phonons, in THz, are:

```
0.66 0.81 0.98 1.12 1.24 1.42 1.62 1.63 1.71 1.75 1.86 2.15 2.27 2.34 2.42 2.48
2.59 2.67 2.67 2.69 2.74 2.77 2.77 2.92 3.01 3.03 3.27 3.42 3.44 3.46 3.52 3.58
3.64 3.71 3.87 3.91 3.93 3.94 3.98 4.09 4.23 4.40 4.49 4.71 4.93 5.95 6.12 6.52
6.57 6.62 6.66 6.76 6.77 6.93 6.94 6.99 7.03
```

| Group | Modes | From (THz) | To (THz) | Geometric mean (THz) | Share on Al | Share on Sr | Share on Y |
| --- | --- | --- | --- | --- | --- | --- | --- |
| 1 | 5 | 0.66 | 1.24 | 0.94 | 0.06 | 0.27 | 0.67 |
| 2 | 6 | 1.42 | 1.86 | 1.66 | 0.04 | 0.48 | 0.48 |
| 3 | 15 | 2.15 | 3.03 | 2.62 | 0.04 | 0.17 | 0.79 |
| 4 | 19 | 3.27 | 4.93 | 3.90 | 0.02 | 0.09 | 0.89 |
| 5 | 12 | 5.95 | 7.03 | 6.65 | 0.85 | 0.00 | 0.15 |

At rest, on a 7×4×1 mesh of 14 distinct wave vectors, VASP gave the lines below. Each batch of displaced runs had its own run at rest, so n and P can differ in their last digits from those shown.

```
       N       E                     dE             d eps       ncg     rms          rms(c)
DAV:   1    -0.132787836466E+04   -0.13279E+04   -0.69470E+03  5715   0.130E+02    0.161E+02
DAV:   2    -0.738373576245E+04   -0.60559E+04   -0.12384E+05  6090   0.282E+02    0.937E+02
DAV:   3    -0.427547598898E+04    0.31083E+04   -0.71886E+03  4665   0.229E+02    0.796E+02
DAV:   4    -0.305847916274E+04    0.12170E+04   -0.87027E+02  5625   0.691E+01    0.663E+02
DAV:   5    -0.765872636072E+03    0.22926E+04   -0.44153E+03  6015   0.687E+01    0.164E+02
DAV:   6    -0.342489118149E+03    0.42338E+03   -0.66990E+03  5640   0.120E+02    0.118E+02
DAV:   7    -0.376918299937E+03   -0.34429E+02   -0.10843E+03  4875   0.587E+01    0.863E+01
DAV:   8    -0.388350143022E+03   -0.11432E+02   -0.26684E+02  5025   0.222E+01    0.770E+01
DAV:   9    -0.381883863747E+03    0.64663E+01   -0.19461E+02  4935   0.157E+01    0.809E+01
DAV:  10    -0.383035782182E+03   -0.11519E+01   -0.51238E+01  4650   0.994E+00    0.805E+01
DAV:  11    -0.371657280418E+03    0.11379E+02   -0.83381E+00  4815   0.423E+00    0.705E+01
DAV:  12    -0.371705948667E+03   -0.48668E-01   -0.57236E+00  4815   0.399E+00    0.663E+01
DAV:  13    -0.364394139977E+03    0.73118E+01   -0.55085E+00  4935   0.344E+00    0.566E+01
DAV:  14    -0.363834156280E+03    0.55998E+00   -0.32607E+00  4800   0.244E+00    0.546E+01
DAV:  15    -0.358090719719E+03    0.57434E+01   -0.13781E+01  4935   0.489E+00    0.426E+01
DAV:  16    -0.352498052295E+03    0.55927E+01   -0.10809E+01  4770   0.467E+00    0.283E+01
DAV:  17    -0.352190040714E+03    0.30801E+00   -0.16462E+00  4755   0.268E+00    0.268E+01
DAV:  18    -0.350936406799E+03    0.12536E+01   -0.19988E+00  4650   0.187E+00    0.232E+01
DAV:  19    -0.350669809574E+03    0.26660E+00   -0.43571E-01  4785   0.127E+00    0.225E+01
DAV:  20    -0.350792392669E+03   -0.12258E+00   -0.33099E-01  4485   0.937E-01    0.232E+01
DAV:  21    -0.350007126366E+03    0.78527E+00   -0.82711E-01  4170   0.160E+00    0.214E+01
DAV:  22    -0.349675892285E+03    0.33123E+00   -0.29790E-01  4530   0.124E+00    0.201E+01
DAV:  23    -0.349572479788E+03    0.10341E+00   -0.91346E-02  4755   0.584E-01    0.191E+01
DAV:  24    -0.349560697631E+03    0.11782E-01   -0.12868E-01  4455   0.672E-01    0.186E+01
DAV:  25    -0.349481525886E+03    0.79172E-01   -0.46704E-02  4455   0.548E-01    0.176E+01
DAV:  26    -0.349251215399E+03    0.23031E+00   -0.20755E-01  4200   0.994E-01    0.156E+01
DAV:  27    -0.349107321995E+03    0.14389E+00   -0.21505E-01  4350   0.123E+00    0.122E+01
DAV:  28    -0.349035098837E+03    0.72223E-01   -0.20898E-01  5070   0.788E-01    0.105E+01
DAV:  29    -0.349015069431E+03    0.20029E-01   -0.33965E-02  4470   0.504E-01    0.939E+00
DAV:  30    -0.349016659577E+03   -0.15901E-02   -0.32056E-03  4770   0.135E-01    0.947E+00
DAV:  31    -0.349008180670E+03    0.84789E-02   -0.12482E-02  4260   0.324E-01    0.907E+00
DAV:  32    -0.349007486197E+03    0.69447E-03   -0.34027E-02  4350   0.414E-01    0.789E+00
DAV:  33    -0.349008878113E+03   -0.13919E-02   -0.14111E-01  4095   0.125E+00    0.558E+00
DAV:  34    -0.348995200249E+03    0.13678E-01   -0.82196E-02  4380   0.737E-01    0.532E+00
DAV:  35    -0.348997218728E+03   -0.20185E-02   -0.80659E-03  4830   0.230E-01    0.540E+00
DAV:  36    -0.349001334761E+03   -0.41160E-02   -0.40924E-03  4275   0.170E-01    0.569E+00
DAV:  37    -0.349001017314E+03    0.31745E-03   -0.38107E-04  4380   0.466E-02    0.577E+00
DAV:  38    -0.348998737131E+03    0.22802E-02   -0.29958E-04  4185   0.509E-02    0.569E+00
DAV:  39    -0.348999802187E+03   -0.10651E-02   -0.18954E-04  4395   0.311E-02    0.571E+00
DAV:  40    -0.349003314496E+03   -0.35123E-02   -0.22810E-03  4065   0.162E-01    0.587E+00
DAV:  41    -0.348984082935E+03    0.19232E-01   -0.23316E-02  4410   0.425E-01    0.485E+00
DAV:  42    -0.348983559211E+03    0.52372E-03   -0.17599E-02  4875   0.377E-01    0.494E+00
DAV:  43    -0.348976539913E+03    0.70193E-02   -0.67430E-03  4245   0.262E-01    0.407E+00
DAV:  44    -0.348977417419E+03   -0.87751E-03   -0.19585E-03  4800   0.106E-01    0.404E+00
DAV:  45    -0.348973905265E+03    0.35122E-02   -0.15393E-02  4200   0.370E-01    0.312E+00
DAV:  46    -0.348963621012E+03    0.10284E-01   -0.15688E-02  4575   0.341E-01    0.263E+00
DAV:  47    -0.348957776602E+03    0.58444E-02   -0.30676E-02  4545   0.518E-01    0.204E+00
DAV:  48    -0.348954431062E+03    0.33455E-02   -0.86401E-03  4575   0.244E-01    0.129E+00
DAV:  49    -0.348954055250E+03    0.37581E-03   -0.19276E-03  4650   0.144E-01    0.108E+00
DAV:  50    -0.348953960656E+03    0.94594E-04   -0.99499E-04  4665   0.994E-02    0.886E-01
DAV:  51    -0.348953875491E+03    0.85165E-04   -0.78828E-04  4590   0.933E-02    0.883E-01
DAV:  52    -0.348953683946E+03    0.19154E-03   -0.31927E-03  4035   0.176E-01    0.973E-01
DAV:  53    -0.348953643864E+03    0.40082E-04   -0.51104E-04  4515   0.550E-02    0.982E-01
DAV:  54    -0.348953624553E+03    0.19311E-04   -0.33936E-05  4485   0.161E-02    0.959E-01
DAV:  55    -0.348953433480E+03    0.19107E-03   -0.34645E-04  4560   0.717E-02    0.836E-01
DAV:  56    -0.348953345714E+03    0.87767E-04   -0.21795E-04  4830   0.515E-02    0.821E-01
DAV:  57    -0.348952963398E+03    0.38232E-03   -0.21433E-03  4320   0.166E-01    0.870E-01
DAV:  58    -0.348952743215E+03    0.22018E-03   -0.10955E-03  4740   0.111E-01    0.478E-01
DAV:  59    -0.348952671912E+03    0.71303E-04   -0.34834E-04  4395   0.587E-02    0.288E-01
DAV:  60    -0.348952647006E+03    0.24906E-04   -0.13940E-04  4890   0.415E-02    0.198E-01
DAV:  61    -0.348952641911E+03    0.50952E-05   -0.33542E-05  4455   0.158E-02    0.197E-01
DAV:  62    -0.348952635679E+03    0.62318E-05   -0.19514E-05  4290   0.144E-02    0.186E-01
DAV:  63    -0.348952632523E+03    0.31563E-05   -0.17270E-05  3255   0.839E-03    0.175E-01
DAV:  64    -0.348952631931E+03    0.59134E-06   -0.19384E-06  2325   0.520E-03
   1 F= -.34895263E+03 E0= -.34883179E+03  d E =-.241683E+00
 E-fermi :   3.4948
```

The root mean square force is 0.016 eV/Å. The levels within 0.45 eV of the Fermi level, measured from it, are:

```
(0, 0.125, 0): −0.328 −0.289 −0.201 −0.123 −0.079 0.019 0.209 0.239 0.354
(0, 0.375, 0): −0.431 −0.345 −0.147 −0.036 0.044 0.106 0.254
(0.143, −0.375, 0): −0.357 −0.285 −0.249 −0.181 −0.139 0.136 0.215 0.366 0.433
(0.143, −0.125, 0): −0.443 −0.412 −0.319 −0.263 −0.135 −0.096 −0.030 0.031 0.135 0.260 0.350 0.424
(0.143, 0.125, 0): −0.441 −0.416 −0.265 −0.240 −0.190 −0.118 −0.086 −0.037 0.067 0.183 0.246 0.340 0.439
(0.143, 0.375, 0): −0.433 −0.390 −0.351 −0.183 −0.118 −0.059 0.048 0.151 0.294 0.339
(0.286, −0.375, 0): −0.388 −0.317 −0.242 −0.155 −0.105 −0.051 0.032 0.157 0.189 0.321
(0.286, −0.125, 0): −0.449 −0.337 −0.288 −0.203 −0.122 −0.050 0.020 0.193 0.253 0.307
(0.286, 0.125, 0): −0.385 −0.266 −0.204 −0.166 −0.148 −0.096 −0.039 0.090 0.160 0.212 0.319
(0.286, 0.375, 0): −0.435 −0.348 −0.288 −0.189 −0.111 −0.032 0.026 0.195 0.270 0.325
(0.429, −0.375, 0): −0.355 −0.210 −0.062 0.054 0.106 0.150 0.316 0.405
(0.429, −0.125, 0): −0.376 −0.177 −0.056 0.059 0.112 0.189 0.322 0.398
(0.429, 0.125, 0): −0.371 −0.289 −0.166 −0.045 0.074 0.171 0.240 0.317 0.371
(0.429, 0.375, 0): −0.417 −0.301 −0.212 −0.056 0.093 0.188 0.220 0.311 0.375
```

With Gaussians of 0.15 eV this mesh has n = 10.8881 states per eV and spin, and its pairs of different states have the weight P = 102.1939 per eV².

As an example of the elements, these are the sizes in meV of pattern 1's ΔH among the levels nearest the Fermi level at (0.286, 0.125, 0), which lie at −0.166, −0.148, −0.096, −0.039, 0.090 and 0.160 eV:

```
Group 1
   1.89    2.46    0.89    2.04    1.89    0.77
   2.46    0.82    1.96    1.36    2.89    2.84
   0.89    1.96    1.55    1.14    2.33    4.08
   2.04    1.36    1.14    4.25    3.33    2.74
   1.89    2.89    2.33    3.33    2.00    4.14
   0.77    2.84    4.08    2.74    4.14    1.05
Group 2
   0.14    0.99    1.33    1.56    1.73    2.06
   0.99    1.46    0.87    1.35    1.55    0.97
   1.33    0.87    2.16    1.58    2.57    0.89
   1.56    1.35    1.58    0.43    2.66    1.16
   1.73    1.55    2.57    2.66    1.81    2.26
   2.06    0.97    0.89    1.16    2.26    3.07
Group 3
   1.13    2.52    2.38    5.26    5.97    2.45
   2.52    2.67    1.51    1.68    2.24    4.93
   2.38    1.51    1.46    3.50    5.73    2.78
   5.26    1.68    3.50    1.23    3.66    5.45
   5.97    2.24    5.73    3.66   10.47    1.16
   2.45    4.93    2.78    5.45    1.16    2.71
Group 4
   2.95    1.88    1.56    2.06    3.59    2.34
   1.88    1.13    2.76    1.85    2.46    4.50
   1.56    2.76    2.54    2.76    6.24    3.06
   2.06    1.85    2.76    2.89    5.58    1.08
   3.59    2.46    6.24    5.58    4.18    3.89
   2.34    4.50    3.06    1.08    3.89    2.51
Group 5
   0.07    2.27    1.14    0.72    1.31    1.61
   2.27    0.60    1.30    0.62    1.35    1.68
   1.14    1.30    0.19    1.10    2.22    0.44
   0.72    0.62    1.10    1.06    1.51    1.68
   1.31    1.35    2.22    1.51    0.76    1.32
   1.61    1.68    0.44    1.68    1.32    0.96
```

Pattern 1. VASP's last line for each group, forward and then reversed:

```
   1 F= -.34894929E+03 E0= -.34882852E+03  d E =-.241528E+00
   1 F= -.34895127E+03 E0= -.34883021E+03  d E =-.242138E+00
   1 F= -.34895018E+03 E0= -.34882925E+03  d E =-.241861E+00
   1 F= -.34895005E+03 E0= -.34882908E+03  d E =-.241933E+00
   1 F= -.34894206E+03 E0= -.34882140E+03  d E =-.241319E+00
   1 F= -.34893897E+03 E0= -.34881785E+03  d E =-.242240E+00
   1 F= -.34893296E+03 E0= -.34881132E+03  d E =-.243296E+00
   1 F= -.34893310E+03 E0= -.34881298E+03  d E =-.240242E+00
   1 F= -.34894285E+03 E0= -.34882120E+03  d E =-.243302E+00
   1 F= -.34894357E+03 E0= -.34882349E+03  d E =-.240161E+00
```

| Group | A² (meV) | DFT's work (meV) | S (meV²/eV²) | D (meV²) | Mean square (meV²) | Its λ |
| --- | --- | --- | --- | --- | --- | --- |
| 1 | 0.9289 | 4.66 | 776.184 | 5.824 | 7.351 | 0.0957 |
| 2 | 0.8769 | 5.29 | 528.059 | 4.415 | 5.063 | 0.0739 |
| 3 | 1.6728 | 24.33 | 1851.171 | 25.758 | 19.166 | 0.1408 |
| 4 | 2.0897 | 40.71 | 1955.779 | 15.240 | 18.599 | 0.1048 |
| 5 | 1.5391 | 18.76 | 607.630 | 3.907 | 5.664 | 0.0425 |

Pattern 2. VASP's last line for each group, forward and then reversed:

```
   1 F= -.34894952E+03 E0= -.34882872E+03  d E =-.241604E+00
   1 F= -.34895117E+03 E0= -.34883010E+03  d E =-.242132E+00
   1 F= -.34895083E+03 E0= -.34883011E+03  d E =-.241439E+00
   1 F= -.34895060E+03 E0= -.34882940E+03  d E =-.242394E+00
   1 F= -.34893999E+03 E0= -.34881880E+03  d E =-.242365E+00
   1 F= -.34894148E+03 E0= -.34882075E+03  d E =-.241453E+00
   1 F= -.34893149E+03 E0= -.34881073E+03  d E =-.241538E+00
   1 F= -.34892399E+03 E0= -.34880314E+03  d E =-.241705E+00
   1 F= -.34893960E+03 E0= -.34881750E+03  d E =-.244195E+00
   1 F= -.34893949E+03 E0= -.34881978E+03  d E =-.239409E+00
```

| Group | A² (meV) | DFT's work (meV) | S (meV²/eV²) | D (meV²) | Mean square (meV²) | Its λ |
| --- | --- | --- | --- | --- | --- | --- |
| 1 | 0.9552 | 4.54 | 969.301 | 6.718 | 9.102 | 0.1152 |
| 2 | 0.8200 | 3.88 | 500.429 | 5.800 | 5.021 | 0.0784 |
| 3 | 1.5709 | 23.84 | 1327.123 | 12.949 | 12.978 | 0.1015 |
| 4 | 2.6475 | 50.32 | 3336.135 | 38.267 | 33.413 | 0.1486 |
| 5 | 2.1361 | 26.18 | 601.258 | 8.560 | 6.250 | 0.0338 |

Pattern 3. VASP's last line for each group, forward and then reversed:

```
   1 F= -.34895158E+03 E0= -.34883064E+03  d E =-.241864E+00
   1 F= -.34894988E+03 E0= -.34882901E+03  d E =-.241732E+00
   1 F= -.34894948E+03 E0= -.34882850E+03  d E =-.241967E+00
   1 F= -.34894963E+03 E0= -.34882878E+03  d E =-.241683E+00
   1 F= -.34894521E+03 E0= -.34882374E+03  d E =-.242951E+00
   1 F= -.34894442E+03 E0= -.34882411E+03  d E =-.240621E+00
   1 F= -.34893361E+03 E0= -.34881243E+03  d E =-.242364E+00
   1 F= -.34893866E+03 E0= -.34881803E+03  d E =-.241263E+00
   1 F= -.34894234E+03 E0= -.34882073E+03  d E =-.243220E+00
   1 F= -.34894318E+03 E0= -.34882299E+03  d E =-.240391E+00
```

| Group | A² (meV) | DFT's work (meV) | S (meV²/eV²) | D (meV²) | Mean square (meV²) | Its λ |
| --- | --- | --- | --- | --- | --- | --- |
| 1 | 0.7846 | 3.86 | 790.844 | 5.538 | 7.435 | 0.1146 |
| 2 | 1.0429 | 6.14 | 560.104 | 3.547 | 5.214 | 0.0640 |
| 3 | 1.1471 | 15.60 | 971.690 | 11.286 | 9.753 | 0.1045 |
| 4 | 1.7559 | 33.03 | 1954.231 | 27.236 | 20.241 | 0.1357 |
| 5 | 1.5850 | 19.75 | 413.317 | 5.575 | 4.255 | 0.0310 |

Here N = 1 × 11.8335 = 11.8335 per eV, which is kept at every width. Averaged over the patterns:

| Group | r | Frequency times √r (THz) | λ at 0.05 eV | λ at 0.1 eV | λ at 0.15 eV | λ at 0.2 eV | λ at 0.3 eV |
| --- | --- | --- | --- | --- | --- | --- | --- |
| 1 | 0.979 | 0.93 | 0.0754 | 0.1059 | 0.1085 | 0.1077 | 0.1052 |
| 2 | 0.925 | 1.60 | 0.0636 | 0.0689 | 0.0721 | 0.0750 | 0.0776 |
| 3 | 0.963 | 2.57 | 0.1198 | 0.1163 | 0.1156 | 0.1164 | 0.1193 |
| 4 | 1.005 | 3.91 | 0.1432 | 0.1334 | 0.1297 | 0.1281 | 0.1261 |
| 5 | 1.025 | 6.73 | 0.0325 | 0.0350 | 0.0358 | 0.0369 | 0.0394 |
| Sum |  |  | 0.4345 | 0.4595 | 0.4616 | 0.4641 | 0.4676 |

### The coupling and the temperature

| Gaussians' width (eV) | States per eV and atom at the Fermi level | λ in 60 atoms, at a fixed density of states | λ in 20 atoms, at a fixed density of states |
| --- | --- | --- | --- |
| 0.05 | 1.1834 | 0.551 | 0.435 |
| 0.1 | 1.1054 | 0.543 | 0.460 |
| 0.15 | 1.0919 | 0.536 | 0.462 |
| 0.2 | 1.0795 | 0.530 | 0.464 |
| 0.3 | 1.0514 | 0.524 | 0.468 |

The main supercell's patterns give 0.548, 0.548 and 0.511 at 0.15 eV, and their mean is λ = 0.536. Each group's standard deviation over the patterns, as a share of its mean and pooled over the supercells, is 0.11, 0.09, 0.14, 0.13 and 0.13. Times its part of λ and over √3, these give 0.0025, 0.0083, 0.0109, 0.0116 and 0.0031, which in quadrature are the sampling error. The other errors are the difference from the smaller supercell, the average's largest change over the widths at which its mesh keeps half its density of states, and the density of states' error, given above:

| Sampling | Difference from the smaller cell, its sampling included | Gaussians' width in the average | In the density of states | In quadrature |
| --- | --- | --- | --- | --- |
| 0.018 | 0.074 | 0.015 | 0.002 | 0.078 |

At 47.99 K for each THz the groups' frequencies are 45, 85, 131, 186 and 330 K. Weighted by their parts of λ, their logarithmic mean is ω_log = 126 K and their root mean square is ω₂ = 159 K.

Allen and Dynes's formula is Tc = f₁ f₂ (ω_log/1.2) exp[−1.04 (1 + λ)/(λ − μ* (1 + 0.62 λ))], with f₁ = [1 + (λ/(2.46 (1 + 3.8 μ*)))^(3/2)]^(1/3) and f₂ = 1 + (ω₂/ω_log − 1) λ²/(λ² + (1.82 (1 + 6.3 μ*) ω₂/ω_log)²). It is zero where the denominator isn't positive. For μ* = 0.1 the denominator is 0.403, f₁ = 1.020 and f₂ = 1.005. In K, at λ and at the two ends of its bar:

| Coulomb repulsion μ*, a setting | At λ = 0.54 | At λ = 0.46 | At λ = 0.61 |
| --- | --- | --- | --- |
| 0 | 5.6 | 4.0 | 7.2 |
| 0.1 | 2.0 | 1.1 | 3.2 |
| 0.13 | 1.3 | 0.58 | 2.3 |
| 0.16 | 0.76 | 0.26 | 1.5 |

The electrons' heat capacity is γT, with γ = (π²k²/3) × 1.1834 per eV and atom × (1 + λ) = 4.284 mJ/K² for a mole of atoms.

The density's relative error, 0.004, moves both factors, and λ's other errors come to 0.078, so γ's bar is 2.789 × √(0.078² + [0.004 × (1 + 2λ)]²) = 0.219 mJ/K². The smaller supercell has ω_log = 109 K.

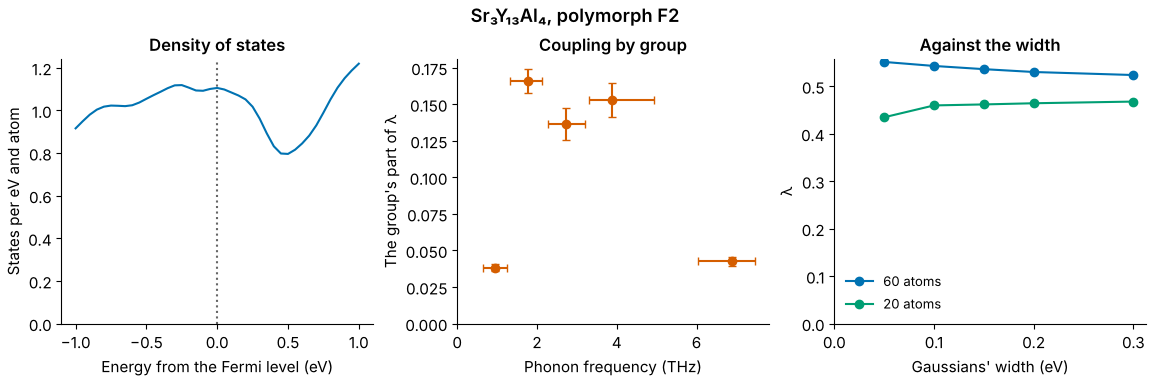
The density of states of both spins, with Gaussians of 0.1 eV (left). Each group of phonons' part of the coupling λ in the main supercell, with its range of frequencies and its sampling error (middle). The whole of λ against the width of the Gaussians that stand for the Fermi surface, at a fixed density of states (right).

### Limits

As the carriers' calculation says, the cell has an odd number of electrons, so without spin polarisation it must come out as a metal. A doubled cell or magnetic order may open a gap, and a supercell of an odd number of cells holds no doubling.

So λ, the mean phonon, the Sommerfeld coefficient and the temperatures are all formal, for an undistorted metal without moments.

The main supercell holds 3 of the phonons' wave vectors, and the smaller one Γ alone. In the smaller one, pairs of different states have 86% of the weight, against 95% in the main one, and the states' own shifts stand in for the rest.

The Coulomb repulsion μ* wasn't calculated, so the temperature is given for several settings, and always with the same mean phonon.

Every mode takes its group's mean correction to the stiffness, though the coupling itself softens the modes that couple most. Using the mean therefore tends to underestimate λ, which no bar covers.

The theory is isotropic and harmonic. Spin polarisation, spin fluctuations and spin–orbit coupling are left out, and no bar covers those or the functional's error.

Relaxed in PET-MAD the atoms moved by up to 0.11 Å, so its curvatures were taken at DFT's positions.

### Wall time and hardware

Phonons by finite displacements in PET-MAD, supercells of 60 and 20 atoms: 63 s of wall time on 16 virtual x86-64 CPUs (AMD EPYC), loading included
VASP, r²SCAN+rVV10, 20 atoms on 112 wave vectors: 1314 s of wall time on 60 virtual x86-64 CPUs
VASP, r²SCAN+rVV10, displaced supercell of 60 atoms on 5 wave vectors: a median of 756 s of wall time each over 30 runs, on 60 virtual x86-64 CPUs
VASP, r²SCAN+rVV10, displaced supercell of 20 atoms on 14 wave vectors: a median of 184 s of wall time each over 30 runs, on 60 virtual x86-64 CPUs

## Molecular dynamics of Sr3Y13Al4, polymorph F2

Classical molecular dynamics in a learned interatomic potential, by velocity Verlet with stochastic rescaling of the velocities and of the cell, which sample the constant-temperature, constant-pressure ensemble. It asks whether the structure survives heat, where it melts, and how its atoms move. The nuclei are classical, which overstates the heat capacity and the expansion of light or stiffly bound atoms near room temperature, and understates their motion. The potential has no explicit electrons. The runs last tens of picoseconds in small boxes, so surviving them shows that nothing happens quickly, and says nothing of slow decomposition.

Polymorph F2 has several orderings. Only F2-1 was run, and it stands for orderings that have 97% of the weight at 300 K. No run is long enough for the orderings to come to equilibrium, so each keeps the one that it began with unless atoms are seen to move.

### The box

Relaxed again in the learned potential, the cell has 20 atoms, with a = 3.721, b = 6.588 and c = 26.629 Å, α = 93.8°, β = 90.0° and γ = 106.4°. Its volume is 31.236 Å³ per atom, 1.6% less than in r²SCAN+rVV10. This is the smallest cell with its shortest edges, and all directions below refer to it.

| Atom | Element | x | y | z |
| --- | --- | --- | --- | --- |
| 1 | Al | 0.6653 | 0.3305 | 0.1148 |
| 2 | Al | 0.2176 | 0.4352 | 0.3593 |
| 3 | Al | 0.4602 | 0.9203 | 0.9460 |
| 4 | Al | 0.4211 | 0.8422 | 0.5318 |
| 5 | Sr | 0.5771 | 0.1541 | 0.7633 |
| 6 | Sr | 0.8510 | 0.7020 | 0.8442 |
| 7 | Sr | 0.3070 | 0.6139 | 0.6936 |
| 8 | Y | 0.7543 | 0.5087 | 0.5752 |
| 9 | Y | 0.8770 | 0.7541 | 0.3090 |
| 10 | Y | 0.1146 | 0.2292 | 0.8964 |
| 11 | Y | 0.0047 | 0.0095 | 0.1646 |
| 12 | Y | 0.0249 | 0.0498 | 0.6191 |
| 13 | Y | 0.5373 | 0.0746 | 0.3933 |
| 14 | Y | 0.7812 | 0.5624 | 0.9757 |
| 15 | Y | 0.3439 | 0.6878 | 0.0792 |
| 16 | Y | 0.8184 | 0.6368 | 0.4451 |
| 17 | Y | 0.0644 | 0.1287 | 0.0300 |
| 18 | Y | 0.0962 | 0.1925 | 0.4960 |
| 19 | Y | 0.6062 | 0.2124 | 0.2727 |
| 20 | Y | 0.2760 | 0.5520 | 0.2007 |

It was repeated 4×3×1 times, which gives 240 atoms and a box 14.3 Å wide at its narrowest. The time step was 3 fs, set by the lightest atom.

### Heating until it flows

Three independent runs began at 100 K and were heated at 20 K/ps at zero pressure, with the cell free to change size and shape. The first run's table has every element. Each row is a mean over 2 ps. An element's order is the projection of its 20 strongest Bragg amplitudes on those of the crystal at rest, Re Σ F(hkl) F₀(hkl)* / Σ |F₀(hkl)|². Vibration lowers it gently, and melting takes it to 0. Its move is the mean squared shift, in Å², of its atoms' mean positions since two rows before. The order counts as lost from where its mean over the atoms stays under 0.25, which sliding layers or turning groups can bring about too. The box flows from where every element's move stays over 1.5 Å².

| T (K) | Enthalpy (meV/atom) | V (Å³/atom) | Al order | Sr order | Y order | Mean order | Al move | Sr move | Y move |
| --- | --- | --- | --- | --- | --- | --- | --- | --- | --- |
| 120 | 0.0 | 31.383 | 0.99 | 0.99 | 0.98 | 0.98 | 0.00 | 0.00 | 0.00 |
| 160 | 9.2 | 31.406 | 0.99 | 0.99 | 0.98 | 0.98 | 0.00 | 0.00 | 0.00 |
| 199 | 19.9 | 31.417 | 0.98 | 0.98 | 0.98 | 0.98 | 0.00 | 0.00 | 0.00 |
| 239 | 29.6 | 31.511 | 0.98 | 0.98 | 0.97 | 0.98 | 0.00 | 0.00 | 0.00 |
| 279 | 40.7 | 31.561 | 0.98 | 0.97 | 0.97 | 0.97 | 0.00 | 0.00 | 0.00 |
| 319 | 53.3 | 31.721 | 0.97 | 0.96 | 0.95 | 0.96 | 0.00 | 0.00 | 0.00 |
| 358 | 58.2 | 31.770 | 0.97 | 0.96 | 0.95 | 0.96 | 0.00 | 0.00 | 0.00 |
| 398 | 71.0 | 31.628 | 0.96 | 0.95 | 0.94 | 0.95 | 0.00 | 0.00 | 0.00 |
| 438 | 79.8 | 31.637 | 0.96 | 0.95 | 0.94 | 0.95 | 0.00 | 0.00 | 0.00 |
| 478 | 93.5 | 31.681 | 0.96 | 0.93 | 0.93 | 0.94 | 0.00 | 0.00 | 0.00 |
| 518 | 114.2 | 32.137 | 0.95 | 0.91 | 0.92 | 0.93 | 0.00 | 0.00 | 0.00 |
| 557 | 116.1 | 31.920 | 0.95 | 0.93 | 0.93 | 0.93 | 0.00 | 0.01 | 0.00 |
| 597 | 124.7 | 31.939 | 0.94 | 0.93 | 0.92 | 0.92 | 0.00 | 0.01 | 0.00 |
| 637 | 139.1 | 32.097 | 0.94 | 0.91 | 0.90 | 0.91 | 0.01 | 0.01 | 0.01 |
| 677 | 145.0 | 31.906 | 0.94 | 0.91 | 0.90 | 0.91 | 0.00 | 0.00 | 0.00 |
| 716 | 157.9 | 32.183 | 0.93 | 0.92 | 0.89 | 0.90 | 0.00 | 0.01 | 0.00 |
| 756 | 170.9 | 32.059 | 0.93 | 0.89 | 0.89 | 0.90 | 0.00 | 0.01 | 0.00 |
| 796 | 180.7 | 32.390 | 0.91 | 0.86 | 0.87 | 0.88 | 0.01 | 0.03 | 0.01 |
| 836 | 198.2 | 32.299 | 0.91 | 0.86 | 0.86 | 0.87 | 0.01 | 0.03 | 0.00 |
| 876 | 207.8 | 32.228 | 0.91 | 0.85 | 0.86 | 0.87 | 0.01 | 0.03 | 0.00 |
| 915 | 215.7 | 32.359 | 0.90 | 0.84 | 0.86 | 0.86 | 0.01 | 0.03 | 0.01 |
| 955 | 234.1 | 32.390 | 0.88 | 0.83 | 0.84 | 0.85 | 0.01 | 0.04 | 0.01 |
| 995 | 247.8 | 32.707 | 0.88 | 0.83 | 0.84 | 0.85 | 0.02 | 0.06 | 0.02 |
| 1035 | 252.3 | 32.337 | 0.89 | 0.86 | 0.85 | 0.86 | 0.01 | 0.02 | 0.01 |
| 1074 | 267.7 | 32.631 | 0.88 | 0.84 | 0.82 | 0.84 | 0.02 | 0.04 | 0.02 |
| 1114 | 292.4 | 32.863 | 0.85 | 0.78 | 0.81 | 0.81 | 0.02 | 0.05 | 0.01 |
| 1154 | 289.0 | 32.792 | 0.85 | 0.83 | 0.81 | 0.82 | 0.02 | 0.03 | 0.01 |
| 1194 | 296.4 | 32.597 | 0.86 | 0.84 | 0.82 | 0.83 | 0.02 | 0.06 | 0.01 |
| 1234 | 318.1 | 32.583 | 0.84 | 0.85 | 0.80 | 0.82 | 0.02 | 0.03 | 0.02 |
| 1273 | 317.7 | 32.876 | 0.83 | 0.84 | 0.81 | 0.82 | 0.02 | 0.02 | 0.01 |
| 1313 | 324.2 | 32.824 | 0.81 | 0.80 | 0.79 | 0.79 | 0.03 | 0.03 | 0.02 |
| 1353 | 349.9 | 33.111 | 0.79 | 0.67 | 0.76 | 0.75 | 0.05 | 0.86 | 0.03 |
| 1393 | 358.5 | 33.226 | 0.81 | 0.71 | 0.75 | 0.76 | 0.04 | 1.85 | 0.03 |
| 1433 | 375.0 | 33.044 | 0.81 | 0.73 | 0.75 | 0.76 | 0.04 | 1.43 | 0.02 |
| 1472 | 371.1 | 33.200 | 0.77 | 0.67 | 0.72 | 0.72 | 0.05 | 1.01 | 0.02 |
| 1512 | 406.1 | 33.459 | 0.76 | 0.59 | 0.70 | 0.69 | 0.04 | 0.15 | 0.03 |
| 1552 | 409.8 | 33.776 | 0.69 | 0.47 | 0.62 | 0.61 | 0.10 | 1.35 | 0.09 |
| 1592 | 459.1 | 33.863 | 0.64 | 0.42 | 0.59 | 0.57 | 0.13 | 3.75 | 0.12 |
| 1631 | 455.0 | 33.924 | 0.69 | 0.55 | 0.64 | 0.63 | 0.10 | 3.28 | 0.57 |
| 1671 | 464.0 | 34.194 | 0.61 | 0.41 | 0.57 | 0.55 | 0.31 | 2.80 | 0.70 |
| 1711 | 489.6 | 34.420 | 0.51 | 0.34 | 0.52 | 0.49 | 0.59 | 9.35 | 1.03 |
| 1751 | 524.7 | 34.772 | 0.47 | 0.25 | 0.49 | 0.45 | 1.18 | 6.51 | 0.94 |
| 1791 | 554.2 | 35.264 | 0.40 | 0.24 | 0.43 | 0.40 | 1.70 | 7.10 | 0.98 |
| 1830 | 620.7 | 35.495 | 0.12 | 0.06 | 0.09 | 0.09 | 4.80 | 12.05 | 3.64 |
| 1870 | 629.5 | 36.083 | 0.04 | 0.07 | 0.05 | 0.05 | 8.32 | 14.41 | 7.96 |
| 1910 | 666.3 | 36.097 | 0.02 | 0.10 | 0.00 | 0.02 | 8.19 | 11.39 | 8.41 |
| 1950 | 657.9 | 35.494 | 0.00 | 0.07 | 0.04 | 0.04 | 11.96 | 10.40 | 9.47 |
| 1989 | 653.6 | 35.898 | -0.01 | 0.03 | 0.00 | 0.00 | 9.65 | 13.64 | 9.06 |

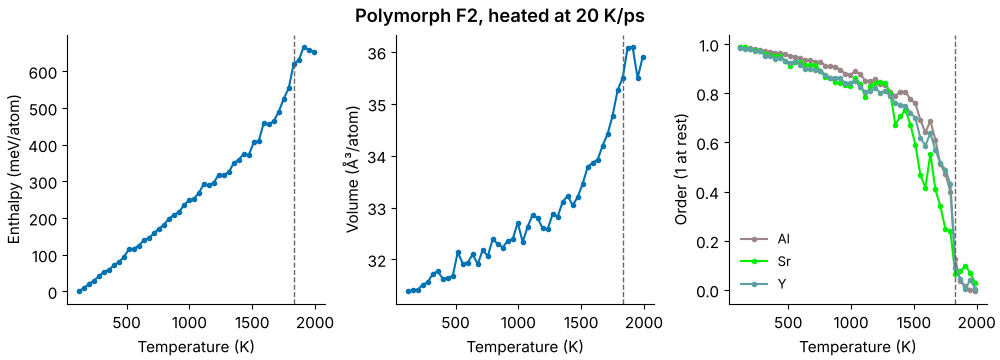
The enthalpy (from the first point), volume and each element's order as polymorph F2 is heated at 20 K/ps in the learned potential. The dashed line, at 1830 K, is where the order's mean over the atoms falls under 0.25 for good.

Heated at 20 K/ps, the crystal lost its order at about 1830 K and flowed from there. A perfect crystal with no surface superheats at this rate, so it would melt below where it flowed.

Another run, with the order's mean over the atoms, and the least move among the elements:

| T (K) | Enthalpy (meV/atom) | V (Å³/atom) | Mean order | Move |
| --- | --- | --- | --- | --- |
| 120 | 0.0 | 31.344 | 0.99 | 0.00 |
| 160 | 9.0 | 31.485 | 0.98 | 0.00 |
| 199 | 16.9 | 31.459 | 0.98 | 0.00 |
| 239 | 28.1 | 31.520 | 0.97 | 0.00 |
| 279 | 37.6 | 31.524 | 0.97 | 0.00 |
| 319 | 48.1 | 31.620 | 0.96 | 0.00 |
| 358 | 60.9 | 31.511 | 0.96 | 0.00 |
| 398 | 71.0 | 31.655 | 0.96 | 0.00 |
| 438 | 85.3 | 31.817 | 0.94 | 0.00 |
| 478 | 94.7 | 31.803 | 0.94 | 0.00 |
| 518 | 100.6 | 31.796 | 0.95 | 0.00 |
| 557 | 117.1 | 31.859 | 0.94 | 0.00 |
| 597 | 126.7 | 32.006 | 0.92 | 0.00 |
| 637 | 134.2 | 32.017 | 0.92 | 0.01 |
| 677 | 146.7 | 32.081 | 0.91 | 0.00 |
| 716 | 152.9 | 32.141 | 0.91 | 0.00 |
| 756 | 164.4 | 32.100 | 0.91 | 0.00 |
| 796 | 183.4 | 32.002 | 0.89 | 0.00 |
| 836 | 199.7 | 32.210 | 0.88 | 0.01 |
| 876 | 216.0 | 32.610 | 0.86 | 0.01 |
| 915 | 217.1 | 32.579 | 0.86 | 0.01 |
| 955 | 229.9 | 32.321 | 0.84 | 0.01 |
| 995 | 243.6 | 32.253 | 0.85 | 0.01 |
| 1035 | 251.1 | 32.602 | 0.85 | 0.01 |
| 1074 | 270.0 | 32.736 | 0.84 | 0.01 |
| 1114 | 289.3 | 32.919 | 0.80 | 0.02 |
| 1154 | 276.6 | 32.798 | 0.82 | 0.01 |
| 1194 | 285.6 | 32.611 | 0.82 | 0.03 |
| 1234 | 298.3 | 32.622 | 0.81 | 0.01 |
| 1273 | 313.8 | 32.800 | 0.79 | 0.01 |
| 1313 | 343.3 | 32.958 | 0.78 | 0.02 |
| 1353 | 358.8 | 33.140 | 0.76 | 0.03 |
| 1393 | 365.8 | 33.404 | 0.70 | 0.04 |
| 1433 | 379.1 | 33.841 | 0.69 | 0.05 |
| 1472 | 389.7 | 33.627 | 0.69 | 0.06 |
| 1512 | 406.4 | 33.618 | 0.63 | 0.09 |
| 1552 | 436.2 | 34.292 | 0.51 | 0.45 |
| 1592 | 462.3 | 34.426 | 0.46 | 0.47 |
| 1631 | 528.2 | 35.124 | 0.34 | 1.40 |
| 1671 | 555.4 | 35.132 | 0.14 | 3.93 |
| 1711 | 579.8 | 35.393 | 0.02 | 6.89 |
| 1751 | 581.2 | 35.084 | 0.04 | 7.87 |
| 1791 | 591.4 | 35.615 | 0.01 | 7.54 |
| 1830 | 597.8 | 35.223 | 0.00 | 9.18 |

Another run, with the order's mean over the atoms, and the least move among the elements:

| T (K) | Enthalpy (meV/atom) | V (Å³/atom) | Mean order | Move |
| --- | --- | --- | --- | --- |
| 120 | 0.0 | 31.322 | 0.99 | 0.00 |
| 160 | 10.0 | 31.289 | 0.98 | 0.00 |
| 199 | 20.3 | 31.454 | 0.98 | 0.00 |
| 239 | 31.6 | 31.458 | 0.97 | 0.00 |
| 279 | 40.2 | 31.453 | 0.97 | 0.00 |
| 319 | 50.1 | 31.462 | 0.97 | 0.00 |
| 358 | 61.0 | 31.653 | 0.95 | 0.00 |
| 398 | 75.2 | 31.592 | 0.95 | 0.00 |
| 438 | 83.2 | 31.673 | 0.95 | 0.00 |
| 478 | 98.0 | 31.928 | 0.95 | 0.00 |
| 518 | 108.8 | 31.870 | 0.94 | 0.00 |
| 557 | 117.3 | 32.040 | 0.93 | 0.00 |
| 597 | 126.4 | 32.022 | 0.92 | 0.00 |
| 637 | 137.9 | 31.822 | 0.92 | 0.00 |
| 677 | 144.6 | 31.993 | 0.92 | 0.00 |
| 716 | 159.9 | 32.256 | 0.90 | 0.01 |
| 756 | 162.0 | 32.196 | 0.90 | 0.01 |
| 796 | 174.5 | 31.927 | 0.90 | 0.00 |
| 836 | 191.4 | 32.160 | 0.88 | 0.01 |
| 876 | 201.7 | 32.365 | 0.88 | 0.01 |
| 915 | 213.9 | 32.558 | 0.87 | 0.01 |
| 955 | 223.9 | 32.559 | 0.83 | 0.02 |
| 995 | 248.6 | 32.534 | 0.85 | 0.01 |
| 1035 | 251.7 | 32.590 | 0.87 | 0.02 |
| 1074 | 257.7 | 32.622 | 0.85 | 0.01 |
| 1114 | 270.4 | 32.606 | 0.82 | 0.01 |
| 1154 | 285.5 | 32.612 | 0.83 | 0.01 |
| 1194 | 298.3 | 32.665 | 0.82 | 0.01 |
| 1234 | 322.0 | 32.994 | 0.78 | 0.02 |
| 1273 | 349.2 | 33.409 | 0.75 | 0.03 |
| 1313 | 353.0 | 33.542 | 0.72 | 0.04 |
| 1353 | 358.5 | 32.791 | 0.77 | 0.03 |
| 1393 | 358.9 | 33.111 | 0.78 | 0.06 |
| 1433 | 359.8 | 33.581 | 0.75 | 0.03 |
| 1472 | 391.4 | 33.429 | 0.69 | 0.04 |
| 1512 | 393.1 | 33.538 | 0.69 | 0.03 |
| 1552 | 416.0 | 33.581 | 0.71 | 0.04 |
| 1592 | 421.3 | 33.629 | 0.74 | 0.03 |
| 1631 | 447.2 | 33.984 | 0.70 | 0.04 |
| 1671 | 467.0 | 34.139 | 0.64 | 0.05 |
| 1711 | 488.3 | 34.358 | 0.59 | 0.14 |
| 1751 | 486.2 | 34.262 | 0.59 | 0.11 |
| 1791 | 511.9 | 34.894 | 0.52 | 0.31 |
| 1830 | 553.1 | 35.271 | 0.42 | 0.62 |
| 1870 | 624.3 | 35.890 | 0.12 | 3.28 |
| 1910 | 653.3 | 35.887 | 0.03 | 6.83 |
| 1950 | 658.4 | 35.824 | -0.01 | 7.44 |
| 1989 | 678.2 | 36.021 | 0.01 | 10.58 |
| 2029 | 713.4 | 36.008 | 0.01 | 12.11 |

Read in the same way, the runs give:

| Run | Order lost (K) | Flows (K) |
| --- | --- | --- |
| 1 | 1830 | 1830 |
| 2 | 1671 | 1671 |
| 3 | 1870 | 1870 |

Over 3 independent heating runs the order was lost at 1791 ± 61 K. That error is the runs' scatter, and leaves out the potential's own. It is the standard error of the mean, or half the step between rows if that is larger.

### The crystal beside its own melt

A second copy of the box was melted, and cooled to 1270 K. That melt and the crystal were each followed there for 8 ps at zero pressure. The enthalpy is from the crystal at rest. Errors are from five blocks, and are doubled, since blocks so short are correlated.

|  | Enthalpy (meV/atom) | V (Å³/atom) |
| --- | --- | --- |
| Crystal | 352.6 ± 6.6 | 32.908 ± 0.116 |
| Melt | 460.8 ± 5.4 | 34.609 ± 0.125 |

So the heat of melting at that temperature is 460.8 − 352.6 = 108 ± 8 meV per atom, and the volume changes by 34.609/32.908 − 1 = 5%. A melt that is thick at that temperature may not have had time to settle, which those errors leave out.

A surface takes away the barrier to melting, so such a melt was stacked on a slab of the crystal 53.6 Å thick, cut across the c axis where that leaves the least dipole. That gave 720 atoms, 82.8 Å long, with two interfaces of 294 Å². Copies settled for 4 ps at each temperature and then ran for 40 ps at zero pressure. Melting takes up heat and freezing gives it out, so the enthalpy shows which side grows. The table has it in meV per atom, from the mean of each run's first three values.

| Time (ps) | 1020 K | 1150 K | 1280 K | 1410 K | 1540 K | 1670 K |
| --- | --- | --- | --- | --- | --- | --- |
| 1 | -4.8 | -1.1 | 1.7 | 6.7 | -3.5 | -12.0 |
| 3 | 0.6 | 1.4 | -4.2 | -3.7 | -4.9 | 1.7 |
| 5 | 4.2 | -0.3 | 2.5 | -3.0 | 8.4 | 10.2 |
| 7 | -2.4 | -2.6 | -4.2 | -6.2 | 7.6 | 6.8 |
| 9 | -8.2 | -6.7 | -1.6 | 0.0 | -1.3 | 14.0 |
| 11 | -2.3 | -3.3 | -2.7 | -4.8 | -0.2 | 11.1 |
| 13 | 2.6 | -3.0 | -6.6 | -1.9 | 16.8 | 13.1 |
| 15 | -4.7 | 5.0 | -7.8 | 1.1 | 18.9 | 27.1 |
| 17 | -2.6 | -1.1 | -11.5 | 8.8 | 3.2 | 36.6 |
| 19 | -5.8 | -6.0 | 3.4 | 8.6 | 5.6 | 36.8 |
| 21 | -2.4 | -5.5 | -2.5 | 9.1 | 15.3 | 35.5 |
| 23 | 0.4 | 0.3 | -10.4 | 3.9 | 19.3 | 27.3 |
| 25 | -7.2 | 0.9 | -3.8 | 3.7 | 26.4 | 30.1 |
| 27 | -3.0 | 3.0 | -14.4 | 7.5 | 51.2 | 30.7 |
| 29 | -2.4 | 0.7 | -9.2 | 8.3 | 37.8 | 35.6 |
| 31 | -0.6 | 3.1 | -10.2 | 15.6 | 39.2 | 43.6 |
| 33 | -8.8 | 2.9 | -8.4 | 22.9 | 48.9 | 24.5 |
| 35 | -7.2 | -2.8 | -3.6 | 27.6 | 46.0 | 32.1 |
| 37 | -5.3 | 1.6 | -4.3 | 24.2 | 61.7 | 32.0 |
| 39 | -1.4 | -4.7 | -9.2 | 36.1 | 45.9 | 45.6 |

The mean of the last three values, over the heat of melting of 108 meV per atom, is the run's rise, which is about the share of the box that melted between those times. It misses what melted sooner, so it can be small in a hot run whose slab has gone. Its error is from the scatter between successive values, taken 1.6 times since they are correlated. The table also gives the share of each element's atoms in the slab that ended within 1.5 Å of where they began, and the share of the melt's atoms within 0.7 Å of the crystal's lattice, carried on beyond its faces, at the start and at the end. A run melts if its rise is over 6% and over twice its error. If instead no element kept 30% of its places, its slab counts as gone, by melting while it settled, provided that a colder run melted. Otherwise it has only left its places, as sliding would do too. It grows if half the melt ends on the lattice, or if the enthalpy fell by 6% and the share on the lattice rose by 10 points, since a cold melt also gives out heat by relaxing.

| T (K) | Rise (%) | Al kept (%) | Sr kept (%) | Y kept (%) | Melt on the lattice (%) | Verdict |
| --- | --- | --- | --- | --- | --- | --- |
| 1020 | -4 ± 4 | 100 | 60 | 100 | 2 to 3 | steady |
| 1150 | -2 ± 3 | 99 | 40 | 97 | 2 to 4 | steady |
| 1280 | -5 ± 5 | 97 | 35 | 96 | 4 to 5 | steady |
| 1410 | 27 ± 5 | 2 | 1 | 1 | 0 to 3 | melts |
| 1540 | 47 ± 9 | 1 | 0 | 4 | 2 to 3 | melts |
| 1670 | 34 ± 7 | 0 | 0 | 1 | 5 to 2 | melts |

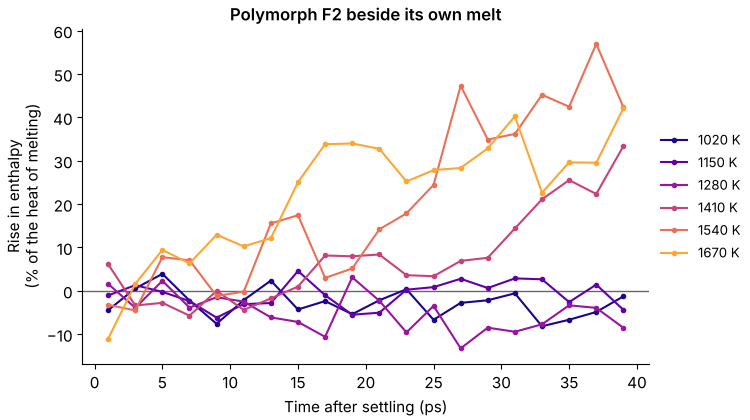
The enthalpy of a box of polymorph F2 and its melt against time, at 6 temperatures, from each run's start and as a share of the heat of melting. A rising line is melting, and a falling one is growth or a relaxing melt. A level line is a slab that neither melts nor grows, or one that has already gone.

Beside its own melt it melted from 1410 K, and at 1280 K did not clearly melt in 40 ps. It was never seen to grow, so the melting point may be well below 1410 K, and below runs in which the slab stood. A complex crystal grows far more slowly than it melts, and a slab this thin can melt a little below the bulk. This is melting to a liquid of the same composition, and a real sample may first split into other compounds, which takes longer than any of these runs.

### Runs at fixed temperatures

Independent runs began from the crystal at rest. Each settled for 10 ps and was measured for 20 ps at zero pressure, and then ran for 20 ps in its mean cell with a weak thermostat, so that the vibrations are undisturbed. The temperatures were chosen from the runs above. The enthalpy is measured from the crystal at rest, and errors are from five blocks.

| T set (K) | T found (K) | Enthalpy (meV/atom) | V (Å³/atom) | a (Å) | b (Å) | c (Å) | α (°) | β (°) | γ (°) |
| --- | --- | --- | --- | --- | --- | --- | --- | --- | --- |
| 300 | 300 | 78.8 ± 0.7 | 31.600 ± 0.035 | 3.729 ± 0.003 | 6.610 ± 0.001 | 26.805 ± 0.026 | 93.91 ± 0.10 | 90.11 ± 0.07 | 106.44 ± 0.07 |
| 550 | 553 | 147.0 ± 1.0 | 31.894 ± 0.030 | 3.750 ± 0.005 | 6.627 ± 0.006 | 26.812 ± 0.014 | 93.48 ± 0.08 | 89.89 ± 0.15 | 106.41 ± 0.07 |
| 800 | 792 | 213.7 ± 3.9 | 32.208 ± 0.051 | 3.744 ± 0.004 | 6.661 ± 0.010 | 26.949 ± 0.080 | 92.98 ± 0.22 | 90.02 ± 0.20 | 106.28 ± 0.11 |
| 1050 | 1040 | 285.8 ± 3.0 | 32.633 ± 0.051 | 3.760 ± 0.005 | 6.663 ± 0.010 | 27.254 ± 0.065 | 93.68 ± 0.19 | 89.98 ± 0.36 | 106.63 ± 0.21 |
| 1300 | 1291 | 363.6 ± 3.2 | 33.065 ± 0.057 | 3.822 ± 0.010 | 6.616 ± 0.017 | 27.385 ± 0.085 | 93.45 ± 0.27 | 90.78 ± 0.28 | 106.77 ± 0.12 |

A run that is still changing shows a drift. These are successive tenths of each measured stretch, as the enthalpy in meV per atom and V in Å³ per atom.

| Tenth | 300 K | 550 K | 800 K | 1050 K | 1300 K |
| --- | --- | --- | --- | --- | --- |
| 1 | 78.7, 31.624 | 141.3, 31.867 | 214.2, 32.198 | 280.9, 32.684 | 358.9, 33.048 |
| 2 | 79.0, 31.611 | 149.2, 31.860 | 226.6, 32.272 | 293.6, 32.839 | 381.8, 33.397 |
| 3 | 75.7, 31.436 | 146.0, 31.823 | 229.9, 32.578 | 287.7, 32.684 | 372.5, 33.186 |
| 4 | 77.6, 31.509 | 142.8, 31.780 | 220.3, 32.145 | 294.4, 32.758 | 368.1, 33.031 |
| 5 | 82.9, 31.625 | 149.5, 31.828 | 214.0, 32.003 | 281.1, 32.423 | 355.4, 32.760 |
| 6 | 79.0, 31.744 | 150.8, 31.990 | 208.0, 32.235 | 290.8, 32.681 | 364.2, 33.029 |
| 7 | 80.4, 31.621 | 147.7, 31.915 | 208.6, 32.104 | 278.1, 32.555 | 369.0, 33.197 |
| 8 | 75.7, 31.578 | 149.2, 32.043 | 208.3, 32.041 | 271.1, 32.419 | 358.8, 33.041 |
| 9 | 78.5, 31.615 | 148.2, 31.949 | 205.4, 32.232 | 283.7, 32.611 | 363.1, 33.099 |
| 10 | 80.1, 31.631 | 145.5, 31.889 | 202.1, 32.266 | 297.0, 32.680 | 343.7, 32.866 |

Straight lines were put through the runs at 300, 550, 800, 1050 and 1300 K. They take the two coldest runs, and further ones for as long as the framework stands, no element diffuses and the relaxed frame stays within 3 meV per atom of the coldest's (below). A line's slope is Σ (T − T̄) y / Σ (T − T̄)², where T is the temperature found and Σ (T − T̄)² = 609639 K². With y = ln V, the volume's expansion is 28.054/609639 = 46 ± 2 × 10⁻⁶/K. The same for a, b and c gives 21 ± 7, 3 ± 5 and 24 ± 4 × 10⁻⁶/K. With y the enthalpy in meV, the heat capacity is 174934/609639 = 0.2869 meV/K per atom, or 3.33 ± 0.05 k. The errors are from the blocks' errors, or from the points' scatter about the line where that is larger. These are means over that range with classical nuclei, and a classical harmonic crystal has exactly 3 k.

### Whether it survives

The last frame of each run was relaxed at 0 K, cell and all. A crystal that only vibrated returns to its starting energy, one that gathered defects ends above it, and an end below it is a lower structure or distortion that this box can hold. The framework counts as standing if the order's mean over the atoms is over 0.2 and some element's is over 0.3.

| T (K) | Al order | Sr order | Y order | Mean order | Relaxed energy (meV/atom) | Relaxed V (Å³/atom) | Atoms off their sites |
| --- | --- | --- | --- | --- | --- | --- | --- |
| 300 | 0.97 | 0.96 | 0.96 | 0.96 | 0.0 | 31.235 | 0 |
| 550 | 0.94 | 0.94 | 0.92 | 0.93 | 0.0 | 31.233 | 0 |
| 800 | 0.92 | 0.90 | 0.87 | 0.89 | 0.0 | 31.236 | 0 |
| 1050 | 0.88 | 0.83 | 0.84 | 0.84 | 0.0 | 31.232 | 0 |
| 1300 | 0.77 | 0.58 | 0.74 | 0.72 | 0.0 | 31.234 | 0 |

The framework stood for 50 ps at 300, 550, 800, 1050 and 1300 K. Relaxed at 0 K, the last frame from 300, 550, 800, 1050 and 1300 K returned to the starting structure. Most Sr atoms were at some time over 1 Å from their first site at 1300 K, though no D was resolved. Wide swings, groups that turn or tilt, and a few hops can each do that. No element's own diffusion was resolved while the framework stood.

### Thermal motion

The atoms' paths were followed over the last 40 ps of each run.

The mean squared displacement of Al, in Å²:

| Time (ps) | 300 K | 550 K | 800 K | 1050 K | 1300 K |
| --- | --- | --- | --- | --- | --- |
| 0.05 | 0.051 | 0.093 | 0.137 | 0.176 | 0.221 |
| 0.10 | 0.074 | 0.142 | 0.218 | 0.294 | 0.387 |
| 0.15 | 0.066 | 0.126 | 0.198 | 0.281 | 0.383 |
| 0.26 | 0.104 | 0.206 | 0.326 | 0.457 | 0.614 |
| 0.46 | 0.065 | 0.135 | 0.227 | 0.355 | 0.558 |
| 0.77 | 0.085 | 0.159 | 0.252 | 0.354 | 0.519 |
| 1.33 | 0.076 | 0.147 | 0.233 | 0.343 | 0.530 |
| 2.29 | 0.077 | 0.151 | 0.245 | 0.365 | 0.529 |
| 3.98 | 0.075 | 0.156 | 0.246 | 0.375 | 0.529 |
| 6.02 | 0.080 | 0.152 | 0.245 | 0.359 | 0.521 |
| 8.01 | 0.078 | 0.145 | 0.246 | 0.377 | 0.525 |
| 10.00 | 0.078 | 0.151 | 0.251 | 0.365 | 0.512 |
| 11.98 | 0.073 | 0.156 | 0.244 | 0.350 | 0.532 |
| 13.97 | 0.077 | 0.151 | 0.239 | 0.383 | 0.540 |
| 16.01 | 0.074 | 0.158 | 0.252 | 0.356 | 0.546 |

The mean squared displacement of Sr, in Å²:

| Time (ps) | 300 K | 550 K | 800 K | 1050 K | 1300 K |
| --- | --- | --- | --- | --- | --- |
| 0.05 | 0.021 | 0.038 | 0.056 | 0.074 | 0.091 |
| 0.10 | 0.070 | 0.128 | 0.186 | 0.250 | 0.309 |
| 0.15 | 0.117 | 0.217 | 0.321 | 0.437 | 0.547 |
| 0.26 | 0.151 | 0.294 | 0.451 | 0.635 | 0.833 |
| 0.46 | 0.156 | 0.321 | 0.503 | 0.744 | 1.053 |
| 0.77 | 0.120 | 0.263 | 0.445 | 0.696 | 1.123 |
| 1.33 | 0.124 | 0.240 | 0.370 | 0.636 | 1.164 |
| 2.29 | 0.142 | 0.292 | 0.417 | 0.663 | 1.305 |
| 3.98 | 0.122 | 0.244 | 0.415 | 0.697 | 1.341 |
| 6.02 | 0.119 | 0.262 | 0.392 | 0.660 | 1.353 |
| 8.01 | 0.117 | 0.265 | 0.414 | 0.677 | 1.457 |
| 10.00 | 0.116 | 0.240 | 0.417 | 0.690 | 1.289 |
| 11.98 | 0.127 | 0.261 | 0.400 | 0.683 | 1.500 |
| 13.97 | 0.122 | 0.241 | 0.386 | 0.647 | 1.568 |
| 16.01 | 0.117 | 0.287 | 0.385 | 0.675 | 1.578 |

The mean squared displacement of Y, in Å²:

| Time (ps) | 300 K | 550 K | 800 K | 1050 K | 1300 K |
| --- | --- | --- | --- | --- | --- |
| 0.05 | 0.020 | 0.036 | 0.053 | 0.069 | 0.085 |
| 0.10 | 0.059 | 0.107 | 0.159 | 0.210 | 0.259 |
| 0.15 | 0.085 | 0.155 | 0.235 | 0.315 | 0.398 |
| 0.26 | 0.076 | 0.146 | 0.234 | 0.332 | 0.452 |
| 0.46 | 0.057 | 0.116 | 0.187 | 0.280 | 0.417 |
| 0.77 | 0.064 | 0.124 | 0.199 | 0.278 | 0.386 |
| 1.33 | 0.060 | 0.114 | 0.179 | 0.262 | 0.390 |
| 2.29 | 0.061 | 0.120 | 0.189 | 0.282 | 0.395 |
| 3.98 | 0.060 | 0.122 | 0.196 | 0.286 | 0.388 |
| 6.02 | 0.065 | 0.121 | 0.189 | 0.277 | 0.392 |
| 8.01 | 0.064 | 0.115 | 0.189 | 0.286 | 0.384 |
| 10.00 | 0.061 | 0.116 | 0.197 | 0.283 | 0.401 |
| 11.98 | 0.060 | 0.117 | 0.197 | 0.273 | 0.401 |
| 13.97 | 0.064 | 0.124 | 0.191 | 0.281 | 0.396 |
| 16.01 | 0.061 | 0.121 | 0.192 | 0.275 | 0.409 |

U is the variance of an atom's position along one direction, for the atoms that kept to one site, with their mean position over each picosecond within 1 Å of it, and B = 8π²U is the thermal factor that diffraction would measure. Their errors are from the scatter among copies of one site, and from how far the run was off its temperature, and are doubled, since the copies don't move independently. The counts and the furthest move compare an atom's mean position in the last picosecond with that in the first, so they leave out vibration and fast turning. D is a sixth of the slope of the mean squared displacement, between a tenth and four tenths of the run. It is resolved if it's over three times its error, from resampling the atoms, and ten atoms went beyond 2 Å, or if it's over twice its error and five went beyond 6 Å. The element then diffuses if two went beyond 6 Å, and otherwise D is an upper limit. Short of that, it changes place if any atom went beyond 2 Å, and strays if over a quarter of its atoms didn't keep to one site. Otherwise it vibrates, off its site if half its atoms ended over 0.5 Å from any.

| T (K) | Element | Atoms | Kept one site | Median from a site (Å) | U (Å²) | B (Å²) | Over 2 Å | Over 6 Å | Furthest (Å) | D (cm²/s) | Verdict |
| --- | --- | --- | --- | --- | --- | --- | --- | --- | --- | --- | --- |
| 300 | Al | 48 | 48 | 0.03 | 0.0127 ± 0.0003 | 1.00 ± 0.02 | 0 | 0 | 0.1 | not resolved | vibrates |
| 300 | Sr | 36 | 36 | 0.04 | 0.0202 ± 0.0005 | 1.59 ± 0.04 | 0 | 0 | 0.1 | not resolved | vibrates |
| 300 | Y | 156 | 156 | 0.03 | 0.0103 ± 0.0001 | 0.81 ± 0.01 | 0 | 0 | 0.1 | not resolved | vibrates |
| 550 | Al | 48 | 48 | 0.05 | 0.0254 ± 0.0004 | 2.00 ± 0.03 | 0 | 0 | 0.1 | not resolved | vibrates |
| 550 | Sr | 36 | 36 | 0.06 | 0.0416 ± 0.0021 | 3.29 ± 0.17 | 0 | 0 | 0.2 | not resolved | vibrates |
| 550 | Y | 156 | 156 | 0.05 | 0.0200 ± 0.0003 | 1.58 ± 0.02 | 0 | 0 | 0.1 | not resolved | vibrates |
| 800 | Al | 48 | 48 | 0.08 | 0.0408 ± 0.0010 | 3.22 ± 0.08 | 0 | 0 | 0.2 | not resolved | vibrates |
| 800 | Sr | 36 | 36 | 0.11 | 0.0675 ± 0.0019 | 5.33 ± 0.15 | 0 | 0 | 0.4 | not resolved | vibrates |
| 800 | Y | 156 | 156 | 0.08 | 0.0318 ± 0.0007 | 2.51 ± 0.05 | 0 | 0 | 0.3 | not resolved | vibrates |
| 1050 | Al | 48 | 48 | 0.12 | 0.0607 ± 0.0014 | 4.79 ± 0.11 | 0 | 0 | 0.3 | not resolved | vibrates |
| 1050 | Sr | 36 | 28 | 0.17 | 0.1056 ± 0.0027 | 8.34 ± 0.21 | 0 | 0 | 0.4 | not resolved | vibrates |
| 1050 | Y | 156 | 156 | 0.11 | 0.0467 ± 0.0009 | 3.69 ± 0.07 | 0 | 0 | 0.3 | not resolved | vibrates |
| 1300 | Al | 48 | 48 | 0.27 | 0.0900 ± 0.0021 | 7.11 ± 0.16 | 0 | 0 | 0.5 | not resolved | vibrates |
| 1300 | Sr | 36 | 13 | 0.44 | 0.1474 ± 0.0066 | 11.64 ± 0.52 | 8 | 0 | 3.3 | not resolved | changes place |
| 1300 | Y | 156 | 156 | 0.19 | 0.0664 ± 0.0011 | 5.24 ± 0.09 | 0 | 0 | 0.7 | not resolved | vibrates |

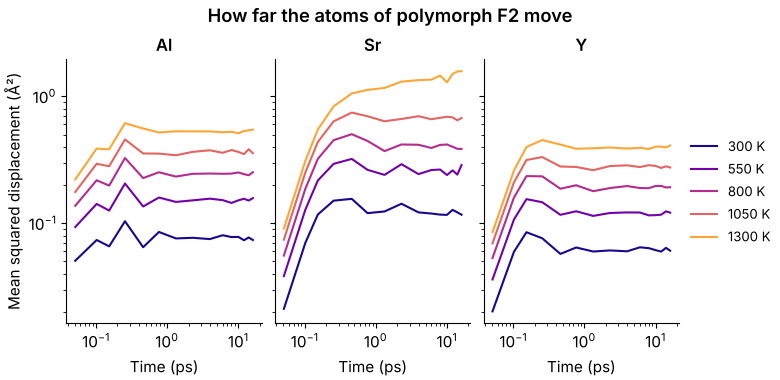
Each element's mean squared displacement against time in polymorph F2, with no defects put in. A level line is bounded motion, such as vibration or a group's turning, and one that keeps rising is hopping, diffusion or the sliding of layers or chains.

### Radial distributions

g(r) is the density of one element's atoms at a distance r from another's, over their mean density. It was gathered in the mean cell in steps of 0.05 Å, and is printed in steps of 0.1 Å from the first that isn't empty.

At 300 K:

| r (Å) | Al–Al | Al–Sr | Al–Y | Sr–Sr | Sr–Y | Y–Y |
| --- | --- | --- | --- | --- | --- | --- |
| 2.75 | 0 | 0 | 0.01 | 0 | 0 | 0 |
| 2.85 | 0 | 0 | 0.29 | 0 | 0 | 0 |
| 2.95 | 0 | 0 | 2.57 | 0 | 0 | 0 |
| 3.05 | 0.01 | 0 | 8.11 | 0 | 0 | 0.01 |
| 3.15 | 0.01 | 0.04 | 9.94 | 0 | 0 | 0.15 |
| 3.25 | 0.11 | 0.36 | 5.87 | 0 | 0.03 | 0.99 |
| 3.35 | 0.34 | 1.13 | 2.03 | 0.03 | 0.15 | 2.76 |
| 3.45 | 1.07 | 1.74 | 0.47 | 0.84 | 0.45 | 4.29 |
| 3.55 | 2.42 | 1.58 | 0.10 | 3.41 | 0.83 | 5.12 |
| 3.65 | 3.93 | 1.15 | 0.08 | 8.35 | 1.18 | 5.68 |
| 3.75 | 4.67 | 0.50 | 0.22 | 11.37 | 1.52 | 4.57 |
| 3.85 | 3.13 | 0.18 | 0.45 | 10.16 | 1.71 | 2.37 |
| 3.95 | 1.79 | 0.06 | 0.83 | 9.11 | 1.45 | 0.84 |
| 4.05 | 0.54 | 0 | 1.15 | 7.90 | 1.24 | 0.25 |
| 4.15 | 0.10 | 0.02 | 1.30 | 7.33 | 0.92 | 0.12 |
| 4.25 | 0.01 | 0.02 | 1.16 | 5.83 | 0.64 | 0.11 |
| 4.35 | 0 | 0.11 | 0.96 | 4.40 | 0.38 | 0.11 |
| 4.45 | 0 | 0.20 | 0.75 | 3.40 | 0.24 | 0.13 |
| 4.55 | 0.01 | 0.31 | 0.44 | 2.42 | 0.13 | 0.11 |
| 4.65 | 0.02 | 0.42 | 0.23 | 1.35 | 0.06 | 0.09 |
| 4.75 | 0.11 | 0.40 | 0.07 | 0.87 | 0.05 | 0.16 |
| 4.85 | 0.39 | 0.32 | 0.02 | 0.70 | 0.09 | 0.43 |
| 4.95 | 0.80 | 0.24 | 0.01 | 0.77 | 0.17 | 0.90 |
| 5.05 | 1.17 | 0.23 | 0.01 | 1.19 | 0.34 | 1.38 |
| 5.15 | 1.26 | 0.28 | 0.07 | 1.56 | 0.53 | 1.68 |
| 5.25 | 0.77 | 0.33 | 0.27 | 2.10 | 0.57 | 1.64 |
| 5.35 | 0.25 | 0.30 | 0.81 | 2.45 | 0.53 | 1.12 |
| 5.45 | 0.07 | 0.20 | 1.55 | 2.29 | 0.46 | 0.70 |
| 5.55 | 0.01 | 0.16 | 2.30 | 1.82 | 0.44 | 0.41 |
| 5.65 | 0 | 0.24 | 2.44 | 1.39 | 0.33 | 0.34 |
| 5.75 | 0 | 0.55 | 2.10 | 0.71 | 0.27 | 0.32 |
| 5.85 | 0.02 | 0.74 | 1.70 | 0.34 | 0.22 | 0.33 |
| 5.95 | 0.13 | 0.84 | 1.97 | 0.20 | 0.19 | 0.40 |

At 550 K:

| r (Å) | Al–Al | Al–Sr | Al–Y | Sr–Sr | Sr–Y | Y–Y |
| --- | --- | --- | --- | --- | --- | --- |
| 2.75 | 0 | 0 | 0.08 | 0 | 0 | 0 |
| 2.85 | 0.01 | 0 | 0.92 | 0 | 0 | 0 |
| 2.95 | 0 | 0 | 3.60 | 0 | 0 | 0 |
| 3.05 | 0.06 | 0.02 | 6.86 | 0 | 0 | 0.06 |
| 3.15 | 0.13 | 0.14 | 7.48 | 0.02 | 0.01 | 0.37 |
| 3.25 | 0.42 | 0.46 | 5.73 | 0.09 | 0.06 | 1.27 |
| 3.35 | 0.79 | 1.01 | 2.96 | 0.41 | 0.20 | 2.77 |
| 3.45 | 1.18 | 1.36 | 1.33 | 1.78 | 0.47 | 4.11 |
| 3.55 | 2.10 | 1.22 | 0.46 | 3.84 | 0.94 | 4.89 |
| 3.65 | 2.96 | 0.97 | 0.31 | 6.56 | 1.19 | 4.95 |
| 3.75 | 3.30 | 0.72 | 0.34 | 9.29 | 1.46 | 3.93 |
| 3.85 | 3.06 | 0.38 | 0.62 | 10.51 | 1.54 | 2.61 |
| 3.95 | 2.14 | 0.20 | 0.79 | 9.36 | 1.33 | 1.33 |
| 4.05 | 1.24 | 0.15 | 0.90 | 7.66 | 1.17 | 0.64 |
| 4.15 | 0.52 | 0.11 | 1.01 | 7.12 | 0.94 | 0.29 |
| 4.25 | 0.17 | 0.10 | 1.07 | 5.48 | 0.61 | 0.17 |
| 4.35 | 0.05 | 0.13 | 0.92 | 4.53 | 0.45 | 0.11 |
| 4.45 | 0.03 | 0.20 | 0.75 | 3.78 | 0.27 | 0.11 |
| 4.55 | 0.01 | 0.36 | 0.51 | 2.51 | 0.20 | 0.11 |
| 4.65 | 0.13 | 0.33 | 0.28 | 1.91 | 0.14 | 0.15 |
| 4.75 | 0.23 | 0.32 | 0.16 | 1.29 | 0.11 | 0.26 |
| 4.85 | 0.44 | 0.28 | 0.07 | 1.23 | 0.15 | 0.51 |
| 4.95 | 0.69 | 0.27 | 0.04 | 1.09 | 0.19 | 0.83 |
| 5.05 | 0.88 | 0.27 | 0.09 | 1.37 | 0.30 | 1.19 |
| 5.15 | 0.90 | 0.25 | 0.19 | 1.36 | 0.39 | 1.40 |
| 5.25 | 0.75 | 0.23 | 0.45 | 1.81 | 0.47 | 1.42 |
| 5.35 | 0.41 | 0.21 | 0.90 | 1.78 | 0.49 | 1.17 |
| 5.45 | 0.23 | 0.27 | 1.42 | 1.74 | 0.50 | 0.86 |
| 5.55 | 0.11 | 0.31 | 1.91 | 1.71 | 0.44 | 0.60 |
| 5.65 | 0.07 | 0.39 | 2.12 | 1.45 | 0.37 | 0.43 |
| 5.75 | 0.08 | 0.54 | 2.12 | 1.04 | 0.27 | 0.35 |
| 5.85 | 0.19 | 0.69 | 2.00 | 0.76 | 0.25 | 0.37 |
| 5.95 | 0.49 | 0.82 | 2.07 | 0.63 | 0.22 | 0.55 |

At 800 K:

| r (Å) | Al–Al | Al–Sr | Al–Y | Sr–Sr | Sr–Y | Y–Y |
| --- | --- | --- | --- | --- | --- | --- |
| 2.65 | 0 | 0 | 0.04 | 0 | 0 | 0 |
| 2.75 | 0 | 0 | 0.30 | 0 | 0 | 0 |
| 2.85 | 0.01 | 0 | 1.45 | 0 | 0 | 0 |
| 2.95 | 0.08 | 0.03 | 3.75 | 0 | 0 | 0.02 |
| 3.05 | 0.23 | 0.12 | 6.12 | 0 | 0.01 | 0.14 |
| 3.15 | 0.39 | 0.18 | 6.47 | 0 | 0.02 | 0.59 |
| 3.25 | 0.60 | 0.53 | 5.05 | 0.20 | 0.10 | 1.46 |
| 3.35 | 1.15 | 0.76 | 3.27 | 0.86 | 0.28 | 2.91 |
| 3.45 | 1.47 | 0.90 | 1.82 | 2.39 | 0.58 | 3.94 |
| 3.55 | 2.17 | 1.02 | 1.03 | 4.65 | 0.85 | 4.55 |
| 3.65 | 2.24 | 0.95 | 0.59 | 7.15 | 1.16 | 4.40 |
| 3.75 | 2.69 | 0.72 | 0.58 | 8.08 | 1.34 | 3.66 |
| 3.85 | 2.27 | 0.53 | 0.65 | 9.07 | 1.32 | 2.47 |
| 3.95 | 2.12 | 0.31 | 0.67 | 8.50 | 1.25 | 1.58 |
| 4.05 | 1.53 | 0.24 | 0.79 | 7.65 | 1.04 | 0.89 |
| 4.15 | 0.86 | 0.20 | 0.87 | 6.65 | 0.88 | 0.52 |
| 4.25 | 0.36 | 0.22 | 0.89 | 5.61 | 0.66 | 0.28 |
| 4.35 | 0.18 | 0.18 | 0.79 | 4.51 | 0.48 | 0.19 |
| 4.45 | 0.07 | 0.17 | 0.69 | 3.75 | 0.37 | 0.15 |
| 4.55 | 0.07 | 0.26 | 0.53 | 2.71 | 0.28 | 0.13 |
| 4.65 | 0.18 | 0.25 | 0.41 | 2.25 | 0.21 | 0.23 |
| 4.75 | 0.32 | 0.30 | 0.27 | 2.15 | 0.19 | 0.35 |
| 4.85 | 0.44 | 0.25 | 0.19 | 1.53 | 0.20 | 0.56 |
| 4.95 | 0.66 | 0.26 | 0.15 | 1.51 | 0.25 | 0.81 |
| 5.05 | 0.66 | 0.27 | 0.20 | 1.34 | 0.34 | 1.05 |
| 5.15 | 0.73 | 0.23 | 0.35 | 1.28 | 0.37 | 1.18 |
| 5.25 | 0.63 | 0.25 | 0.62 | 1.62 | 0.42 | 1.20 |
| 5.35 | 0.43 | 0.25 | 0.91 | 1.77 | 0.43 | 1.08 |
| 5.45 | 0.42 | 0.31 | 1.35 | 1.41 | 0.41 | 0.93 |
| 5.55 | 0.24 | 0.33 | 1.65 | 1.33 | 0.38 | 0.68 |
| 5.65 | 0.20 | 0.46 | 1.91 | 1.30 | 0.35 | 0.54 |
| 5.75 | 0.27 | 0.59 | 2.06 | 1.14 | 0.32 | 0.49 |
| 5.85 | 0.46 | 0.63 | 2.09 | 0.92 | 0.29 | 0.52 |
| 5.95 | 0.82 | 0.73 | 2.22 | 0.97 | 0.30 | 0.75 |

At 1050 K:

| r (Å) | Al–Al | Al–Sr | Al–Y | Sr–Sr | Sr–Y | Y–Y |
| --- | --- | --- | --- | --- | --- | --- |
| 2.55 | 0 | 0 | 0.01 | 0 | 0 | 0 |
| 2.65 | 0.02 | 0 | 0.08 | 0 | 0 | 0 |
| 2.75 | 0.06 | 0 | 0.48 | 0 | 0 | 0 |
| 2.85 | 0.12 | 0.01 | 1.88 | 0 | 0 | 0.01 |
| 2.95 | 0.23 | 0.05 | 3.85 | 0 | 0.01 | 0.06 |
| 3.05 | 0.37 | 0.12 | 5.45 | 0.04 | 0.02 | 0.26 |
| 3.15 | 0.49 | 0.29 | 5.69 | 0.18 | 0.07 | 0.80 |
| 3.25 | 0.88 | 0.49 | 4.87 | 0.56 | 0.16 | 1.71 |
| 3.35 | 1.06 | 0.77 | 3.36 | 1.36 | 0.35 | 2.85 |
| 3.45 | 1.34 | 0.79 | 2.14 | 2.99 | 0.55 | 3.82 |
| 3.55 | 1.77 | 0.93 | 1.32 | 4.34 | 0.76 | 4.10 |
| 3.65 | 2.13 | 0.69 | 0.89 | 6.07 | 1.03 | 4.02 |
| 3.75 | 2.14 | 0.62 | 0.68 | 7.65 | 1.10 | 3.33 |
| 3.85 | 2.14 | 0.54 | 0.68 | 8.07 | 1.22 | 2.46 |
| 3.95 | 1.83 | 0.46 | 0.75 | 7.57 | 1.16 | 1.77 |
| 4.05 | 1.40 | 0.31 | 0.73 | 7.14 | 0.99 | 1.11 |
| 4.15 | 1.31 | 0.24 | 0.82 | 6.38 | 0.86 | 0.69 |
| 4.25 | 0.64 | 0.22 | 0.79 | 5.32 | 0.69 | 0.44 |
| 4.35 | 0.33 | 0.17 | 0.70 | 4.61 | 0.56 | 0.29 |
| 4.45 | 0.32 | 0.26 | 0.68 | 4.28 | 0.43 | 0.22 |
| 4.55 | 0.18 | 0.19 | 0.54 | 2.90 | 0.37 | 0.24 |
| 4.65 | 0.16 | 0.25 | 0.46 | 2.71 | 0.29 | 0.28 |
| 4.75 | 0.31 | 0.26 | 0.29 | 2.51 | 0.29 | 0.38 |
| 4.85 | 0.51 | 0.26 | 0.26 | 2.21 | 0.27 | 0.59 |
| 4.95 | 0.55 | 0.24 | 0.24 | 1.84 | 0.30 | 0.75 |
| 5.05 | 0.62 | 0.24 | 0.29 | 1.79 | 0.29 | 0.94 |
| 5.15 | 0.60 | 0.24 | 0.43 | 1.66 | 0.31 | 1.06 |
| 5.25 | 0.65 | 0.30 | 0.66 | 1.37 | 0.37 | 1.10 |
| 5.35 | 0.53 | 0.31 | 0.94 | 1.34 | 0.39 | 1.06 |
| 5.45 | 0.39 | 0.26 | 1.26 | 1.32 | 0.36 | 0.92 |
| 5.55 | 0.31 | 0.34 | 1.61 | 1.38 | 0.36 | 0.76 |
| 5.65 | 0.30 | 0.45 | 1.85 | 1.29 | 0.34 | 0.61 |
| 5.75 | 0.40 | 0.51 | 2.02 | 1.17 | 0.36 | 0.58 |
| 5.85 | 0.55 | 0.63 | 2.07 | 1.10 | 0.33 | 0.63 |
| 5.95 | 1.01 | 0.74 | 2.08 | 1.18 | 0.35 | 0.84 |

At 1300 K:

| r (Å) | Al–Al | Al–Sr | Al–Y | Sr–Sr | Sr–Y | Y–Y |
| --- | --- | --- | --- | --- | --- | --- |
| 2.55 | 0.02 | 0 | 0.02 | 0 | 0 | 0 |
| 2.65 | 0.14 | 0 | 0.17 | 0 | 0 | 0 |
| 2.75 | 0.12 | 0 | 0.81 | 0 | 0 | 0 |
| 2.85 | 0.12 | 0 | 2.16 | 0 | 0 | 0.03 |
| 2.95 | 0.45 | 0.03 | 3.90 | 0.02 | 0 | 0.14 |
| 3.05 | 0.36 | 0.13 | 4.96 | 0.02 | 0.04 | 0.39 |
| 3.15 | 0.53 | 0.22 | 5.10 | 0.26 | 0.09 | 0.95 |
| 3.25 | 0.76 | 0.50 | 4.45 | 0.43 | 0.21 | 1.77 |
| 3.35 | 0.92 | 0.55 | 3.48 | 1.20 | 0.33 | 2.86 |
| 3.45 | 1.05 | 0.76 | 2.37 | 2.09 | 0.66 | 3.60 |
| 3.55 | 1.54 | 0.55 | 1.77 | 3.85 | 0.86 | 3.87 |
| 3.65 | 1.66 | 0.53 | 1.19 | 5.15 | 1.00 | 3.60 |
| 3.75 | 1.64 | 0.55 | 0.92 | 7.37 | 1.12 | 3.21 |
| 3.85 | 1.88 | 0.42 | 0.83 | 7.61 | 1.14 | 2.45 |
| 3.95 | 1.72 | 0.34 | 0.72 | 7.76 | 1.06 | 1.79 |
| 4.05 | 1.41 | 0.39 | 0.70 | 7.08 | 0.94 | 1.22 |
| 4.15 | 1.24 | 0.29 | 0.73 | 6.20 | 0.82 | 0.88 |
| 4.25 | 1.18 | 0.26 | 0.69 | 5.64 | 0.70 | 0.60 |
| 4.35 | 0.70 | 0.20 | 0.65 | 4.76 | 0.58 | 0.40 |
| 4.45 | 0.51 | 0.22 | 0.61 | 4.05 | 0.45 | 0.34 |
| 4.55 | 0.46 | 0.26 | 0.53 | 3.68 | 0.37 | 0.30 |
| 4.65 | 0.39 | 0.32 | 0.49 | 2.94 | 0.34 | 0.36 |
| 4.75 | 0.38 | 0.25 | 0.36 | 2.48 | 0.32 | 0.42 |
| 4.85 | 0.42 | 0.26 | 0.32 | 2.22 | 0.26 | 0.55 |
| 4.95 | 0.47 | 0.31 | 0.31 | 1.99 | 0.31 | 0.68 |
| 5.05 | 0.65 | 0.29 | 0.41 | 1.65 | 0.27 | 0.81 |
| 5.15 | 0.55 | 0.35 | 0.54 | 1.60 | 0.32 | 0.96 |
| 5.25 | 0.55 | 0.28 | 0.76 | 1.52 | 0.31 | 0.96 |
| 5.35 | 0.56 | 0.35 | 0.96 | 1.50 | 0.32 | 1.03 |
| 5.45 | 0.53 | 0.34 | 1.29 | 1.21 | 0.29 | 0.92 |
| 5.55 | 0.52 | 0.42 | 1.54 | 1.25 | 0.33 | 0.85 |
| 5.65 | 0.63 | 0.51 | 1.66 | 1.34 | 0.35 | 0.77 |
| 5.75 | 0.77 | 0.55 | 1.82 | 1.36 | 0.34 | 0.73 |
| 5.85 | 0.88 | 0.65 | 1.90 | 1.48 | 0.40 | 0.81 |
| 5.95 | 1.22 | 0.68 | 1.88 | 1.39 | 0.40 | 0.91 |

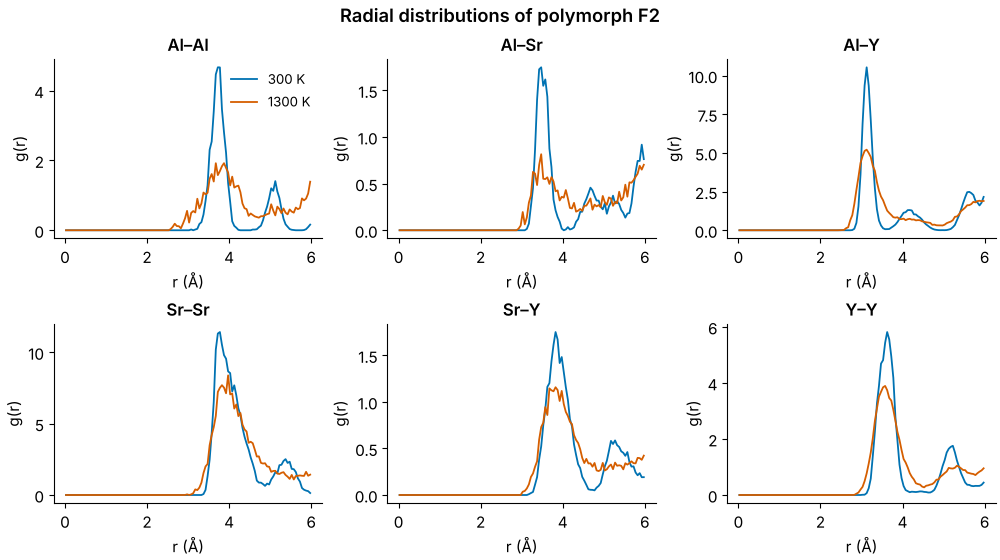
The radial distribution of each pair of elements in polymorph F2, at 300 and 1300 K.

The number of neighbours is the integral of 4πr²ρ g(r) out to the minimum after the first peak, on the finer steps. A peak under 0.8 doesn't count, and a pair is left out unless g(r), smoothed, then falls to under 1 and under 0.6 of the peak within the range gathered.

| T (K) | Pair | Peak (Å) | Height | Minimum (Å) | Of the second round the first | Of the first round the second |
| --- | --- | --- | --- | --- | --- | --- |
| 300 | Al–Al | 3.73 | 4.7 | 4.40 | 2.00 | 2.00 |
| 550 | Al–Al | 3.78 | 3.4 | 4.50 | 2.00 | 2.00 |
| 800 | Al–Al | 3.78 | 2.9 | 4.50 | 2.00 | 2.00 |
| 1050 | Al–Al | 3.88 | 2.2 | 4.65 | 2.04 | 2.04 |
| 1300 | Al–Al | 3.88 | 1.9 | 4.75 | 2.11 | 2.11 |
| 300 | Al–Sr | 3.48 | 1.7 | 4.10 | 0.50 | 0.66 |
| 550 | Al–Sr | 3.48 | 1.5 | 4.25 | 0.51 | 0.68 |
| 800 | Al–Sr | 3.58 | 1.1 | 4.45 | 0.54 | 0.72 |
| 1050 | Al–Sr | 3.53 | 1.0 | 4.40 | 0.51 | 0.69 |
| 300 | Al–Y | 3.12 | 10.5 | 3.65 | 7.52 | 2.31 |
| 550 | Al–Y | 3.12 | 7.7 | 4.95 | 10.99 | 3.38 |
| 800 | Al–Y | 3.08 | 6.6 | 4.95 | 11.00 | 3.38 |
| 1050 | Al–Y | 3.12 | 5.8 | 4.95 | 10.97 | 3.37 |
| 1300 | Al–Y | 3.12 | 5.2 | 4.95 | 11.03 | 3.39 |
| 300 | Sr–Sr | 3.78 | 11.4 | 4.90 | 7.42 | 7.42 |
| 300 | Sr–Y | 3.83 | 1.8 | 4.75 | 4.33 | 1.00 |
| 550 | Sr–Y | 3.83 | 1.5 | 4.75 | 4.33 | 1.00 |
| 800 | Sr–Y | 3.78 | 1.4 | 4.80 | 4.32 | 1.00 |
| 1050 | Sr–Y | 3.88 | 1.3 | 4.85 | 4.37 | 1.01 |
| 1300 | Sr–Y | 3.83 | 1.2 | 4.90 | 4.42 | 1.02 |
| 300 | Y–Y | 3.62 | 5.8 | 4.65 | 9.38 | 9.38 |
| 550 | Y–Y | 3.62 | 5.2 | 4.50 | 9.29 | 9.29 |
| 800 | Y–Y | 3.53 | 4.6 | 4.55 | 9.32 | 9.32 |
| 1050 | Y–Y | 3.62 | 4.2 | 4.50 | 9.27 | 9.27 |
| 1300 | Y–Y | 3.58 | 3.9 | 4.55 | 9.32 | 9.32 |

### Vibrational spectra

Each element's spectrum is the power of the Fourier transform of its velocities, in overlapping windows of 4 ps, with the frequencies corrected for the time step. For comparison the 720 harmonic modes of the same box were found at 0 K by finite displacements, up to 7.9 THz, and none is imaginary beyond 0.3i THz. The difference between the two is from expansion and anharmonic motion.

The spectrum of Al in 1/THz, smoothed by a Gaussian of σ = 0.15 THz, up to 8.9 THz and without the empty rows:

| THz | Harmonic | 300 K | 550 K | 800 K | 1050 K | 1300 K |
| --- | --- | --- | --- | --- | --- | --- |
| 0.12 | 0.003 | 0.000 | 0.000 | 0.000 | 0.001 | 0.001 |
| 0.38 | 0.001 | 0.001 | 0.001 | 0.002 | 0.003 | 0.004 |
| 0.62 | 0.003 | 0.003 | 0.004 | 0.007 | 0.008 | 0.011 |
| 0.88 | 0.006 | 0.007 | 0.008 | 0.013 | 0.015 | 0.024 |
| 1.12 | 0.009 | 0.013 | 0.015 | 0.022 | 0.030 | 0.041 |
| 1.38 | 0.016 | 0.029 | 0.033 | 0.040 | 0.055 | 0.058 |
| 1.62 | 0.040 | 0.054 | 0.060 | 0.061 | 0.073 | 0.068 |
| 1.88 | 0.061 | 0.075 | 0.077 | 0.076 | 0.077 | 0.070 |
| 2.12 | 0.072 | 0.080 | 0.076 | 0.080 | 0.073 | 0.066 |
| 2.38 | 0.071 | 0.073 | 0.071 | 0.071 | 0.067 | 0.063 |
| 2.62 | 0.067 | 0.062 | 0.065 | 0.058 | 0.060 | 0.061 |
| 2.88 | 0.052 | 0.055 | 0.055 | 0.052 | 0.057 | 0.059 |
| 3.12 | 0.047 | 0.050 | 0.049 | 0.051 | 0.057 | 0.058 |
| 3.38 | 0.041 | 0.044 | 0.047 | 0.051 | 0.055 | 0.056 |
| 3.62 | 0.038 | 0.040 | 0.044 | 0.047 | 0.050 | 0.053 |
| 3.88 | 0.036 | 0.035 | 0.036 | 0.040 | 0.045 | 0.051 |
| 4.12 | 0.021 | 0.026 | 0.029 | 0.036 | 0.044 | 0.052 |
| 4.38 | 0.012 | 0.021 | 0.028 | 0.036 | 0.047 | 0.058 |
| 4.62 | 0.009 | 0.018 | 0.029 | 0.040 | 0.055 | 0.071 |
| 4.88 | 0.005 | 0.018 | 0.032 | 0.051 | 0.071 | 0.093 |
| 5.12 | 0.001 | 0.023 | 0.046 | 0.078 | 0.100 | 0.127 |
| 5.38 | 0.002 | 0.046 | 0.086 | 0.126 | 0.145 | 0.177 |
| 5.62 | 0.052 | 0.110 | 0.153 | 0.188 | 0.204 | 0.239 |
| 5.88 | 0.219 | 0.186 | 0.229 | 0.246 | 0.278 | 0.307 |
| 6.12 | 0.266 | 0.258 | 0.314 | 0.317 | 0.377 | 0.372 |
| 6.38 | 0.306 | 0.353 | 0.429 | 0.436 | 0.454 | 0.385 |
| 6.62 | 0.352 | 0.506 | 0.541 | 0.526 | 0.430 | 0.329 |
| 6.88 | 0.619 | 0.644 | 0.560 | 0.460 | 0.315 | 0.243 |
| 7.12 | 0.772 | 0.574 | 0.392 | 0.272 | 0.191 | 0.165 |
| 7.38 | 0.544 | 0.307 | 0.175 | 0.127 | 0.115 | 0.117 |
| 7.62 | 0.148 | 0.109 | 0.071 | 0.069 | 0.078 | 0.088 |
| 7.88 | 0.092 | 0.042 | 0.039 | 0.048 | 0.060 | 0.069 |
| 8.12 | 0.014 | 0.019 | 0.029 | 0.038 | 0.048 | 0.056 |
| 8.38 | 0.000 | 0.015 | 0.025 | 0.034 | 0.040 | 0.047 |
| 8.62 | 0.000 | 0.014 | 0.023 | 0.032 | 0.035 | 0.040 |
| 8.88 | 0.000 | 0.013 | 0.021 | 0.028 | 0.030 | 0.034 |

The spectrum of Sr in 1/THz, smoothed by a Gaussian of σ = 0.15 THz, up to 8.9 THz and without the empty rows:

| THz | Harmonic | 300 K | 550 K | 800 K | 1050 K | 1300 K |
| --- | --- | --- | --- | --- | --- | --- |
| 0.12 | 0.010 | 0.001 | 0.002 | 0.004 | 0.008 | 0.032 |
| 0.38 | 0.003 | 0.017 | 0.017 | 0.026 | 0.040 | 0.064 |
| 0.62 | 0.037 | 0.068 | 0.067 | 0.092 | 0.111 | 0.133 |
| 0.88 | 0.093 | 0.166 | 0.148 | 0.175 | 0.193 | 0.211 |
| 1.12 | 0.231 | 0.253 | 0.217 | 0.221 | 0.245 | 0.253 |
| 1.38 | 0.231 | 0.253 | 0.259 | 0.251 | 0.275 | 0.275 |
| 1.62 | 0.254 | 0.241 | 0.304 | 0.284 | 0.288 | 0.289 |
| 1.88 | 0.290 | 0.263 | 0.327 | 0.309 | 0.296 | 0.310 |
| 2.12 | 0.323 | 0.299 | 0.308 | 0.334 | 0.333 | 0.358 |
| 2.38 | 0.339 | 0.327 | 0.325 | 0.358 | 0.374 | 0.386 |
| 2.62 | 0.378 | 0.363 | 0.379 | 0.392 | 0.384 | 0.365 |
| 2.88 | 0.412 | 0.409 | 0.382 | 0.375 | 0.358 | 0.325 |
| 3.12 | 0.377 | 0.377 | 0.338 | 0.314 | 0.296 | 0.279 |
| 3.38 | 0.316 | 0.290 | 0.284 | 0.259 | 0.236 | 0.228 |
| 3.62 | 0.235 | 0.233 | 0.233 | 0.213 | 0.200 | 0.172 |
| 3.88 | 0.204 | 0.190 | 0.178 | 0.167 | 0.143 | 0.109 |
| 4.12 | 0.150 | 0.124 | 0.108 | 0.098 | 0.081 | 0.065 |
| 4.38 | 0.069 | 0.060 | 0.049 | 0.045 | 0.043 | 0.039 |
| 4.62 | 0.021 | 0.024 | 0.022 | 0.022 | 0.024 | 0.024 |
| 4.88 | 0.007 | 0.010 | 0.011 | 0.014 | 0.016 | 0.016 |
| 5.12 | 0.001 | 0.005 | 0.007 | 0.010 | 0.011 | 0.012 |
| 5.38 | 0.000 | 0.004 | 0.006 | 0.008 | 0.009 | 0.009 |
| 5.62 | 0.002 | 0.004 | 0.006 | 0.006 | 0.007 | 0.007 |
| 5.88 | 0.005 | 0.004 | 0.004 | 0.005 | 0.005 | 0.005 |
| 6.12 | 0.002 | 0.002 | 0.003 | 0.003 | 0.004 | 0.004 |
| 6.38 | 0.000 | 0.001 | 0.002 | 0.003 | 0.003 | 0.003 |
| 6.62 | 0.000 | 0.001 | 0.002 | 0.002 | 0.002 | 0.002 |
| 6.88 | 0.000 | 0.001 | 0.002 | 0.002 | 0.002 | 0.002 |
| 7.12 | 0.001 | 0.001 | 0.001 | 0.001 | 0.001 | 0.001 |
| 7.38 | 0.001 | 0.001 | 0.001 | 0.001 | 0.001 | 0.001 |
| 7.62 | 0.000 | 0.000 | 0.000 | 0.001 | 0.001 | 0.001 |

The spectrum of Y in 1/THz, smoothed by a Gaussian of σ = 0.15 THz, up to 8.9 THz and without the empty rows:

| THz | Harmonic | 300 K | 550 K | 800 K | 1050 K | 1300 K |
| --- | --- | --- | --- | --- | --- | --- |
| 0.12 | 0.010 | 0.000 | 0.000 | 0.001 | 0.001 | 0.003 |
| 0.38 | 0.002 | 0.002 | 0.003 | 0.005 | 0.007 | 0.010 |
| 0.62 | 0.008 | 0.009 | 0.011 | 0.017 | 0.019 | 0.027 |
| 0.88 | 0.016 | 0.019 | 0.023 | 0.032 | 0.038 | 0.057 |
| 1.12 | 0.026 | 0.037 | 0.043 | 0.057 | 0.074 | 0.104 |
| 1.38 | 0.049 | 0.079 | 0.094 | 0.107 | 0.136 | 0.160 |
| 1.62 | 0.127 | 0.145 | 0.167 | 0.169 | 0.195 | 0.208 |
| 1.88 | 0.194 | 0.203 | 0.222 | 0.228 | 0.236 | 0.240 |
| 2.12 | 0.229 | 0.250 | 0.254 | 0.280 | 0.274 | 0.272 |
| 2.38 | 0.277 | 0.286 | 0.292 | 0.307 | 0.298 | 0.295 |
| 2.62 | 0.323 | 0.307 | 0.313 | 0.315 | 0.303 | 0.305 |
| 2.88 | 0.307 | 0.331 | 0.315 | 0.323 | 0.317 | 0.315 |
| 3.12 | 0.330 | 0.337 | 0.320 | 0.332 | 0.330 | 0.318 |
| 3.38 | 0.328 | 0.320 | 0.326 | 0.336 | 0.330 | 0.313 |
| 3.62 | 0.322 | 0.333 | 0.336 | 0.322 | 0.315 | 0.297 |
| 3.88 | 0.358 | 0.333 | 0.319 | 0.281 | 0.276 | 0.260 |
| 4.12 | 0.322 | 0.276 | 0.265 | 0.234 | 0.228 | 0.206 |
| 4.38 | 0.235 | 0.218 | 0.207 | 0.186 | 0.172 | 0.148 |
| 4.62 | 0.180 | 0.170 | 0.146 | 0.123 | 0.107 | 0.097 |
| 4.88 | 0.127 | 0.096 | 0.076 | 0.064 | 0.058 | 0.060 |
| 5.12 | 0.033 | 0.032 | 0.031 | 0.034 | 0.036 | 0.042 |
| 5.38 | 0.002 | 0.012 | 0.018 | 0.025 | 0.028 | 0.034 |
| 5.62 | 0.002 | 0.010 | 0.016 | 0.022 | 0.026 | 0.030 |
| 5.88 | 0.009 | 0.012 | 0.018 | 0.022 | 0.026 | 0.030 |
| 6.12 | 0.011 | 0.016 | 0.022 | 0.024 | 0.029 | 0.031 |
| 6.38 | 0.018 | 0.022 | 0.028 | 0.029 | 0.031 | 0.029 |
| 6.62 | 0.021 | 0.030 | 0.034 | 0.033 | 0.028 | 0.024 |
| 6.88 | 0.033 | 0.037 | 0.034 | 0.029 | 0.021 | 0.018 |
| 7.12 | 0.043 | 0.033 | 0.025 | 0.018 | 0.013 | 0.013 |
| 7.38 | 0.032 | 0.019 | 0.012 | 0.009 | 0.009 | 0.009 |
| 7.62 | 0.009 | 0.008 | 0.005 | 0.005 | 0.006 | 0.007 |
| 7.88 | 0.007 | 0.003 | 0.003 | 0.004 | 0.005 | 0.005 |
| 8.12 | 0.001 | 0.001 | 0.002 | 0.003 | 0.004 | 0.004 |
| 8.38 | 0.000 | 0.001 | 0.002 | 0.003 | 0.003 | 0.004 |
| 8.62 | 0.000 | 0.001 | 0.002 | 0.002 | 0.002 | 0.003 |
| 8.88 | 0.000 | 0.001 | 0.001 | 0.002 | 0.002 | 0.002 |

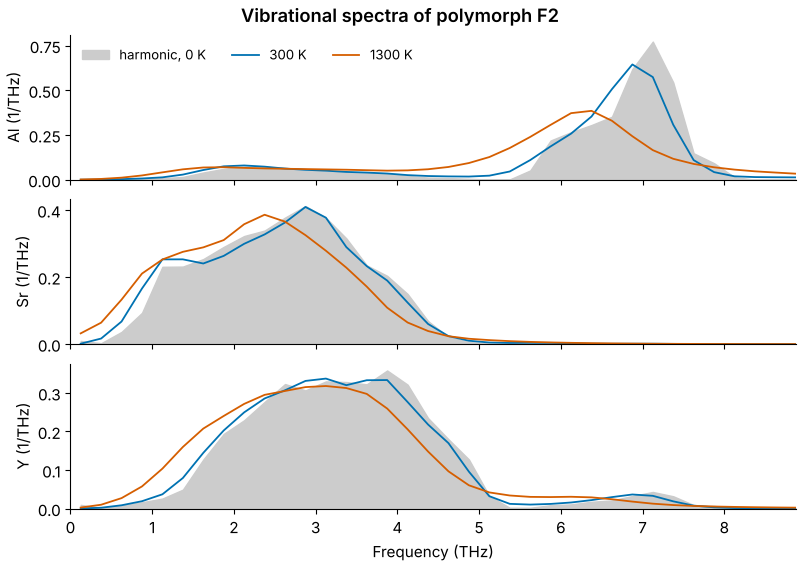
Each element's vibrational spectrum in polymorph F2, from its velocities at 300 and 1300 K, over the harmonic spectrum of the same box at 0 K (grey). Each curve has an area of 1.

Each element's mean frequency is the first moment of its spectrum before smoothing, from 0.2 THz to a quarter above the highest harmonic mode. Broad tails count in it, so it can rise while the peaks fall. The table has it in THz, with the error from the scatter between parts of the run, and its change from the harmonic one.

| Element | Harmonic | 300 K | 550 K | 800 K | 1050 K | 1300 K |
| --- | --- | --- | --- | --- | --- | --- |
| Al | 6.22 | 6.06 ± 0.02 (−2.6%) | 5.92 ± 0.01 (−4.8%) | 5.82 ± 0.03 (−6.4%) | 5.69 ± 0.03 (−8.5%) | 5.62 ± 0.02 (−9.7%) |
| Sr | 2.58 | 2.52 ± 0.03 (−2.2%) | 2.50 ± 0.03 (−3.2%) | 2.46 ± 0.02 (−4.8%) | 2.39 ± 0.03 (−7.2%) | 2.31 ± 0.02 (−10.5%) |
| Y | 3.38 | 3.33 ± 0.01 (−1.5%) | 3.29 ± 0.02 (−2.9%) | 3.22 ± 0.02 (−4.9%) | 3.17 ± 0.01 (−6.4%) | 3.10 ± 0.02 (−8.2%) |

Further known sources of error: the dynamics' short sampling or drift.

## Field gradients at the nuclei of Sr3Y13Al4, polymorph F2

A nucleus with a spin above 1/2 isn't spherical, so its energy depends on its direction in the gradient of the electric field at its site. That gradient is a traceless tensor, zero at a cubic site, and comes mostly from the atom's own p and d electrons close to the nucleus. It is therefore a sensitive mark of how a site is bonded. Its principal values are ordered so that |Vxx| ≤ |Vyy| ≤ |Vzz|, and it is described by Vzz and the asymmetry η = |Vxx − Vyy|/|Vzz|. The sign of Vzz means little where η is near 1.

VASP finds the tensor from the all-electron density that the PAW method rebuilds inside each atom. The structures are held as they were relaxed in r²SCAN+rVV10, and the dispersion term, which hardly touches the density, is left out here. Each run is made in r²SCAN and again in LAK, a meta-GGA of another design, and the difference is the error bar. Each functional has its own zero of total energy, so the two energies can't be compared. The bar shows how far a value hangs on the functional, and leaves out the error of the structure, vibrations and spin–orbit coupling. Like atoms' values are averaged. A gradient under 0.005×10²¹ V/m² is within the numerical noise, and gets no η or coupling.

The coupling C_Q = eQVzz/h sets the levels of H = h C_Q [3Iz² − I(I + 1) + η(Ix² − Iy²)]/(4I(2I − 1)), whose transitions in no magnetic field are the lines of quadrupole resonance. Nuclear constants, which are inputs: ²⁷Al, spin 5/2, Q = 146.6 mb; ⁸⁷Sr, spin 9/2, Q = 305 mb. The usual NMR nuclei of Y have no quadrupole moment, so their gradients split no NMR line.

Ordering of polymorph F2: F2-1, Cm, 20 atoms, standing for orderings with 97% of the polymorph's weight at 300 K. Taken as metals: Sr3Y13Al4, Y2Al, Y, Sr.

For reference, Y2Al, Y and Sr are relaxed in the same way and put through the same calculation. They made up the lowest mixture of competing phases at 0 K in the learned potential of the structure search. DFT may favour another mixture, so a sample that split could hold other phases, with other spectra.

### Sr3Y13Al4, polymorph F2, ordering F2-1

Within 0.02 Å its space group is Cm, and its cell of 20 atoms has these vectors in Å, which fix x, y and z: a₁ = (0.0000, -3.7608, 0.0000); a₂ = (-6.3403, 1.8804, 0.0259); a₃ = (1.9497, 0.0000, -26.6212). Each atom's number in VASP's tables for this cell (a supercell has its own), its site and its fractional coordinates are:

```
  1 Al1   0.33284 0.66569 0.88405
  2 Al2   0.78408 0.56816 0.64153
  3 Al3   0.54069 0.08139 0.05251
  4 Al4   0.57762 0.15525 0.46975
  5 Sr1   0.42449 0.84899 0.23745
  6 Sr2   0.15047 0.30093 0.15437
  7 Sr3   0.69412 0.38824 0.30696
  8 Y1    0.24266 0.48532 0.42638
  9 Y2    0.12353 0.24706 0.68936
 10 Y3    0.88743 0.77487 0.10225
 11 Y4    0.99414 0.98829 0.83660
 12 Y5    0.97478 0.94956 0.38289
 13 Y6    0.46199 0.92399 0.60661
 14 Y7    0.21926 0.43853 0.02358
 15 Y8    0.65687 0.31374 0.92069
 16 Y9    0.18164 0.36329 0.55618
 17 Y10   0.93531 0.87063 0.96882
 18 Y11   0.90262 0.80524 0.50408
 19 Y12   0.39421 0.78842 0.72802
 20 Y13   0.72291 0.44582 0.79804
```

| Site | Atoms in the cell | Neighbours (within 1.2 times either atom's nearest, as they are or scaled by covalent radii, with no atom but hydrogen between; a cation among anions lists only those) |
| --- | --- | --- |
| Al1 | 1 | 8 Y at 3.12–3.20 Å |
| Al2 | 1 | 8 Y at 3.12–3.21 Å |
| Al3 | 1 | 6 Y at 3.08–3.14 Å; 2 Sr at 3.50 Å |
| Al4 | 1 | 8 Y at 3.10–3.19 Å |
| Sr1 | 1 | 8 Sr at 3.76–4.20 Å; 4 Y at 4.06–4.32 Å |
| Sr2 | 1 | 2 Al at 3.50 Å; 4 Y at 3.51–3.89 Å; 7 Sr at 3.76–4.48 Å |
| Sr3 | 1 | 5 Y at 3.71–4.03 Å; 5 Sr at 3.76–4.04 Å; 2 Sr at 4.48 Å |
| Y1 | 1 | 2 Al at 3.10 Å; 8 Y at 3.36–3.76 Å; 2 Sr at 3.71 Å |
| Y2 | 1 | 2 Al at 3.12 Å; 10 Y at 3.45–3.76 Å |
| Y3 | 1 | 2 Al at 3.08 Å; 5 Y at 3.44–3.76 Å; 1 Sr at 3.51 Å; 4 Sr at 3.89–4.06 Å |
| Y4 | 1 | 2 Al at 3.12 Å; 10 Y at 3.48–3.76 Å |
| Y5 | 1 | 2 Al at 3.19 Å; 6 Y at 3.43–3.76 Å; 5 Sr at 3.96–4.32 Å |
| Y6 | 1 | 2 Al at 3.13 Å; 10 Y at 3.36–3.76 Å |
| Y7 | 1 | 2 Al at 3.09 Å; 9 Y at 3.37–3.78 Å; 1 Sr at 3.66 Å |
| Y8 | 1 | 2 Al at 3.13 Å; 10 Y at 3.37–3.76 Å |
| Y9 | 1 | 4 Al at 3.16–3.18 Å; 10 Y at 3.61–3.76 Å |
| Y10 | 1 | 4 Al at 3.14–3.14 Å; 10 Y at 3.66–3.78 Å |
| Y11 | 1 | 2 Al at 3.10 Å; 10 Y at 3.36–3.76 Å |
| Y12 | 1 | 2 Al at 3.21 Å; 10 Y at 3.42–3.76 Å |
| Y13 | 1 | 2 Al at 3.20 Å; 10 Y at 3.44–3.76 Å |

The main run is in r²SCAN, on a 11×7×2 mesh of k-points. Its settings, its last cycles and its gradients are:

```
ENCUT = 600
LASPH = True
EDIFF = 4e-06
ISMEAR = 0
SIGMA = 0.1
METAGGA = R2SCAN
LEFG = True

       N       E                     dE             d eps       ncg     rms          rms(c)
DAV:  66    -0.352937759948E+03    0.10794E-04   -0.22690E-05 19344   0.177E-02    0.138E-01
DAV:  67    -0.352937750731E+03    0.92168E-05   -0.57605E-05 23072   0.290E-02    0.476E-02
DAV:  68    -0.352937750863E+03   -0.13218E-06   -0.12604E-05 14112   0.103E-02
   1 F= -.35293775E+03 E0= -.35288108E+03  d E =-.113337E+00

Electric field gradients (V/A^2)
---------------------------------------------------------------------
 ion       V_xx      V_yy      V_zz      V_xy      V_xz      V_yz
---------------------------------------------------------------------
   1      -1.718     3.716    -1.998    -0.000    -0.882    -0.000
   2      -2.242     3.938    -1.696    -0.000    -0.677     0.000
   3      -3.177     4.227    -1.049    -0.000     3.680     0.000
   4      -0.908     4.133    -3.225    -0.000    -1.993    -0.000
   5      20.822    34.026   -54.849    -0.000     3.896     0.000
   6      -1.868    44.343   -42.475    -0.000     9.137     0.000
   7       0.175    12.712   -12.887    -0.000    11.570    -0.000
   8     -14.585   -36.820    51.405    -0.000    44.940    -0.000
   9       3.434   -14.469    11.036     0.000    19.758     0.000
  10      18.364   -35.931    17.566     0.000    47.217     0.000
  11       1.299   -10.088     8.789    -0.000    15.534    -0.000
  12     -14.419    21.173    -6.754     0.000     7.173    -0.000
  13     -23.382   -37.685    61.068     0.000    26.559     0.000
  14     -20.324   -58.980    79.304    -0.000    23.806    -0.000
  15     -19.729   -30.855    50.584    -0.000    25.374     0.000
  16     -21.360    25.590    -4.230    -0.000    18.455    -0.000
  17     -19.148    28.600    -9.452     0.000     8.990     0.000
  18     -18.474   -43.384    61.858    -0.000    36.190     0.000
  19      -6.718    -1.183     7.901    -0.000    -0.333    -0.000
  20      -3.844    -1.051     4.895    -0.000    -1.222     0.000
```

For an error bar it is repeated in LAK, on a 11×7×2 mesh of k-points. Its settings, its last cycles and its gradients are:

```
ENCUT = 600
LASPH = True
EDIFF = 4e-06
ISMEAR = 0
SIGMA = 0.1
METAGGA = LAK
LEFG = True

       N       E                     dE             d eps       ncg     rms          rms(c)
DAV:  68     0.244216542097E+03    0.31824E-04   -0.23642E-05 16016   0.147E-02    0.160E-02
DAV:  69     0.244216547398E+03    0.53009E-05   -0.35334E-06 10616   0.801E-03    0.143E-02
DAV:  70     0.244216548568E+03    0.11700E-05   -0.45406E-06 10608   0.531E-03
   1 F= 0.24421655E+03 E0= 0.24426801E+03  d E =-.102925E+00

Electric field gradients (V/A^2)
---------------------------------------------------------------------
 ion       V_xx      V_yy      V_zz      V_xy      V_xz      V_yz
---------------------------------------------------------------------
   1      -1.570     4.730    -3.160    -0.000    -1.045    -0.000
   2      -2.176     5.067    -2.891     0.000    -0.831     0.000
   3      -3.426     5.450    -2.024     0.000     3.871     0.000
   4      -1.099     5.183    -4.084     0.000    -2.412    -0.000
   5      21.015    33.143   -54.158     0.000     2.195    -0.000
   6      -1.166    42.218   -41.052     0.000     9.660    -0.000
   7      -0.279    11.541   -11.262     0.000    10.972    -0.000
   8     -12.475   -41.694    54.169    -0.000    47.260    -0.000
   9       3.887   -14.910    11.023     0.000    14.615     0.000
  10      22.688   -38.387    15.698     0.000    47.569     0.000
  11       0.650   -10.106     9.456    -0.000    10.270    -0.000
  12     -15.101    28.071   -12.969     0.000    10.503    -0.000
  13     -15.848   -44.117    59.965     0.000    26.053    -0.000
  14     -14.363   -69.861    84.224    -0.000    19.605    -0.000
  15     -13.152   -36.153    49.305    -0.000    24.454    -0.000
  16     -29.183    33.039    -3.856    -0.000    23.317    -0.000
  17     -26.751    36.796   -10.045     0.000    11.758    -0.000
  18     -11.616   -50.662    62.278     0.000    33.571     0.000
  19      -9.645     2.917     6.728    -0.000     6.951    -0.000
  20      -6.990     3.070     3.920     0.000     5.792     0.000
```

At Sr1, atom 5 of the table, the tensor's principal values are 21.02, 34.03 and -55.05 V/Å². As 1 V/Å² is 10²⁰ V/m², Vzz = -5.505×10²¹ V/m², and η = |2.102 − (3.403)|/5.505 = 0.24. Its coupling is C_Q = eQVzz/h = 0.02418 × (305) × (-5.505) = -40.598 MHz.

| Site | Atoms | Vzz (10²¹ V/m²) | η |
| --- | --- | --- | --- |
| Al1 | 1 | +0.372 ± 0.101 | 0.48 ± 0.07 |
| Al2 | 1 | +0.394 ± 0.113 | 0.37 ± 0.01 |
| Al3 | 1 | -0.594 ± 0.072 | 0.42 ± 0.21 |
| Al4 | 1 | -0.437 ± 0.106 | 0.89 ± 0.02 |
| Sr1 | 1 | -5.505 ± 0.083 | 0.24 ± 0.01 |
| Sr2 | 1 | -4.444 ± 0.117 | 1.00 ± 0.04 |
| Sr3 | 1 | -1.964 ± 0.160 | 0.29 ± 0.01 |
| Y1 | 1 | +7.416 ± 0.451 | 0.01 ± 0.05 |
| Y2 | 1 | +2.736 ± 0.486 | 0.06 ± 0.27 |
| Y3 | 1 | +6.518 ± 0.171 | 0.10 ± 0.05 |
| Y4 | 1 | +2.102 ± 0.480 | 0.04 ± 0.21 |
| Y5 | 1 | +2.117 ± 0.690 | 0.77 ± 0.02 |
| Y6 | 1 | +6.873 ± 0.067 | 0.10 ± 0.20 |
| Y7 | 1 | +8.470 ± 0.328 | 0.39 ± 0.20 |
| Y8 | 1 | +5.878 ± 0.104 | 0.05 ± 0.20 |
| Y9 | 1 | -3.314 ± 0.991 | 0.54 ± 0.01 |
| Y10 | 1 | +2.860 ± 0.820 | 0.71 ± 0.07 |
| Y11 | 1 | +7.576 ± 0.051 | 0.15 ± 0.20 |
| Y12 | 1 | +0.791 ± 0.429 | 0.70 ± 0.18 |
| Y13 | 1 | +0.506 ± 1.455 | 0.58 ± 0.23 |

| Site | Nucleus | C_Q (MHz) | Lines with no applied or hyperfine field (MHz) |
| --- | --- | --- | --- |
| Al1 | ²⁷Al | +1.32 ± 0.36 | 0.24, 0.38 |
| Al2 | ²⁷Al | +1.40 ± 0.40 | 0.24, 0.41 |
| Al3 | ²⁷Al | -2.11 ± 0.25 | 0.37, 0.61 |
| Al4 | ²⁷Al | -1.55 ± 0.37 | 0.38, 0.42 |
| Sr1 | ⁸⁷Sr | -40.6 ± 0.6 | 2.4, 3.2, 5.0, 6.7 |
| Sr2 | ⁸⁷Sr | -32.8 ± 0.9 | 5.0, 3.4, 3.4, 5.0 |
| Sr3 | ⁸⁷Sr | -14.49 ± 1.18 | 0.95, 1.13, 1.78, 2.40 |

### Y2Al, a competing phase

Within 0.02 Å its space group is Pnma, and its cell of 12 atoms has these vectors in Å, which fix x, y and z: a₁ = (0.0000, -5.0913, 0.0000); a₂ = (-6.5892, 0.0000, 0.0000); a₃ = (0.0000, 0.0000, -9.4837). Each atom's number in VASP's tables for this cell (a supercell has its own), its site and its fractional coordinates are:

```
  1 Al1   0.25000 0.29047 0.60555
  2 Al1   0.75000 0.70953 0.39445
  3 Al1   0.25000 0.79047 0.89445
  4 Al1   0.75000 0.20953 0.10555
  5 Y1    0.25000 0.81375 0.57207
  6 Y1    0.75000 0.18625 0.42793
  7 Y1    0.25000 0.31375 0.92793
  8 Y1    0.75000 0.68625 0.07207
  9 Y2    0.25000 0.97066 0.20676
 10 Y2    0.75000 0.02933 0.79324
 11 Y2    0.25000 0.47067 0.29324
 12 Y2    0.75000 0.52934 0.70676
```

| Site | Atoms in the cell | Neighbours (within 1.2 times either atom's nearest, as they are or scaled by covalent radii, with no atom but hydrogen between; a cation among anions lists only those) |
| --- | --- | --- |
| Al1 | 4 | 10 Y at 3.06–3.55 Å |
| Y1 | 4 | 5 Al at 3.06–3.46 Å; 8 Y at 3.41–3.79 Å |
| Y2 | 4 | 3 Al at 3.14–3.19 Å; 8 Y at 3.40–3.62 Å; 2 Al at 3.55 Å |

The main run is in r²SCAN, on a 8×6×5 mesh of k-points. Its settings, its last cycles and its gradients are:

```
ENCUT = 600
LASPH = True
EDIFF = 2.4e-06
ISMEAR = 0
SIGMA = 0.1
METAGGA = R2SCAN
LEFG = True

       N       E                     dE             d eps       ncg     rms          rms(c)
DAV:   6    -0.193482358514E+03   -0.89108E-06   -0.55104E-05  9662   0.274E-02    0.337E-02
DAV:   7    -0.193482370000E+03   -0.11486E-04   -0.75435E-06  6752   0.126E-02    0.478E-02
DAV:   8    -0.193482368306E+03    0.16933E-05   -0.27151E-06  4816   0.602E-03
   1 F= -.19348237E+03 E0= -.19345997E+03  d E =-.448027E-01

Electric field gradients (V/A^2)
---------------------------------------------------------------------
 ion       V_xx      V_yy      V_zz      V_xy      V_xz      V_yz
---------------------------------------------------------------------
   1       8.946   -10.784     1.839    -0.000    -1.198    -0.000
   2       8.946   -10.784     1.839    -0.000    -1.198    -0.000
   3       8.946   -10.784     1.839     0.000     1.198     0.000
   4       8.946   -10.784     1.839     0.000     1.198     0.000
   5      19.414    -3.121   -16.293    -0.000   -10.408    -0.000
   6      19.414    -3.121   -16.293    -0.000   -10.408    -0.000
   7      19.414    -3.121   -16.293     0.000    10.408     0.000
   8      19.414    -3.121   -16.293     0.000    10.408     0.000
   9       2.264    -6.862     4.598    -0.000    26.082     0.000
  10       2.264    -6.862     4.598    -0.000    26.082     0.000
  11       2.264    -6.862     4.598    -0.000   -26.082     0.000
  12       2.264    -6.862     4.598     0.000   -26.082     0.000
```

For an error bar it is repeated in LAK, on a 8×6×5 mesh of k-points. Its settings, its last cycles and its gradients are:

```
ENCUT = 600
LASPH = True
EDIFF = 2.4e-06
ISMEAR = 0
SIGMA = 0.1
METAGGA = LAK
LEFG = True

       N       E                     dE             d eps       ncg     rms          rms(c)
DAV:  11     0.115523196969E+03    0.48315E-05   -0.29326E-07  4500   0.220E-03    0.287E-03
DAV:  12     0.115523194109E+03   -0.28602E-05   -0.13143E-07  4500   0.132E-03    0.632E-04
DAV:  13     0.115523194079E+03   -0.29993E-07   -0.68878E-08  4500   0.101E-03
   1 F= 0.11552319E+03 E0= 0.11554416E+03  d E =-.419417E-01

Electric field gradients (V/A^2)
---------------------------------------------------------------------
 ion       V_xx      V_yy      V_zz      V_xy      V_xz      V_yz
---------------------------------------------------------------------
   1       9.527   -11.742     2.215    -0.000    -1.272    -0.000
   2       9.527   -11.742     2.215    -0.000    -1.272    -0.000
   3       9.527   -11.742     2.215     0.000     1.272     0.000
   4       9.527   -11.742     2.215     0.000     1.272     0.000
   5      26.361    -4.377   -21.984    -0.000   -13.340    -0.000
   6      26.361    -4.377   -21.984    -0.000   -13.340    -0.000
   7      26.361    -4.377   -21.984     0.000    13.340     0.000
   8      26.361    -4.377   -21.984     0.000    13.340     0.000
   9      -4.146    -5.358     9.505    -0.000    28.544     0.000
  10      -4.146    -5.358     9.505    -0.000    28.544     0.000
  11      -4.146    -5.358     9.505     0.000   -28.544     0.000
  12      -4.146    -5.358     9.505     0.000   -28.544     0.000
```

At Al1, atom 1 of the table, the tensor's principal values are 1.64, 9.14 and -10.78 V/Å². As 1 V/Å² is 10²⁰ V/m², Vzz = -1.078×10²¹ V/m², and η = |0.164 − (0.914)|/1.078 = 0.70. Its coupling is C_Q = eQVzz/h = 0.02418 × (146.6) × (-1.078) = -3.823 MHz.

| Site | Atoms | Vzz (10²¹ V/m²) | η |
| --- | --- | --- | --- |
| Al1 | 4 | -1.078 ± 0.096 | 0.70 ± 0.04 |
| Y1 | 4 | +2.223 ± 0.757 | 0.72 ± 0.01 |
| Y2 | 4 | +2.954 ± 0.249 | 0.54 ± 0.13 |

| Site | Nucleus | C_Q (MHz) | Lines with no applied or hyperfine field (MHz) |
| --- | --- | --- | --- |
| Al1 | ²⁷Al | -3.82 ± 0.34 | 0.82, 1.06 |

### Y, a competing phase

Within 0.02 Å its space group is P63/mmc, and its cell of 2 atoms has these vectors in Å, which fix x, y and z: a₁ = (3.6736, 0.0000, 0.0000); a₂ = (-1.8368, 3.1814, 0.0000); a₃ = (0.0000, 0.0000, 5.6671). Each atom's number in VASP's tables for this cell (a supercell has its own), its site and its fractional coordinates are:

```
  1 Y1    0.33333 0.66667 0.25000
  2 Y1    0.66667 0.33333 0.75000
```

| Site | Atoms in the cell | Neighbours (within 1.2 times either atom's nearest, as they are or scaled by covalent radii, with no atom but hydrogen between; a cation among anions lists only those) |
| --- | --- | --- |
| Y1 | 2 | 12 Y at 3.54–3.67 Å |

The main run is in r²SCAN, on a 13×13×7 mesh of k-points. Its settings, its last cycles and its gradients are:

```
ENCUT = 600
LASPH = True
EDIFF = 4e-07
ISMEAR = 0
SIGMA = 0.1
METAGGA = R2SCAN
LEFG = True

       N       E                     dE             d eps       ncg     rms          rms(c)
DAV:   5    -0.405503108950E+02   -0.14570E-04   -0.17440E-04  4248   0.978E-02    0.151E-01
DAV:   6    -0.405503068896E+02    0.40055E-05   -0.88213E-06  4016   0.224E-02    0.200E-02
DAV:   7    -0.405503072550E+02   -0.36546E-06   -0.35670E-07  2612   0.465E-03
   1 F= -.40550307E+02 E0= -.40540197E+02  d E =-.202200E-01

Electric field gradients (V/A^2)
---------------------------------------------------------------------
 ion       V_xx      V_yy      V_zz      V_xy      V_xz      V_yz
---------------------------------------------------------------------
   1     -20.400   -20.400    40.800     0.000    -0.000    -0.000
   2     -20.400   -20.400    40.800     0.000     0.000     0.000
```

For an error bar it is repeated in LAK, on a 13×13×7 mesh of k-points. Its settings, its last cycles and its gradients are:

```
ENCUT = 600
LASPH = True
EDIFF = 4e-07
ISMEAR = 0
SIGMA = 0.1
METAGGA = LAK
LEFG = True

       N       E                     dE             d eps       ncg     rms          rms(c)
DAV:  12     0.328208144719E+02   -0.44861E-05   -0.34174E-08  1908   0.112E-03    0.291E-04
DAV:  13     0.328208135927E+02   -0.87920E-06   -0.11704E-08  1880   0.615E-04    0.208E-04
DAV:  14     0.328208136919E+02    0.99170E-07   -0.42041E-09  1840   0.290E-04
   1 F= 0.32820814E+02 E0= 0.32830446E+02  d E =-.192649E-01

Electric field gradients (V/A^2)
---------------------------------------------------------------------
 ion       V_xx      V_yy      V_zz      V_xy      V_xz      V_yz
---------------------------------------------------------------------
   1     -22.159   -22.159    44.318     0.000    -0.000    -0.000
   2     -22.159   -22.159    44.318     0.000     0.000     0.000
```

At Y1, atom 1 of the table, the tensor's principal values are -20.40, -20.40 and 40.80 V/Å². As 1 V/Å² is 10²⁰ V/m², Vzz = 4.080×10²¹ V/m², and η = |-2.040 − (-2.040)|/4.080 = 0.00.

| Site | Atoms | Vzz (10²¹ V/m²) | η |
| --- | --- | --- | --- |
| Y1 | 2 | +4.080 ± 0.352 | 0.00 ± <0.01 |

### Sr, a competing phase

Within 0.02 Å its space group is Fm-3m, and its cell of 1 atom has these vectors in Å, which fix x, y and z: a₁ = (0.0000, 3.0277, 3.0277); a₂ = (3.0277, 0.0000, 3.0277); a₃ = (3.0277, 3.0277, 0.0000). Each atom's number in VASP's tables for this cell (a supercell has its own), its site and its fractional coordinates are:

```
  1 Sr1   0.00000 0.00000 0.00000
```

| Site | Atoms in the cell | Neighbours (within 1.2 times either atom's nearest, as they are or scaled by covalent radii, with no atom but hydrogen between; a cation among anions lists only those) |
| --- | --- | --- |
| Sr1 | 1 | 12 Sr at 4.28 Å |

The main run is in r²SCAN, on a 12×12×12 mesh of k-points. Its settings, its last cycles and its gradients are:

```
ENCUT = 600
LASPH = True
EDIFF = 2e-07
ISMEAR = 0
SIGMA = 0.1
METAGGA = R2SCAN
LEFG = True

       N       E                     dE             d eps       ncg     rms          rms(c)
DAV:   7    -0.198100607002E+02   -0.87473E-07   -0.39916E-06  2656   0.137E-02    0.128E-02
DAV:   8    -0.198100611101E+02   -0.40995E-06   -0.18442E-07  2544   0.289E-03    0.985E-04
DAV:   9    -0.198100610591E+02    0.51061E-07   -0.20958E-08  1408   0.968E-04
   1 F= -.19810061E+02 E0= -.19805641E+02  d E =-.883992E-02

Electric field gradients (V/A^2)
---------------------------------------------------------------------
 ion       V_xx      V_yy      V_zz      V_xy      V_xz      V_yz
---------------------------------------------------------------------
   1       0.000     0.000    -0.000     0.000     0.000     0.000
```

For an error bar it is repeated in LAK, on a 12×12×12 mesh of k-points. Its settings, its last cycles and its gradients are:

```
ENCUT = 600
LASPH = True
EDIFF = 2e-07
ISMEAR = 0
SIGMA = 0.1
METAGGA = LAK
LEFG = True

       N       E                     dE             d eps       ncg     rms          rms(c)
DAV:  18     0.150966722478E+02   -0.12990E-05   -0.23440E-07  2616   0.470E-03    0.181E-02
DAV:  19     0.150966717080E+02   -0.53985E-06   -0.13201E-07  2136   0.367E-03    0.302E-03
DAV:  20     0.150966715982E+02   -0.10982E-06   -0.12458E-08  1288   0.119E-03
   1 F= 0.15096672E+02 E0= 0.15100923E+02  d E =-.850295E-02

Electric field gradients (V/A^2)
---------------------------------------------------------------------
 ion       V_xx      V_yy      V_zz      V_xy      V_xz      V_yz
---------------------------------------------------------------------
   1      -0.000    -0.000     0.000     0.000     0.000     0.000
```

Every gradient is under 0.005×10²¹ V/m², which is the numerical noise.

| Site | Atoms | Vzz (10²¹ V/m²) | η |
| --- | --- | --- | --- |
| Sr1 | 1 | +0.000 ± <0.001 | none |

### Pictures

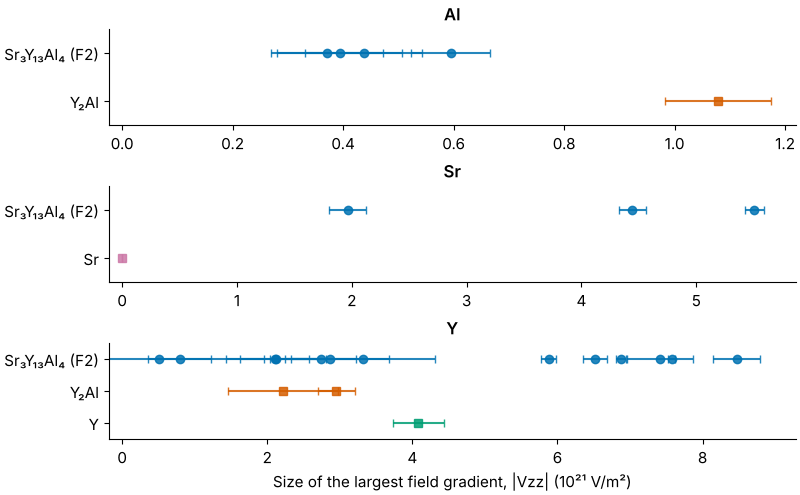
The size of the largest principal field gradient, |Vzz|, at each site of Sr3Y13Al4 (F2), as circles, and of its competing phases, as squares, in VASP's r²SCAN. A bar is the change to LAK. Each element has its own scale.

### Wall times

Each is the whole time from the start to the converged result. Like runs can differ several times over from one machine to another.

```
VASP, r²SCAN, field gradients, Sr3Y13Al4 (F2-1), 20 atoms, 600 eV, 11×7×2 k-points: 129.8 min on 16 virtual CPU cores (AMD EPYC)
VASP, LAK, field gradients, Sr3Y13Al4 (F2-1), 20 atoms, 600 eV, 11×7×2 k-points: 95.8 min on 16 virtual CPU cores (AMD EPYC)
VASP, r²SCAN, field gradients, Y2Al, 12 atoms, 600 eV, 8×6×5 k-points: 3.3 min on 16 virtual CPU cores (AMD EPYC)
VASP, LAK, field gradients, Y2Al, 12 atoms, 600 eV, 8×6×5 k-points: 3.4 min on 16 virtual CPU cores (AMD EPYC)
VASP, r²SCAN, field gradients, Y, 2 atoms, 600 eV, 13×13×7 k-points: 0.20 min on 16 virtual CPU cores (AMD EPYC)
VASP, LAK, field gradients, Y, 2 atoms, 600 eV, 13×13×7 k-points: 0.88 min on 16 virtual CPU cores (AMD EPYC)
VASP, r²SCAN, field gradients, Sr, 1 atoms, 600 eV, 12×12×12 k-points: 0.17 min on 16 virtual CPU cores (AMD EPYC)
VASP, LAK, field gradients, Sr, 1 atoms, 600 eV, 12×12×12 k-points: 0.68 min on 16 virtual CPU cores (AMD EPYC)
```

Further known sources of error: the PAW files or their frozen cores.

## Core-level photoemission of Sr3Y13Al4, polymorph F2

A core electron's binding energy is the cost of taking it out, and has two parts. The first is the depth of its level in the ground state, which follows the electrostatic potential at the atom. The second is the energy that the other electrons gain as they screen the hole. The second's change between crystals can outweigh the first's, so both are calculated. What the hole adds to the depth is E(hole) − E(ground) + the level in that supercell + the images' correction, or in a metal less the Fermi level in place of that correction. Softer PAW files move the zero of all levels, so a supercell's level differs from that in the crystal's own cell.

The depths come from the crystal's own cell, in r²SCAN at a cutoff of 500 eV, on the structure that r²SCAN+rVV10 relaxed. They are repeated in LAK, a meta-GGA of another design, for an error bar. A level includes exchange and correlation, and feels the potential over its own shell, so its shifts differ from shell to shell, and from those of the electrostatic potential at the core. The holes are made one at a time in supercells, in the same functional at 450 eV with the atoms held, and with softer PAW files for the atoms that only screen. They are made on sites that are picked to differ in depth and in neighbours, and each other site takes the screening of the one that is most like it in both.

Every energy with a hole holds a constant of that atom's PAW file, so the sums below aren't binding energies, and only their differences between crystals or sites have meaning. Each crystal's energies are counted from its own valence top, or from its Fermi level if it has no gap. A spectrometer counts from the Fermi level, whose place in a gap depends on the sample, so a measurement would shift all of one insulator's lines together, and their spacings are the safer test. Spin–orbit partners, multiplets and satellites aren't calculated.

Ordering of polymorph F2: F2-1, Cm, 20 atoms, standing for orderings with 97% of the polymorph's weight at 300 K. Taken as metals: Sr3Y13Al4, Y2Al, Y, Sr.

For reference, Y2Al, Y and Sr are relaxed in the same way and put through the same calculation. They made up the lowest mixture of competing phases at 0 K in the learned potential of the structure search. DFT may favour another mixture, so a sample that split could hold other phases, with other spectra.

### Sr3Y13Al4, polymorph F2, ordering F2-1

Within 0.02 Å its space group is Cm, and its cell of 20 atoms has these vectors in Å, which fix x, y and z: a₁ = (0.0000, -3.7608, 0.0000); a₂ = (-6.3403, 1.8804, 0.0259); a₃ = (1.9497, 0.0000, -26.6212). Each atom's number in VASP's tables for this cell (a supercell has its own), its site and its fractional coordinates are:

(This output is printed above, under “Field gradients at the nuclei of Sr3Y13Al4, polymorph F2”.)

(This table is printed above, under “Field gradients at the nuclei of Sr3Y13Al4, polymorph F2”.)

The ground state in r²SCAN, on a 9×5×2 mesh, where the Fermi level is at 3.3873 eV. Its core levels, by atom, are:

```
       N       E                     dE             d eps       ncg     rms          rms(c)
DAV:  34    -0.352899443699E+03   -0.52535E-05   -0.16908E-05  8088   0.133E-02
   1 F= -.35289944E+03 E0= -.35284266E+03  d E =-.113560E+00

the core state eigenenergies are
   1-  1s  -1526.6868  2s   -106.5860  2p    -67.5287
   2-  1s  -1526.7065  2s   -106.6008  2p    -67.5438
   3-  1s  -1526.5760  2s   -106.4994  2p    -67.4415
   4-  1s  -1526.6425  2s   -106.5522  2p    -67.4945
   5-  1s -16012.7048  2s  -2179.5815  2p  -1940.7797  3s   -339.0511  3p   -260.7028
       3d   -130.9591
   6-  1s -16012.2705  2s  -2179.1420  2p  -1940.3403  3s   -338.6153  3p   -260.2669
       3d   -130.5225
   7-  1s -16012.4408  2s  -2179.3148  2p  -1940.5129  3s   -338.7888  3p   -260.4405
       3d   -130.6964
   8-  1s -16944.6875  2s  -2333.6344  2p  -2081.7669  3s   -374.2495  3p   -291.2552
       3d   -154.2303
   9-  1s -16944.6685  2s  -2333.6230  2p  -2081.7549  3s   -374.2386  3p   -291.2444
       3d   -154.2200
  10-  1s -16944.9546  2s  -2333.9017  2p  -2082.0344  3s   -374.5098  3p   -291.5154
       3d   -154.4909
  11-  1s -16944.6938  2s  -2333.6490  2p  -2081.7809  3s   -374.2641  3p   -291.2699
       3d   -154.2456
  12-  1s -16945.2688  2s  -2334.2243  2p  -2082.3570  3s   -374.8182  3p   -291.8238
       3d   -154.8006
  13-  1s -16944.5218  2s  -2333.4716  2p  -2081.6036  3s   -374.0934  3p   -291.0991
       3d   -154.0741
  14-  1s -16944.4875  2s  -2333.4378  2p  -2081.5697  3s   -374.0592  3p   -291.0649
       3d   -154.0400
  15-  1s -16944.5458  2s  -2333.4973  2p  -2081.6292  3s   -374.1180  3p   -291.1238
       3d   -154.0990
  16-  1s -16944.7241  2s  -2333.6905  2p  -2081.8217  3s   -374.3015  3p   -291.3074
       3d   -154.2841
  17-  1s -16944.6922  2s  -2333.6610  2p  -2081.7919  3s   -374.2760  3p   -291.2819
       3d   -154.2586
  18-  1s -16944.4278  2s  -2333.3763  2p  -2081.5082  3s   -374.0019  3p   -291.0077
       3d   -153.9824
  19-  1s -16944.7173  2s  -2333.6688  2p  -2081.8011  3s   -374.2797  3p   -291.2854
       3d   -154.2610
  20-  1s -16944.7187  2s  -2333.6706  2p  -2081.8029  3s   -374.2816  3p   -291.2873
       3d   -154.2630
```

The ground state in LAK, on a 9×5×2 mesh, where the Fermi level is at 3.5054 eV. Its core levels, by atom, are:

```
       N       E                     dE             d eps       ncg     rms          rms(c)
DAV:  37     0.244277090113E+03   -0.38815E-05   -0.17832E-06  6256   0.517E-03
   1 F= 0.24427709E+03 E0= 0.24432809E+03  d E =-.101992E+00

the core state eigenenergies are
   1-  1s  -1528.9787  2s   -108.4229  2p    -68.9644
   2-  1s  -1528.9993  2s   -108.4391  2p    -68.9806
   3-  1s  -1528.8764  2s   -108.3423  2p    -68.8833
   4-  1s  -1528.9343  2s   -108.3908  2p    -68.9320
   5-  1s -16029.0137  2s  -2188.0237  2p  -1950.1310  3s   -342.8895  3p   -264.3280
       3d   -134.0969
   6-  1s -16028.5767  2s  -2187.5812  2p  -1949.6887  3s   -342.4483  3p   -263.8865
       3d   -133.6549
   7-  1s -16028.7842  2s  -2187.7912  2p  -1949.8985  3s   -342.6599  3p   -264.0983
       3d   -133.8668
   8-  1s -16961.4681  2s  -2342.3701  2p  -2091.4405  3s   -378.2026  3p   -295.0168
       3d   -157.5670
   9-  1s -16961.4412  2s  -2342.3488  2p  -2091.4191  3s   -378.1795  3p   -294.9938
       3d   -157.5445
  10-  1s -16961.7359  2s  -2342.6373  2p  -2091.7081  3s   -378.4616  3p   -295.2757
       3d   -157.8263
  11-  1s -16961.4709  2s  -2342.3790  2p  -2091.4492  3s   -378.2085  3p   -295.0228
       3d   -157.5736
  12-  1s -16962.0480  2s  -2342.9549  2p  -2092.0265  3s   -378.7623  3p   -295.5765
       3d   -158.1283
  13-  1s -16961.2912  2s  -2342.1971  2p  -2091.2669  3s   -378.0374  3p   -294.8516
       3d   -157.4018
  14-  1s -16961.2457  2s  -2342.1516  2p  -2091.2214  3s   -377.9913  3p   -294.8055
       3d   -157.3557
  15-  1s -16961.3151  2s  -2342.2217  2p  -2091.2915  3s   -378.0599  3p   -294.8742
       3d   -157.4245
  16-  1s -16961.5417  2s  -2342.4546  2p  -2091.5253  3s   -378.2726  3p   -295.0868
       3d   -157.6385
  17-  1s -16961.4995  2s  -2342.4157  2p  -2091.4860  3s   -378.2395  3p   -295.0538
       3d   -157.6055
  18-  1s -16961.1883  2s  -2342.0947  2p  -2091.1641  3s   -377.9414  3p   -294.7557
       3d   -157.3056
  19-  1s -16961.4818  2s  -2342.3858  2p  -2091.4565  3s   -378.2105  3p   -295.0246
       3d   -157.5754
  20-  1s -16961.4847  2s  -2342.3891  2p  -2091.4598  3s   -378.2140  3p   -295.0282
       3d   -157.5789
```

A level's depth is the Fermi level less its own energy:

| Site | Shell | Depth in r²SCAN (eV) | Depth in LAK (eV) |
| --- | --- | --- | --- |
| Al1 | 2p | 70.916 | 72.470 |
| Al2 | 2p | 70.931 | 72.486 |
| Al3 | 2p | 70.829 | 72.389 |
| Al4 | 2p | 70.882 | 72.437 |
| Sr1 | 3d | 134.346 | 137.602 |
| Sr2 | 3d | 133.910 | 137.160 |
| Sr3 | 3d | 134.084 | 137.372 |
| Y1 | 3d | 157.618 | 161.072 |
| Y2 | 3d | 157.607 | 161.050 |
| Y3 | 3d | 157.878 | 161.332 |
| Y4 | 3d | 157.633 | 161.079 |
| Y5 | 3d | 158.188 | 161.634 |
| Y6 | 3d | 157.461 | 160.907 |
| Y7 | 3d | 157.427 | 160.861 |
| Y8 | 3d | 157.486 | 160.930 |
| Y9 | 3d | 157.671 | 161.144 |
| Y10 | 3d | 157.646 | 161.111 |
| Y11 | 3d | 157.370 | 160.811 |
| Y12 | 3d | 157.648 | 161.081 |
| Y13 | 3d | 157.650 | 161.084 |

Its holes are made in a supercell of 100 atoms, in which a hole's images lie at least 11.3 Å away. It has no gap, so the electron stays in the cell, at the Fermi level.

A hole in Al3's 2p shell, on a 3×3×2 mesh. The settings with the hole are below, and then the last cycles without it and with it.

```
ENCUT = 450
LREAL = Auto
NBANDS = 508
ISMEAR = 0
SIGMA = 0.1
METAGGA = R2SCAN
ICORELEVEL = 2
CLNT = 1
CLN = 2
CLL = 1
CLZ = 1
NELECT = 926.0

       N       E                     dE             d eps       ncg     rms          rms(c)
DAV:  40    -0.169392834790E+04    0.22921E-03   -0.12917E-03 13008   0.468E-02    0.291E-01
DAV:  41    -0.169392834094E+04    0.69556E-05   -0.11707E-04  6056   0.196E-02
   1 F= -.16939283E+04 E0= -.16936548E+04  d E =-.547082E+00
the core state eigenenergies are
   1-  1s  -1526.7014  2s   -106.6242  2p    -67.5664

       N       E                     dE             d eps       ncg     rms          rms(c)
DAV:  12    -0.169682479671E+04   -0.12705E-03   -0.38238E-04  8448   0.265E-02    0.652E-02
DAV:  13    -0.169682481469E+04   -0.17984E-04   -0.75598E-05  6272   0.131E-02
   1 F= -.16968248E+04 E0= -.16965493E+04  d E =-.551100E+00
```

VASP's list of core levels for the supercell without the hole has it at -67.5664 eV, and that run has its Fermi level at 3.2633 eV. So the hole adds (-1696.549) − (-1693.655) + (-67.566) − (3.263) = -73.724 eV to the level's depth.

The hole in Al4 gave nothing, since the electrons didn't settle.

A hole in Sr2's 3d shell, on a 3×3×2 mesh. The settings with the hole are below, and then the last cycles without it and with it.

```
ENCUT = 450
LREAL = Auto
NBANDS = 508
ISMEAR = 0
SIGMA = 0.1
METAGGA = R2SCAN
ICORELEVEL = 2
CLNT = 2
CLN = 3
CLL = 2
CLZ = 1
NELECT = 926.0

       N       E                     dE             d eps       ncg     rms          rms(c)
DAV:  46    -0.169865000550E+04    0.41674E-03   -0.13334E-03 11904   0.604E-02    0.188E-01
DAV:  47    -0.169865003567E+04   -0.30169E-04   -0.92778E-04 11568   0.436E-02
   1 F= -.16986500E+04 E0= -.16983765E+04  d E =-.546975E+00
the core state eigenenergies are
  21-  1s -16012.3664  2s  -2179.2375  2p  -1940.4358  3s   -338.7102  3p   -260.3618
       3d   -130.6175

       N       E                     dE             d eps       ncg     rms          rms(c)
DAV:  12    -0.182028484350E+04    0.11697E-03   -0.18606E-03 12240   0.649E-02    0.236E-01
DAV:  13    -0.182028478991E+04    0.53593E-04   -0.42701E-04  8752   0.279E-02
   1 F= -.18202848E+04 E0= -.18200053E+04  d E =-.558955E+00
```

VASP's list of core levels for the supercell without the hole has it at -130.6175 eV, and that run has its Fermi level at 3.2865 eV. So the hole adds (-1820.005) − (-1698.377) + (-130.618) − (3.286) = -255.533 eV to the level's depth.

A hole in Sr3's 3d shell, on a 3×3×2 mesh. The settings with the hole are below, and then the last cycles without it and with it.

```
ENCUT = 450
LREAL = Auto
NBANDS = 508
ISMEAR = 0
SIGMA = 0.1
METAGGA = R2SCAN
ICORELEVEL = 2
CLNT = 2
CLN = 3
CLL = 2
CLZ = 1
NELECT = 926.0

       N       E                     dE             d eps       ncg     rms          rms(c)
DAV:  30    -0.169865038505E+04    0.15108E-03   -0.98485E-04  9896   0.372E-02    0.546E-01
DAV:  31    -0.169865035764E+04    0.27415E-04   -0.62283E-05  5920   0.115E-02
   1 F= -.16986504E+04 E0= -.16983761E+04  d E =-.548500E+00
the core state eigenenergies are
  21-  1s -16012.5452  2s  -2179.4184  2p  -1940.6166  3s   -338.8911  3p   -260.5427
       3d   -130.7986

       N       E                     dE             d eps       ncg     rms          rms(c)
DAV:  12    -0.182017432370E+04   -0.53187E-03   -0.39339E-03 11448   0.828E-02    0.366E-01
DAV:  13    -0.182017425530E+04    0.68403E-04   -0.82376E-04  9632   0.372E-02
   1 F= -.18201743E+04 E0= -.18198981E+04  d E =-.552281E+00
```

VASP's list of core levels for the supercell without the hole has it at -130.7986 eV, and that run has its Fermi level at 3.2866 eV. So the hole adds (-1819.898) − (-1698.376) + (-130.799) − (3.287) = -255.607 eV to the level's depth.

A hole in Y4's 3d shell, on a 3×3×2 mesh. The settings with the hole are below, and then the last cycles without it and with it.

```
ENCUT = 450
LREAL = Auto
NBANDS = 508
ISMEAR = 0
SIGMA = 0.1
METAGGA = R2SCAN
ICORELEVEL = 2
CLNT = 3
CLN = 3
CLL = 2
CLZ = 1
NELECT = 926.0

       N       E                     dE             d eps       ncg     rms          rms(c)
DAV:  48    -0.169393618218E+04   -0.21515E-03   -0.88757E-03 13112   0.117E-01    0.219E-01
DAV:  49    -0.169393618747E+04   -0.52889E-05   -0.52920E-04  9120   0.292E-02
   1 F= -.16939362E+04 E0= -.16936627E+04  d E =-.546980E+00
the core state eigenenergies are
  36-  1s -16944.8155  2s  -2333.7704  2p  -2081.9023  3s   -374.3846  3p   -291.3903
       3d   -154.3661

       N       E                     dE             d eps       ncg     rms          rms(c)
DAV:  15    -0.183910796242E+04    0.10059E-03   -0.97558E-04  9992   0.260E-02    0.131E-01
DAV:  16    -0.183910796304E+04   -0.61581E-06   -0.54677E-05  6088   0.104E-02
   1 F= -.18391080E+04 E0= -.18388303E+04  d E =-.555351E+00
```

VASP's list of core levels for the supercell without the hole has it at -154.3661 eV, and that run has its Fermi level at 3.2699 eV. So the hole adds (-1838.830) − (-1693.663) + (-154.366) − (3.270) = -302.804 eV to the level's depth.

A hole in Y5's 3d shell, on a 3×3×2 mesh. The settings with the hole are below, and then the last cycles without it and with it.

```
ENCUT = 450
LREAL = Auto
NBANDS = 508
ISMEAR = 0
SIGMA = 0.1
METAGGA = R2SCAN
ICORELEVEL = 2
CLNT = 3
CLN = 3
CLL = 2
CLZ = 1
NELECT = 926.0

       N       E                     dE             d eps       ncg     rms          rms(c)
DAV:  48    -0.169393616022E+04   -0.13345E-04   -0.56133E-03 12840   0.997E-02    0.178E-01
DAV:  49    -0.169393618573E+04   -0.25515E-04   -0.37637E-04  7816   0.254E-02
   1 F= -.16939362E+04 E0= -.16936627E+04  d E =-.547005E+00
the core state eigenenergies are
  36-  1s -16945.3775  2s  -2334.3335  2p  -2082.4662  3s   -374.9279  3p   -291.9335
       3d   -154.9103

       N       E                     dE             d eps       ncg     rms          rms(c)
DAV:  15    -0.183867910636E+04    0.48888E-03   -0.20586E-03  9496   0.403E-02    0.126E-01
DAV:  16    -0.183867916080E+04   -0.54445E-04   -0.29178E-04  8688   0.170E-02
   1 F= -.18386792E+04 E0= -.18383992E+04  d E =-.559948E+00
```

VASP's list of core levels for the supercell without the hole has it at -154.9103 eV, and that run has its Fermi level at 3.2698 eV. So the hole adds (-1838.399) − (-1693.663) + (-154.910) − (3.270) = -302.917 eV to the level's depth.

| Site | Depth (eV) | Hole taken from | What it adds (eV) | Sum (eV) |
| --- | --- | --- | --- | --- |
| Al1 | 70.916 | Al3 | -73.724 | -2.808 |
| Al2 | 70.931 | Al3 | -73.724 | -2.793 |
| Al3 | 70.829 | Al3 | -73.724 | -2.895 |
| Al4 | 70.882 | Al3 | -73.724 | -2.842 |
| Sr1 | 134.346 | Sr3 | -255.607 | -121.261 |
| Sr2 | 133.910 | Sr2 | -255.533 | -121.623 |
| Sr3 | 134.084 | Sr3 | -255.607 | -121.523 |
| Y1 | 157.618 | Y4 | -302.804 | -145.186 |
| Y2 | 157.607 | Y4 | -302.804 | -145.196 |
| Y3 | 157.878 | Y5 | -302.917 | -145.038 |
| Y4 | 157.633 | Y4 | -302.804 | -145.171 |
| Y5 | 158.188 | Y5 | -302.917 | -144.729 |
| Y6 | 157.461 | Y4 | -302.804 | -145.342 |
| Y7 | 157.427 | Y4 | -302.804 | -145.376 |
| Y8 | 157.486 | Y4 | -302.804 | -145.317 |
| Y9 | 157.671 | Y4 | -302.804 | -145.132 |
| Y10 | 157.646 | Y4 | -302.804 | -145.158 |
| Y11 | 157.370 | Y4 | -302.804 | -145.434 |
| Y12 | 157.648 | Y4 | -302.804 | -145.155 |
| Y13 | 157.650 | Y4 | -302.804 | -145.153 |

### Y2Al, a competing phase

Within 0.02 Å its space group is Pnma, and its cell of 12 atoms has these vectors in Å, which fix x, y and z: a₁ = (0.0000, -5.0913, 0.0000); a₂ = (-6.5892, 0.0000, 0.0000); a₃ = (0.0000, 0.0000, -9.4837). Each atom's number in VASP's tables for this cell (a supercell has its own), its site and its fractional coordinates are:

(This output is printed above, under “Field gradients at the nuclei of Sr3Y13Al4, polymorph F2”.)

(This table is printed above, under “Field gradients at the nuclei of Sr3Y13Al4, polymorph F2”.)

The ground state in r²SCAN, on a 7×5×4 mesh, where the Fermi level is at 3.9393 eV. Its core levels, by atom, are:

```
       N       E                     dE             d eps       ncg     rms          rms(c)
DAV:  10    -0.193448663371E+03    0.15332E-07   -0.59026E-07  2752   0.375E-03
   1 F= -.19344866E+03 E0= -.19342793E+03  d E =-.414641E-01

the core state eigenenergies are
   1-  1s  -1525.9324  2s   -105.8617  2p    -66.8025
   2-  1s  -1525.9324  2s   -105.8617  2p    -66.8025
   3-  1s  -1525.9324  2s   -105.8617  2p    -66.8025
   4-  1s  -1525.9324  2s   -105.8617  2p    -66.8025
   5-  1s -16944.1868  2s  -2333.1435  2p  -2081.2749  3s   -373.7652  3p   -290.7710
       3d   -153.7465
   6-  1s -16944.1868  2s  -2333.1435  2p  -2081.2749  3s   -373.7652  3p   -290.7710
       3d   -153.7465
   7-  1s -16944.1868  2s  -2333.1435  2p  -2081.2749  3s   -373.7652  3p   -290.7710
       3d   -153.7465
   8-  1s -16944.1868  2s  -2333.1435  2p  -2081.2749  3s   -373.7652  3p   -290.7710
       3d   -153.7465
   9-  1s -16944.0425  2s  -2332.9954  2p  -2081.1269  3s   -373.6228  3p   -290.6286
       3d   -153.6035
  10-  1s -16944.0425  2s  -2332.9954  2p  -2081.1269  3s   -373.6228  3p   -290.6286
       3d   -153.6035
  11-  1s -16944.0425  2s  -2332.9954  2p  -2081.1269  3s   -373.6228  3p   -290.6286
       3d   -153.6035
  12-  1s -16944.0425  2s  -2332.9954  2p  -2081.1269  3s   -373.6228  3p   -290.6286
       3d   -153.6035
```

The ground state in LAK, on a 7×5×4 mesh, where the Fermi level is at 4.1176 eV. Its core levels, by atom, are:

```
       N       E                     dE             d eps       ncg     rms          rms(c)
DAV:  14     0.115576832680E+03   -0.15864E-06   -0.11801E-07  2721   0.135E-03
   1 F= 0.11557683E+03 E0= 0.11559634E+03  d E =-.390191E-01

the core state eigenenergies are
   1-  1s  -1528.1595  2s   -107.6369  2p    -68.1767
   2-  1s  -1528.1595  2s   -107.6369  2p    -68.1767
   3-  1s  -1528.1595  2s   -107.6369  2p    -68.1767
   4-  1s  -1528.1595  2s   -107.6369  2p    -68.1767
   5-  1s -16960.9878  2s  -2341.8943  2p  -2090.9645  3s   -377.7258  3p   -294.5400
       3d   -157.0906
   6-  1s -16960.9878  2s  -2341.8943  2p  -2090.9645  3s   -377.7258  3p   -294.5400
       3d   -157.0906
   7-  1s -16960.9878  2s  -2341.8943  2p  -2090.9645  3s   -377.7258  3p   -294.5400
       3d   -157.0906
   8-  1s -16960.9878  2s  -2341.8943  2p  -2090.9645  3s   -377.7258  3p   -294.5400
       3d   -157.0906
   9-  1s -16960.7998  2s  -2341.7059  2p  -2090.7754  3s   -377.5478  3p   -294.3620
       3d   -156.9121
  10-  1s -16960.7998  2s  -2341.7059  2p  -2090.7754  3s   -377.5478  3p   -294.3620
       3d   -156.9121
  11-  1s -16960.7998  2s  -2341.7059  2p  -2090.7754  3s   -377.5478  3p   -294.3620
       3d   -156.9121
  12-  1s -16960.7998  2s  -2341.7059  2p  -2090.7754  3s   -377.5478  3p   -294.3620
       3d   -156.9121
```

A level's depth is the Fermi level less its own energy:

| Site | Shell | Depth in r²SCAN (eV) | Depth in LAK (eV) |
| --- | --- | --- | --- |
| Al1 | 2p | 70.742 | 72.294 |
| Y1 | 3d | 157.686 | 161.208 |
| Y2 | 3d | 157.543 | 161.030 |

Its holes are made in a supercell of 48 atoms, in which a hole's images lie at least 11.5 Å away. It has no gap, so the electron stays in the cell, at the Fermi level.

A hole in Al1's 2p shell, on a 4×4×3 mesh. The settings with the hole are below, and then the last cycles without it and with it.

```
ENCUT = 450
LREAL = Auto
NBANDS = 222
ISMEAR = 0
SIGMA = 0.1
METAGGA = R2SCAN
ICORELEVEL = 2
CLNT = 1
CLN = 2
CLL = 1
CLZ = 1
NELECT = 401.0

       N       E                     dE             d eps       ncg     rms          rms(c)
DAV:   6    -0.773894860365E+03   -0.59013E-03   -0.39930E-03 15088   0.107E-01    0.257E-01
DAV:   7    -0.773894822967E+03    0.37398E-04   -0.33593E-04 10624   0.448E-02
   1 F= -.77389482E+03 E0= -.77380761E+03  d E =-.174433E+00
the core state eigenenergies are
   1-  1s  -1525.6921  2s   -105.6193  2p    -66.5601

       N       E                     dE             d eps       ncg     rms          rms(c)
DAV:  10    -0.776779882075E+03   -0.73573E-06   -0.73490E-04 12536   0.500E-02    0.867E-02
DAV:  11    -0.776779894394E+03   -0.12320E-04   -0.16355E-04  9624   0.277E-02
   1 F= -.77677989E+03 E0= -.77668749E+03  d E =-.184817E+00
```

VASP's list of core levels for the supercell without the hole has it at -66.5601 eV, and that run has its Fermi level at 4.1905 eV. So the hole adds (-776.687) − (-773.808) + (-66.560) − (4.190) = -73.630 eV to the level's depth.

A hole in Y2's 3d shell, on a 4×4×3 mesh. The settings with the hole are below, and then the last cycles without it and with it.

```
ENCUT = 450
LREAL = Auto
NBANDS = 222
ISMEAR = 0
SIGMA = 0.1
METAGGA = R2SCAN
ICORELEVEL = 2
CLNT = 2
CLN = 3
CLL = 2
CLZ = 1
NELECT = 401.0

       N       E                     dE             d eps       ncg     rms          rms(c)
DAV:   6    -0.773902690114E+03   -0.30502E-03   -0.19176E-03 15176   0.785E-02    0.180E-01
DAV:   7    -0.773902688353E+03    0.17610E-05   -0.11521E-04  8472   0.302E-02
   1 F= -.77390269E+03 E0= -.77381548E+03  d E =-.174425E+00
the core state eigenenergies are
  17-  1s -16943.7823  2s  -2332.7344  2p  -2080.8659  3s   -373.3603  3p   -290.3661
       3d   -153.3411

       N       E                     dE             d eps       ncg     rms          rms(c)
DAV:  14    -0.919232611444E+03   -0.65931E-04   -0.17438E-04 10520   0.233E-02    0.122E-01
DAV:  15    -0.919232611175E+03    0.26957E-06   -0.82995E-05  7992   0.160E-02
   1 F= -.91923261E+03 E0= -.91913997E+03  d E =-.185274E+00
```

VASP's list of core levels for the supercell without the hole has it at -153.3411 eV, and that run has its Fermi level at 4.2069 eV. So the hole adds (-919.140) − (-773.815) + (-153.341) − (4.207) = -302.872 eV to the level's depth.

| Site | Depth (eV) | Hole taken from | What it adds (eV) | Sum (eV) |
| --- | --- | --- | --- | --- |
| Al1 | 70.742 | Al1 | -73.630 | -2.889 |
| Y1 | 157.686 | Y2 | -302.872 | -145.187 |
| Y2 | 157.543 | Y2 | -302.872 | -145.330 |

### Y, a competing phase

Within 0.02 Å its space group is P63/mmc, and its cell of 2 atoms has these vectors in Å, which fix x, y and z: a₁ = (3.6736, 0.0000, 0.0000); a₂ = (-1.8368, 3.1814, 0.0000); a₃ = (0.0000, 0.0000, 5.6671). Each atom's number in VASP's tables for this cell (a supercell has its own), its site and its fractional coordinates are:

```
  1 Y1    0.33333 0.66667 0.25000
  2 Y1    0.66667 0.33333 0.75000
```

| Site | Atoms in the cell | Neighbours (within 1.2 times either atom's nearest, as they are or scaled by covalent radii, with no atom but hydrogen between; a cation among anions lists only those) |
| --- | --- | --- |
| Y1 | 2 | 12 Y at 3.54–3.67 Å |

The ground state in r²SCAN, on a 10×10×6 mesh, where the Fermi level is at 2.9790 eV. Its core levels, by atom, are:

```
       N       E                     dE             d eps       ncg     rms          rms(c)
DAV:   7    -0.405521656963E+02   -0.25109E-06   -0.11875E-06  3240   0.667E-03
   1 F= -.40552166E+02 E0= -.40544307E+02  d E =-.157166E-01

the core state eigenenergies are
   1-  1s -16945.0385  2s  -2333.9894  2p  -2082.1218  3s   -374.6018  3p   -291.6076
       3d   -154.5831
   2-  1s -16945.0386  2s  -2333.9895  2p  -2082.1219  3s   -374.6019  3p   -291.6076
       3d   -154.5832
```

The ground state in LAK, on a 10×10×6 mesh, where the Fermi level is at 3.1189 eV. Its core levels, by atom, are:

```
       N       E                     dE             d eps       ncg     rms          rms(c)
DAV:  19     0.328201586047E+02    0.94987E-07   -0.11351E-09  1480   0.178E-04
   1 F= 0.32820159E+02 E0= 0.32828587E+02  d E =-.168562E-01

the core state eigenenergies are
   1-  1s -16961.7709  2s  -2342.6753  2p  -2091.7458  3s   -378.5038  3p   -295.3181
       3d   -157.8687
   2-  1s -16961.7709  2s  -2342.6754  2p  -2091.7459  3s   -378.5039  3p   -295.3181
       3d   -157.8687
```

A level's depth is the Fermi level less its own energy:

| Site | Shell | Depth in r²SCAN (eV) | Depth in LAK (eV) |
| --- | --- | --- | --- |
| Y1 | 3d | 157.562 | 160.988 |

Its holes are made in a supercell of 32 atoms, in which a hole's images lie at least 11.3 Å away. It has no gap, so the electron stays in the cell, at the Fermi level.

A hole in Y1's 3d shell, on a 4×4×4 mesh. The settings with the hole are below, and then the last cycles without it and with it.

```
ENCUT = 450
LREAL = Auto
NBANDS = 191
ISMEAR = 0
SIGMA = 0.1
METAGGA = R2SCAN
ICORELEVEL = 2
CLNT = 1
CLN = 3
CLL = 2
CLZ = 1
NELECT = 353.0

       N       E                     dE             d eps       ncg     rms          rms(c)
DAV:   7    -0.648796846693E+03   -0.84165E-04   -0.93610E-04  8960   0.840E-02    0.169E-01
DAV:   8    -0.648796876061E+03   -0.29368E-04   -0.25610E-04  6624   0.342E-02
   1 F= -.64879688E+03 E0= -.64865061E+03  d E =-.292527E+00
the core state eigenenergies are
   1-  1s -16945.0414  2s  -2333.9925  2p  -2082.1249  3s   -374.6044  3p   -291.6101
       3d   -154.5857

       N       E                     dE             d eps       ncg     rms          rms(c)
DAV:  15    -0.794078426404E+03   -0.16201E-05   -0.53512E-04  6400   0.374E-02    0.111E-01
DAV:  16    -0.794078424151E+03    0.22528E-05   -0.55146E-05  4808   0.185E-02
   1 F= -.79407842E+03 E0= -.79393293E+03  d E =-.290979E+00
```

VASP's list of core levels for the supercell without the hole has it at -154.5857 eV, and that run has its Fermi level at 2.9863 eV. So the hole adds (-793.933) − (-648.651) + (-154.586) − (2.986) = -302.854 eV to the level's depth.

| Site | Depth (eV) | Hole taken from | What it adds (eV) | Sum (eV) |
| --- | --- | --- | --- | --- |
| Y1 | 157.562 | Y1 | -302.854 | -145.292 |

### Sr, a competing phase

Within 0.02 Å its space group is Fm-3m, and its cell of 1 atom has these vectors in Å, which fix x, y and z: a₁ = (0.0000, 3.0277, 3.0277); a₂ = (3.0277, 0.0000, 3.0277); a₃ = (3.0277, 3.0277, 0.0000). Each atom's number in VASP's tables for this cell (a supercell has its own), its site and its fractional coordinates are:

```
  1 Sr1   0.00000 0.00000 0.00000
```

| Site | Atoms in the cell | Neighbours (within 1.2 times either atom's nearest, as they are or scaled by covalent radii, with no atom but hydrogen between; a cation among anions lists only those) |
| --- | --- | --- |
| Sr1 | 1 | 12 Sr at 4.28 Å |

The ground state in r²SCAN, on a 10×10×10 mesh, where the Fermi level is at 2.5375 eV. Its core levels, by atom, are:

```
       N       E                     dE             d eps       ncg     rms          rms(c)
DAV:   9    -0.198117830249E+02   -0.54745E-07   -0.28125E-08   920   0.117E-03
   1 F= -.19811783E+02 E0= -.19807488E+02  d E =-.858907E-02

the core state eigenenergies are
   1-  1s -16013.9751  2s  -2180.8562  2p  -1942.0546  3s   -340.3121  3p   -261.9636
       3d   -132.2208
```

The ground state in LAK, on a 10×10×10 mesh, where the Fermi level is at 2.5269 eV. Its core levels, by atom, are:

```
       N       E                     dE             d eps       ncg     rms          rms(c)
DAV:  20     0.150942517637E+02   -0.47819E-07   -0.28502E-08   832   0.171E-03
   1 F= 0.15094252E+02 E0= 0.15097750E+02  d E =-.699593E-02

the core state eigenenergies are
   1-  1s -16030.3318  2s  -2189.3466  2p  -1951.4543  3s   -344.2024  3p   -265.6409
       3d   -135.4107
```

A level's depth is the Fermi level less its own energy:

| Site | Shell | Depth in r²SCAN (eV) | Depth in LAK (eV) |
| --- | --- | --- | --- |
| Sr1 | 3d | 134.758 | 137.938 |

Its holes are made in a supercell of 27 atoms, in which a hole's images lie at least 12.8 Å away. It has no gap, so the electron stays in the cell, at the Fermi level.

A hole in Sr1's 3d shell, on a 3×3×3 mesh. The settings with the hole are below, and then the last cycles without it and with it.

```
ENCUT = 450
LREAL = Auto
NBANDS = 148
ISMEAR = 0
SIGMA = 0.1
METAGGA = R2SCAN
ICORELEVEL = 2
CLNT = 1
CLN = 3
CLL = 2
CLZ = 1
NELECT = 271.0

       N       E                     dE             d eps       ncg     rms          rms(c)
DAV:   7    -0.412367597677E+03   -0.55138E-04   -0.58243E-05  1392   0.186E-02    0.373E-02
DAV:   8    -0.412367623882E+03   -0.26205E-04   -0.18197E-05  1136   0.131E-02
   1 F= -.41236762E+03 E0= -.41225510E+03  d E =-.225049E+00
the core state eigenenergies are
   1-  1s -16014.8895  2s  -2181.7685  2p  -1942.9671  3s   -341.2218  3p   -262.8733
       3d   -133.1304

       N       E                     dE             d eps       ncg     rms          rms(c)
DAV:  12    -0.533130594046E+03    0.13997E-05   -0.29134E-04  1680   0.492E-02    0.313E-01
DAV:  13    -0.533130586603E+03    0.74435E-05   -0.71650E-05  1288   0.225E-02
   1 F= -.53313059E+03 E0= -.53302535E+03  d E =-.210470E+00
```

VASP's list of core levels for the supercell without the hole has it at -133.1304 eV, and that run has its Fermi level at 1.5931 eV. So the hole adds (-533.025) − (-412.255) + (-133.130) − (1.593) = -255.494 eV to the level's depth.

| Site | Depth (eV) | Hole taken from | What it adds (eV) | Sum (eV) |
| --- | --- | --- | --- | --- |
| Sr1 | 134.758 | Sr1 | -255.494 | -120.735 |

### Shifts

The mean of Al's sums in Y2Al, weighted by atoms, is -2.889 eV. So Al1's line lies at -2.808 − (-2.889) = +0.08 eV from it. The column without the hole is the same difference of the depths alone, and the error bar is how much that changes in LAK.

| Element | Reference | Mean of its sums (eV) |
| --- | --- | --- |
| Al | Y2Al | -2.889 |
| Sr | Sr | -120.735 |
| Y | Y2Al | -145.258 |

| Line | Phase | Site | Atoms | Reference | Shift (eV) | That shell's level, without the hole (eV) | Own hole |
| --- | --- | --- | --- | --- | --- | --- | --- |
| Al 2p | F2-1 | Al1 | 1 | Y2Al | +0.08 ± <0.01 | +0.17 | no |
| Al 2p | F2-1 | Al2 | 1 | Y2Al | +0.10 ± <0.01 | +0.19 | no |
| Al 2p | F2-1 | Al3 | 1 | Y2Al | -0.01 ± 0.01 | +0.09 | yes |
| Al 2p | F2-1 | Al4 | 1 | Y2Al | +0.05 ± <0.01 | +0.14 | no |
| Sr 3d | F2-1 | Sr1 | 1 | Sr | -0.53 ± 0.08 | -0.41 | no |
| Sr 3d | F2-1 | Sr2 | 1 | Sr | -0.89 ± 0.07 | -0.85 | yes |
| Sr 3d | F2-1 | Sr3 | 1 | Sr | -0.79 ± 0.11 | -0.67 | yes |
| Y 3d | F2-1 | Y1 | 1 | Y2Al | +0.07 ± 0.05 | +0.00 | no |
| Y 3d | F2-1 | Y2 | 1 | Y2Al | +0.06 ± 0.06 | -0.01 | no |
| Y 3d | F2-1 | Y3 | 1 | Y2Al | +0.22 ± 0.05 | +0.26 | no |
| Y 3d | F2-1 | Y4 | 1 | Y2Al | +0.09 ± 0.06 | +0.02 | yes |
| Y 3d | F2-1 | Y5 | 1 | Y2Al | +0.53 ± 0.06 | +0.57 | yes |
| Y 3d | F2-1 | Y6 | 1 | Y2Al | -0.08 ± 0.06 | -0.15 | no |
| Y 3d | F2-1 | Y7 | 1 | Y2Al | -0.12 ± 0.07 | -0.19 | no |
| Y 3d | F2-1 | Y8 | 1 | Y2Al | -0.06 ± 0.06 | -0.13 | no |
| Y 3d | F2-1 | Y9 | 1 | Y2Al | +0.13 ± 0.03 | +0.06 | no |
| Y 3d | F2-1 | Y10 | 1 | Y2Al | +0.10 ± 0.04 | +0.03 | no |
| Y 3d | F2-1 | Y11 | 1 | Y2Al | -0.18 ± 0.06 | -0.24 | no |
| Y 3d | F2-1 | Y12 | 1 | Y2Al | +0.10 ± 0.07 | +0.03 | no |
| Y 3d | F2-1 | Y13 | 1 | Y2Al | +0.10 ± 0.07 | +0.04 | no |
| Y 3d | Y2Al | Y1 | 4 | Y2Al | +0.07 ± 0.02 | +0.07 | no |
| Y 3d | Y2Al | Y2 | 4 | Y2Al | -0.07 ± 0.02 | -0.07 | yes |
| Y 3d | Y | Y1 | 2 | Y2Al | -0.03 ± 0.08 | -0.05 | yes |

The spacing of two elements' lines needs no valence top, and no correction for images while both holes stay compact, so its change from a competing phase is the surer mark. Its error bar is how much the same change, taken from the depths alone, differs in LAK.

| Lines | Phase | Competing phase | Difference of the mean sums (eV) | The same in the competing phase (eV) | Change (eV) |
| --- | --- | --- | --- | --- | --- |
| Y 3d − Al 2p | F2-1 | Y2Al | -142.349 | -142.370 | +0.02 ± 0.06 |

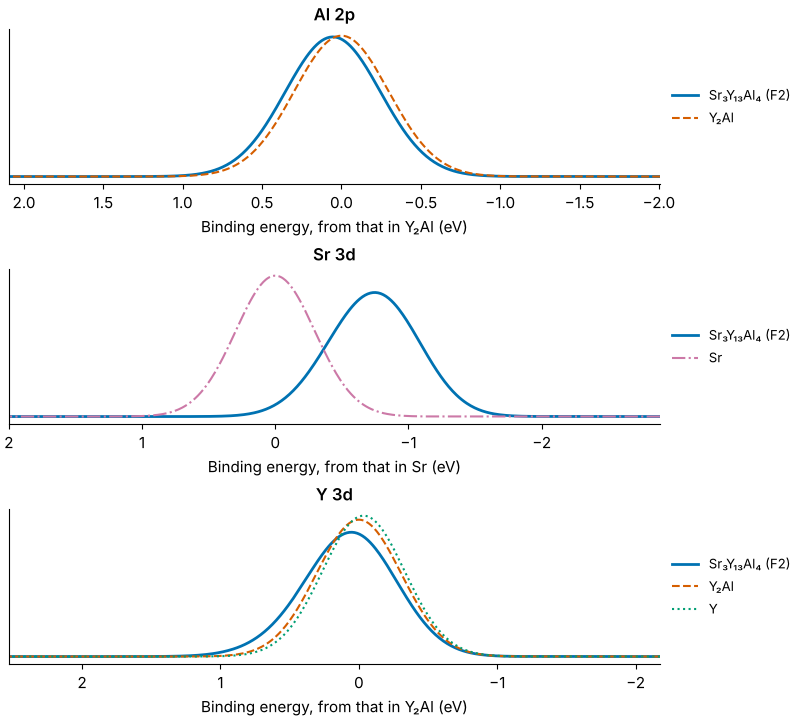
The core-level photoemission lines of Sr3Y13Al4 (F2) and of its competing phases, with a core hole, in r²SCAN. Each crystal's energies are counted from its own valence top, or Fermi level if it has no gap, so unless both are metals, an offset between two crystals' lines includes the difference between those zeros. Each panel's zero is the mean line of the phase that its axis names. Lines are drawn 0.7 eV wide, without spin–orbit partners or satellites.

### Wall times

Each is the whole time from the start to the converged result. Like runs can differ several times over from one machine to another.

```
VASP, r²SCAN, core levels, Sr3Y13Al4 (F2-1), 20 atoms, 500 eV, 9×5×2 k-points: 77.7 min on 16 virtual CPU cores (AMD EPYC)
VASP, LAK, core levels, Sr3Y13Al4 (F2-1), 20 atoms, 500 eV, 9×5×2 k-points: 100.9 min on 16 virtual CPU cores (AMD EPYC)
VASP, r²SCAN, ground state and a hole in Al3's 2p, Sr3Y13Al4 (F2-1), 100 atoms, 450 eV, 3×3×2 k-points: 292.1 min on 16 virtual CPU cores (AMD EPYC)
VASP, r²SCAN, ground state and a hole in Sr2's 3d, Sr3Y13Al4 (F2-1), 100 atoms, 450 eV, 3×3×2 k-points: 148.0 min on 16 virtual CPU cores (AMD EPYC)
VASP, r²SCAN, ground state and a hole in Sr3's 3d, Sr3Y13Al4 (F2-1), 100 atoms, 450 eV, 3×3×2 k-points: 229.2 min on 16 virtual CPU cores (AMD EPYC)
VASP, r²SCAN, ground state and a hole in Y4's 3d, Sr3Y13Al4 (F2-1), 100 atoms, 450 eV, 3×3×2 k-points: 264.6 min on 16 virtual CPU cores (AMD EPYC)
VASP, r²SCAN, ground state and a hole in Y5's 3d, Sr3Y13Al4 (F2-1), 100 atoms, 450 eV, 3×3×2 k-points: 172.9 min on 16 virtual CPU cores (AMD EPYC)
VASP, r²SCAN, core levels, Y2Al, 12 atoms, 500 eV, 7×5×4 k-points: 1.0 min on 16 virtual CPU cores (AMD EPYC)
VASP, LAK, core levels, Y2Al, 12 atoms, 500 eV, 7×5×4 k-points: 1.2 min on 16 virtual CPU cores (AMD EPYC)
VASP, r²SCAN, ground state and a hole in Al1's 2p, Y2Al, 48 atoms, 450 eV, 4×4×3 k-points: 36.4 min on 16 virtual CPU cores (AMD EPYC)
VASP, r²SCAN, ground state and a hole in Y2's 3d, Y2Al, 48 atoms, 450 eV, 4×4×3 k-points: 21.6 min on 16 virtual CPU cores (AMD EPYC)
VASP, r²SCAN, core levels, Y, 2 atoms, 500 eV, 10×10×6 k-points: 0.32 min on 16 virtual CPU cores (AMD EPYC)
VASP, LAK, core levels, Y, 2 atoms, 500 eV, 10×10×6 k-points: 0.53 min on 16 virtual CPU cores (AMD EPYC)
VASP, r²SCAN, ground state and a hole in Y1's 3d, Y, 32 atoms, 450 eV, 4×4×4 k-points: 11.4 min on 16 virtual CPU cores (AMD EPYC)
VASP, r²SCAN, core levels, Sr, 1 atoms, 500 eV, 10×10×10 k-points: 0.17 min on 16 virtual CPU cores (AMD EPYC)
VASP, LAK, core levels, Sr, 1 atoms, 500 eV, 10×10×10 k-points: 0.27 min on 16 virtual CPU cores (AMD EPYC)
VASP, r²SCAN, ground state and a hole in Sr1's 3d, Sr, 27 atoms, 450 eV, 3×3×3 k-points: 3.4 min on 16 virtual CPU cores (AMD EPYC)
```

## Valence photoemission of Sr3Y13Al4, polymorph F2

An X-ray ejects a valence electron from close to a nucleus, where its orbital is much as in the free atom. So the spectrum is the density of filled states, with each element's s, p, d and f parts weighted by that atomic shell's cross-section: I(E) = Σ (σ/s) × D(E), with s the share that is explained below. The weights fall at different rates as the photons harden, so two photon energies tell the orbitals apart.

The states are from r²SCAN, at a cutoff of 500 eV, on the structure that r²SCAN+rVV10 relaxed, and are repeated in LAK, a meta-GGA of another design, for an error bar. Their energies are Kohn–Sham levels, which put localised bands at too small a binding energy. Spin–orbit splitting, satellites, lifetimes and the angle of emission are left out. Spectra are broadened to 0.6 eV at half height.

A cross-section is for a whole electron, while D(E) counts only the part of each state that lies inside the atoms' spheres. So each cross-section is divided by the share of the free atom's orbital that lies inside the same sphere. That is rough where the share is small, as for a cation's empty outer shells.

Nothing bound by more than 34 eV is shown.

Ordering of polymorph F2: F2-1, Cm, 20 atoms, standing for orderings with 97% of the polymorph's weight at 300 K. Taken as metals: Sr3Y13Al4, Y2Al, Y, Sr.

For reference, Y2Al, Y and Sr are relaxed in the same way and put through the same calculation. They made up the lowest mixture of competing phases at 0 K in the learned potential of the structure search. DFT may favour another mixture, so a sample that split could hold other phases, with other spectra.

The cross-sections are calculated for free atoms in their ground configurations, in the Hartree–Fock–Slater model, without relativity. For each electron of a shell l they are σ = (4π²αω/3)[l R(l − 1)² + (l + 1) R(l + 1)²]/(2l + 1), with R the radial dipole integral to the continuum. Each orbital is given the cross-section of the element's outermost shell of that kind. Where the filled s or p shell beneath is in the valence too, states within 6 eV of that deep band's peak are given the deep shell's cross-section instead. A d or f part with no such shell in the valence is mostly the neighbours' tails, and gets no weight.

| Shell | Level in the free atom (eV) | Barns per electron at 1.5 keV | Barns per electron at 6 keV | Radius set for the sphere (Å) | Share inside it |
| --- | --- | --- | --- | --- | --- |
| Al 3s | -10.1 | 357 | 10.2 | 1.21 | 0.498 |
| Al 3p | -4.9 | 43.9 | 0.338 | 1.21 | 0.254 |
| Sr 5s | -5.0 | 171 | 10.7 | 1.45 | 0.14 |
| Sr 5p | -2.9 | 72.1 | 2.2 | 1.45 | 0.0359 |
| Sr 4p | -27.7 | 1700 | 52.2 | 1.45 | 0.968 |
| Sr 4d | -4.0 | 280 | 2.1 | 1.45 | 0.616 |
| Y 5s | -5.5 | 206 | 13 | 1.45 | 0.189 |
| Y 5p | -3.1 | 89.2 | 2.83 | 1.45 | 0.0513 |
| Y 4p | -32.6 | 2000 | 63.6 | 1.45 | 0.981 |
| Y 4d | -5.6 | 428 | 3.37 | 1.45 | 0.743 |

### Sr3Y13Al4, polymorph F2, ordering F2-1

In r²SCAN, on a 10×6×2 mesh, the Fermi level is at 3.5181 eV. The settings and the last cycles are below, and then, as a sample of VASP's projections, those of the highest filled band at the first k-point. The atoms are 4 Al, 3 Sr, 13 Y, in that order.

```
ENCUT = 500
ISMEAR = 0
SIGMA = 0.1
METAGGA = R2SCAN
LORBIT = 1
RWIGS = 1.21 1.45 1.45

       N       E                     dE             d eps       ncg     rms          rms(c)
DAV:  53    -0.352933389273E+03    0.25913E-05   -0.33432E-04 16600   0.482E-02    0.301E-01
DAV:  54    -0.352933377066E+03    0.12207E-04   -0.33451E-05  9680   0.180E-02
   1 F= -.35293338E+03 E0= -.35287799E+03  d E =-.110778E+00

band    91 # energy    3.51188956 # occ.  1.06946731
ion      s     py     pz     px    dxy    dyz    dz2    dxz  x2-y2  fy3x2   fxyz   fyz2    fz3   fxz2   fzx2    fx3    tot
    1  0.000  0.000  0.005  0.001  0.000  0.000  0.000  0.000  0.000  0.000  0.000  0.000  0.000  0.000  0.000  0.000  0.006
    2  0.000  0.000  0.001  0.002  0.000  0.000  0.001  0.000  0.000  0.000  0.000  0.000  0.000  0.000  0.000  0.000  0.004
    3  0.000  0.000  0.002  0.000  0.000  0.000  0.001  0.000  0.000  0.000  0.000  0.000  0.000  0.000  0.000  0.000  0.002
    4  0.000  0.000  0.000  0.000  0.000  0.000  0.002  0.000  0.000  0.000  0.000  0.000  0.000  0.000  0.000  0.000  0.003
    5  0.000  0.000  0.000  0.000  0.000  0.000  0.001  0.002  0.000  0.000  0.000  0.000  0.000  0.000  0.000  0.000  0.003
    6  0.000  0.000  0.000  0.000  0.000  0.000  0.001  0.000  0.000  0.000  0.000  0.000  0.000  0.000  0.000  0.000  0.002
    7  0.000  0.000  0.001  0.003  0.000  0.000  0.000  0.004  0.000  0.000  0.000  0.000  0.000  0.000  0.000  0.000  0.008
    8  0.001  0.000  0.001  0.001  0.000  0.000  0.004  0.008  0.001  0.000  0.000  0.000  0.000  0.000  0.000  0.000  0.016
    9  0.000  0.000  0.003  0.000  0.000  0.000  0.018  0.000  0.002  0.000  0.000  0.000  0.000  0.000  0.000  0.000  0.024
   10  0.000  0.000  0.003  0.000  0.000  0.000  0.009  0.000  0.003  0.000  0.000  0.000  0.000  0.000  0.000  0.000  0.015
   11  0.000  0.000  0.001  0.004  0.000  0.000  0.029  0.003  0.015  0.000  0.000  0.000  0.000  0.000  0.000  0.000  0.053
   12  0.001  0.000  0.000  0.004  0.000  0.000  0.007  0.004  0.001  0.000  0.000  0.000  0.000  0.000  0.000  0.000  0.018
   13  0.000  0.000  0.000  0.001  0.000  0.000  0.005  0.001  0.001  0.000  0.000  0.000  0.000  0.000  0.000  0.000  0.009
   14  0.000  0.000  0.000  0.000  0.000  0.000  0.001  0.000  0.000  0.000  0.000  0.000  0.000  0.000  0.000  0.000  0.003
   15  0.000  0.000  0.001  0.002  0.000  0.000  0.033  0.001  0.012  0.000  0.000  0.000  0.000  0.000  0.000  0.000  0.050
   16  0.001  0.000  0.000  0.000  0.000  0.000  0.045  0.013  0.013  0.000  0.000  0.000  0.000  0.000  0.000  0.000  0.071
   17  0.000  0.000  0.000  0.000  0.000  0.000  0.022  0.028  0.013  0.000  0.000  0.000  0.000  0.000  0.000  0.000  0.063
   18  0.000  0.000  0.001  0.000  0.000  0.000  0.000  0.000  0.002  0.000  0.000  0.000  0.000  0.000  0.000  0.000  0.004
   19  0.000  0.000  0.001  0.001  0.000  0.000  0.001  0.001  0.005  0.000  0.000  0.000  0.000  0.000  0.000  0.000  0.009
   20  0.000  0.000  0.000  0.006  0.000  0.000  0.015  0.008  0.008  0.000  0.000  0.000  0.000  0.000  0.000  0.000  0.038
tot    0.003  0.000  0.021  0.027  0.000  0.000  0.197  0.073  0.077  0.000  0.000  0.000  0.001  0.001  0.000  0.001  0.401
```

In LAK, on a 10×6×2 mesh, the Fermi level is at 3.6356 eV. The settings and the last cycles are below, and then, as a sample of VASP's projections, those of the highest filled band at the first k-point. The atoms are 4 Al, 3 Sr, 13 Y, in that order.

```
ENCUT = 500
ISMEAR = 0
SIGMA = 0.1
METAGGA = LAK
LORBIT = 1
RWIGS = 1.21 1.45 1.45

       N       E                     dE             d eps       ncg     rms          rms(c)
DAV:  59     0.244220049693E+03   -0.86868E-04   -0.11026E-04 11840   0.358E-02    0.518E-01
DAV:  60     0.244220058102E+03    0.84089E-05   -0.14217E-05  8272   0.138E-02
   1 F= 0.24422006E+03 E0= 0.24426999E+03  d E =-.998732E-01

band    90 # energy    3.63000567 # occ.  1.06346582
ion      s     py     pz     px    dxy    dyz    dz2    dxz  x2-y2  fy3x2   fxyz   fyz2    fz3   fxz2   fzx2    fx3    tot
    1  0.000  0.000  0.003  0.001  0.000  0.000  0.003  0.000  0.000  0.000  0.000  0.000  0.000  0.000  0.000  0.000  0.008
    2  0.000  0.000  0.000  0.000  0.000  0.000  0.001  0.000  0.000  0.000  0.000  0.000  0.000  0.000  0.000  0.000  0.002
    3  0.000  0.000  0.003  0.001  0.000  0.000  0.001  0.000  0.000  0.000  0.000  0.000  0.000  0.000  0.000  0.000  0.005
    4  0.000  0.000  0.000  0.001  0.000  0.000  0.000  0.000  0.000  0.000  0.000  0.000  0.000  0.000  0.000  0.000  0.001
    5  0.000  0.000  0.000  0.000  0.000  0.000  0.004  0.000  0.002  0.000  0.000  0.000  0.000  0.000  0.000  0.000  0.006
    6  0.000  0.000  0.000  0.000  0.000  0.000  0.003  0.000  0.001  0.000  0.000  0.000  0.000  0.000  0.000  0.000  0.005
    7  0.001  0.000  0.001  0.000  0.000  0.000  0.000  0.001  0.002  0.000  0.000  0.000  0.000  0.000  0.000  0.000  0.005
    8  0.000  0.000  0.000  0.000  0.000  0.000  0.002  0.000  0.000  0.000  0.000  0.000  0.000  0.000  0.000  0.000  0.004
    9  0.000  0.000  0.000  0.001  0.000  0.000  0.000  0.001  0.000  0.000  0.000  0.000  0.000  0.000  0.000  0.000  0.003
   10  0.000  0.000  0.007  0.000  0.000  0.000  0.009  0.000  0.001  0.000  0.000  0.000  0.000  0.000  0.000  0.000  0.018
   11  0.000  0.000  0.005  0.000  0.000  0.000  0.039  0.000  0.009  0.000  0.000  0.000  0.000  0.000  0.000  0.000  0.054
   12  0.000  0.000  0.001  0.000  0.000  0.000  0.009  0.003  0.006  0.000  0.000  0.000  0.000  0.000  0.000  0.000  0.021
   13  0.001  0.000  0.001  0.000  0.000  0.000  0.013  0.003  0.003  0.000  0.000  0.000  0.000  0.000  0.000  0.000  0.022
   14  0.000  0.000  0.001  0.001  0.000  0.000  0.012  0.003  0.005  0.000  0.000  0.000  0.000  0.000  0.000  0.000  0.022
   15  0.000  0.000  0.001  0.002  0.000  0.000  0.004  0.000  0.002  0.000  0.000  0.000  0.000  0.001  0.000  0.000  0.010
   16  0.000  0.000  0.000  0.000  0.000  0.000  0.002  0.001  0.000  0.000  0.000  0.000  0.000  0.000  0.000  0.000  0.003
   17  0.001  0.000  0.000  0.000  0.000  0.000  0.077  0.037  0.024  0.000  0.000  0.000  0.000  0.000  0.000  0.000  0.139
   18  0.000  0.000  0.000  0.000  0.000  0.000  0.014  0.003  0.004  0.000  0.000  0.000  0.000  0.000  0.000  0.000  0.022
   19  0.000  0.000  0.000  0.001  0.000  0.000  0.032  0.002  0.008  0.000  0.000  0.000  0.000  0.000  0.000  0.000  0.044
   20  0.000  0.000  0.000  0.001  0.000  0.000  0.014  0.000  0.000  0.000  0.000  0.000  0.000  0.000  0.000  0.000  0.015
tot    0.005  0.000  0.025  0.010  0.000  0.000  0.240  0.056  0.068  0.000  0.000  0.000  0.001  0.001  0.000  0.001  0.408
```

The filled states of r²SCAN, per eV and atom, summed from VASP's projections with a Gaussian of standard deviation 0.15 eV, and the two spectra in barns per eV and atom, are below. Rows with next to no filled states are left out.

| Binding energy (eV) | Al s | Al p | Al d | Sr s | Sr p | Sr d | Y s | Y p | Y d | At 1.5 keV | At 6 keV |
| --- | --- | --- | --- | --- | --- | --- | --- | --- | --- | --- | --- |
| -0.4 | 0.000 | 0.000 | 0.000 | 0.000 | 0.000 | 0.000 | 0.000 | 0.000 | 0.002 | 18.2 | 0.316 |
| -0.2 | 0.000 | 0.002 | 0.000 | 0.000 | 0.001 | 0.003 | 0.001 | 0.005 | 0.033 | 62.6 | 1.1 |
| 0.0 | 0.001 | 0.011 | 0.002 | 0.001 | 0.004 | 0.012 | 0.004 | 0.021 | 0.142 | 139 | 2.48 |
| 0.2 | 0.001 | 0.022 | 0.003 | 0.002 | 0.006 | 0.020 | 0.009 | 0.038 | 0.248 | 212 | 3.85 |
| 0.4 | 0.002 | 0.025 | 0.004 | 0.003 | 0.006 | 0.021 | 0.012 | 0.040 | 0.268 | 247 | 4.58 |
| 0.6 | 0.002 | 0.026 | 0.004 | 0.003 | 0.005 | 0.019 | 0.014 | 0.034 | 0.257 | 248 | 4.68 |
| 0.8 | 0.003 | 0.030 | 0.004 | 0.004 | 0.005 | 0.016 | 0.016 | 0.030 | 0.246 | 233 | 4.52 |
| 1.0 | 0.003 | 0.035 | 0.003 | 0.004 | 0.004 | 0.012 | 0.016 | 0.026 | 0.207 | 211 | 4.29 |
| 1.2 | 0.003 | 0.042 | 0.002 | 0.005 | 0.004 | 0.009 | 0.016 | 0.024 | 0.167 | 192 | 4.17 |
| 1.4 | 0.003 | 0.053 | 0.001 | 0.006 | 0.004 | 0.007 | 0.019 | 0.025 | 0.154 | 180 | 4.2 |
| 1.6 | 0.003 | 0.053 | 0.001 | 0.006 | 0.003 | 0.005 | 0.023 | 0.025 | 0.138 | 162 | 4.12 |
| 1.8 | 0.003 | 0.035 | 0.001 | 0.005 | 0.003 | 0.003 | 0.024 | 0.019 | 0.087 | 135 | 3.77 |
| 2.0 | 0.003 | 0.024 | 0.001 | 0.004 | 0.002 | 0.002 | 0.023 | 0.014 | 0.052 | 110 | 3.45 |
| 2.2 | 0.006 | 0.023 | 0.000 | 0.004 | 0.002 | 0.002 | 0.026 | 0.013 | 0.045 | 102 | 3.47 |
| 2.4 | 0.008 | 0.030 | 0.000 | 0.004 | 0.002 | 0.002 | 0.033 | 0.014 | 0.047 | 103 | 3.71 |
| 2.6 | 0.009 | 0.030 | 0.000 | 0.004 | 0.002 | 0.001 | 0.036 | 0.014 | 0.044 | 98.8 | 3.7 |
| 2.8 | 0.007 | 0.020 | 0.000 | 0.003 | 0.001 | 0.001 | 0.030 | 0.011 | 0.027 | 83.8 | 3.29 |
| 3.0 | 0.004 | 0.016 | 0.000 | 0.003 | 0.001 | 0.000 | 0.025 | 0.008 | 0.017 | 66 | 2.75 |
| 3.2 | 0.003 | 0.011 | 0.000 | 0.003 | 0.001 | 0.000 | 0.022 | 0.007 | 0.010 | 51.2 | 2.26 |
| 3.4 | 0.003 | 0.007 | 0.000 | 0.002 | 0.000 | 0.000 | 0.018 | 0.005 | 0.005 | 38.5 | 1.79 |
| 3.6 | 0.002 | 0.004 | 0.000 | 0.002 | 0.000 | 0.000 | 0.014 | 0.003 | 0.003 | 26.2 | 1.26 |
| 3.8 | 0.001 | 0.002 | 0.000 | 0.001 | 0.000 | 0.000 | 0.007 | 0.001 | 0.001 | 15.2 | 0.733 |
| 4.0 | 0.001 | 0.000 | 0.000 | 0.000 | 0.000 | 0.000 | 0.001 | 0.000 | 0.000 | 9.64 | 0.394 |
| 4.2 | 0.007 | 0.000 | 0.000 | 0.000 | 0.000 | 0.000 | 0.000 | 0.001 | 0.001 | 15 | 0.44 |
| 4.4 | 0.028 | 0.000 | 0.000 | 0.000 | 0.000 | 0.000 | 0.000 | 0.003 | 0.007 | 30.8 | 0.845 |
| 4.6 | 0.053 | 0.001 | 0.000 | 0.000 | 0.000 | 0.000 | 0.002 | 0.005 | 0.013 | 47.8 | 1.33 |
| 4.8 | 0.058 | 0.001 | 0.000 | 0.000 | 0.000 | 0.000 | 0.003 | 0.006 | 0.013 | 54.7 | 1.56 |
| 5.0 | 0.042 | 0.001 | 0.000 | 0.000 | 0.000 | 0.000 | 0.003 | 0.005 | 0.008 | 52.9 | 1.58 |
| 5.2 | 0.043 | 0.001 | 0.000 | 0.000 | 0.000 | 0.000 | 0.005 | 0.005 | 0.006 | 53.2 | 1.67 |
| 5.4 | 0.051 | 0.001 | 0.000 | 0.000 | 0.000 | 0.000 | 0.007 | 0.006 | 0.005 | 58.9 | 1.92 |
| 5.6 | 0.059 | 0.001 | 0.000 | 0.000 | 0.000 | 0.000 | 0.009 | 0.007 | 0.005 | 63.4 | 2.13 |
| 5.8 | 0.055 | 0.001 | 0.000 | 0.000 | 0.000 | 0.000 | 0.010 | 0.007 | 0.004 | 60 | 2.07 |
| 6.0 | 0.042 | 0.001 | 0.000 | 0.000 | 0.000 | 0.000 | 0.009 | 0.004 | 0.003 | 48.8 | 1.73 |
| 6.2 | 0.027 | 0.000 | 0.000 | 0.000 | 0.000 | 0.000 | 0.007 | 0.002 | 0.002 | 34.7 | 1.27 |
| 6.4 | 0.018 | 0.000 | 0.000 | 0.000 | 0.000 | 0.000 | 0.006 | 0.001 | 0.001 | 21.7 | 0.818 |
| 6.6 | 0.007 | 0.000 | 0.000 | 0.000 | 0.000 | 0.000 | 0.002 | 0.000 | 0.000 | 11 | 0.425 |
| 6.8 | 0.001 | 0.000 | 0.000 | 0.000 | 0.000 | 0.000 | 0.000 | 0.000 | 0.000 | 3.98 | 0.155 |
| 18.0 | 0.000 | 0.000 | 0.000 | 0.000 | 0.001 | 0.000 | 0.000 | 0.000 | 0.000 | 79.5 | 2.44 |
| 18.2 | 0.000 | 0.000 | 0.000 | 0.000 | 0.047 | 0.000 | 0.000 | 0.000 | 0.000 | 357 | 10.9 |
| 18.4 | 0.000 | 0.000 | 0.000 | 0.000 | 0.453 | 0.000 | 0.000 | 0.000 | 0.000 | 952 | 29.2 |
| 18.6 | 0.000 | 0.000 | 0.000 | 0.000 | 1.153 | 0.000 | 0.000 | 0.000 | 0.000 | 1580 | 48.6 |
| 18.8 | 0.000 | 0.000 | 0.000 | 0.000 | 1.197 | 0.000 | 0.000 | 0.000 | 0.000 | 1750 | 53.7 |
| 19.0 | 0.000 | 0.000 | 0.000 | 0.000 | 0.848 | 0.000 | 0.000 | 0.000 | 0.000 | 1370 | 41.9 |
| 19.2 | 0.000 | 0.000 | 0.000 | 0.000 | 0.354 | 0.000 | 0.000 | 0.000 | 0.000 | 760 | 23.3 |
| 19.4 | 0.000 | 0.000 | 0.000 | 0.000 | 0.052 | 0.000 | 0.000 | 0.000 | 0.000 | 287 | 8.8 |
| 19.6 | 0.000 | 0.000 | 0.000 | 0.000 | 0.002 | 0.000 | 0.000 | 0.000 | 0.000 | 69 | 2.12 |
| 22.8 | 0.000 | 0.000 | 0.000 | 0.000 | 0.000 | 0.000 | 0.000 | 0.029 | 0.000 | 679 | 21.6 |
| 23.0 | 0.000 | 0.000 | 0.000 | 0.000 | 0.000 | 0.000 | 0.000 | 0.548 | 0.000 | 2460 | 78.4 |
| 23.2 | 0.000 | 0.000 | 0.000 | 0.000 | 0.000 | 0.000 | 0.000 | 2.730 | 0.000 | 5580 | 178 |
| 23.4 | 0.000 | 0.000 | 0.000 | 0.000 | 0.000 | 0.000 | 0.000 | 5.102 | 0.000 | 8320 | 265 |
| 23.6 | 0.000 | 0.000 | 0.000 | 0.000 | 0.000 | 0.000 | 0.000 | 5.081 | 0.000 | 8560 | 273 |
| 23.8 | 0.000 | 0.000 | 0.000 | 0.000 | 0.000 | 0.000 | 0.000 | 3.122 | 0.000 | 6340 | 202 |
| 24.0 | 0.000 | 0.000 | 0.000 | 0.000 | 0.000 | 0.000 | 0.000 | 1.397 | 0.000 | 3510 | 112 |
| 24.2 | 0.000 | 0.000 | 0.000 | 0.000 | 0.000 | 0.000 | 0.000 | 0.408 | 0.000 | 1460 | 46.6 |
| 24.4 | 0.000 | 0.000 | 0.000 | 0.000 | 0.000 | 0.000 | 0.000 | 0.035 | 0.000 | 434 | 13.8 |
| 24.6 | 0.000 | 0.000 | 0.000 | 0.000 | 0.000 | 0.000 | 0.000 | 0.001 | 0.000 | 83.8 | 2.67 |

The peaks at 1.5 keV are below. A peak's place in LAK is the energy that has the same share of the electrons above it.

| Phase | Binding energy (eV) | In LAK (eV) | Height (b/eV per atom) | Made of |
| --- | --- | --- | --- | --- |
| F2-1 | 0.5 ± <0.1 | 0.5 | 251 | Y d 58%, Y p 25% |
| F2-1 | 5.6 ± 0.4 | 6.0 | 63.4 | Al s 61%, Y p 18%, Y s 15% |
| F2-1 | 18.8 ± 0.1 | 18.9 | 1750 | Sr p 100% |
| F2-1 | 23.5 ± 0.2 | 23.7 | 8820 | Y p 100% |

### Y2Al, a competing phase

In r²SCAN, on a 7×6×4 mesh, the Fermi level is at 4.2046 eV. The settings and the last cycles are below, and then, as a sample of VASP's projections, those of the highest filled band at the first k-point. The atoms are 4 Al, 8 Y, in that order.

```
ENCUT = 500
ISMEAR = 0
SIGMA = 0.1
METAGGA = R2SCAN
LORBIT = 1
RWIGS = 1.21 1.45

       N       E                     dE             d eps       ncg     rms          rms(c)
DAV:   5    -0.193479466309E+03    0.25988E-04   -0.93226E-04  7400   0.108E-01    0.139E-01
DAV:   6    -0.193479467034E+03   -0.72561E-06   -0.51648E-05  5864   0.268E-02
   1 F= -.19347947E+03 E0= -.19345726E+03  d E =-.444117E-01

band    52 # energy    4.12248673 # occ.  1.75447621
ion      s     py     pz     px    dxy    dyz    dz2    dxz  x2-y2  fy3x2   fxyz   fyz2    fz3   fxz2   fzx2    fx3    tot
    1  0.000  0.002  0.000  0.000  0.001  0.002  0.000  0.000  0.000  0.000  0.000  0.000  0.000  0.000  0.000  0.000  0.006
    2  0.000  0.002  0.000  0.000  0.001  0.002  0.000  0.000  0.000  0.000  0.000  0.000  0.000  0.000  0.000  0.000  0.006
    3  0.000  0.002  0.000  0.000  0.001  0.002  0.000  0.000  0.000  0.000  0.000  0.000  0.000  0.000  0.000  0.000  0.006
    4  0.000  0.002  0.000  0.000  0.001  0.002  0.000  0.000  0.000  0.000  0.000  0.000  0.000  0.000  0.000  0.000  0.006
    5  0.000  0.004  0.000  0.000  0.041  0.007  0.000  0.000  0.000  0.000  0.000  0.000  0.000  0.000  0.000  0.000  0.053
    6  0.000  0.004  0.000  0.000  0.041  0.007  0.000  0.000  0.000  0.000  0.000  0.000  0.000  0.000  0.000  0.000  0.053
    7  0.000  0.004  0.000  0.000  0.041  0.007  0.000  0.000  0.000  0.000  0.000  0.000  0.000  0.000  0.000  0.000  0.053
    8  0.000  0.004  0.000  0.000  0.041  0.007  0.000  0.000  0.000  0.000  0.000  0.000  0.000  0.000  0.000  0.000  0.053
    9  0.000  0.004  0.000  0.000  0.024  0.029  0.000  0.000  0.000  0.000  0.000  0.000  0.000  0.000  0.000  0.000  0.057
   10  0.000  0.004  0.000  0.000  0.024  0.029  0.000  0.000  0.000  0.000  0.000  0.000  0.000  0.000  0.000  0.000  0.057
   11  0.000  0.004  0.000  0.000  0.024  0.029  0.000  0.000  0.000  0.000  0.000  0.000  0.000  0.000  0.000  0.000  0.057
   12  0.000  0.004  0.000  0.000  0.024  0.029  0.000  0.000  0.000  0.000  0.000  0.000  0.000  0.000  0.000  0.000  0.057
tot    0.000  0.042  0.000  0.000  0.266  0.153  0.000  0.000  0.000  0.000  0.000  0.001  0.000  0.000  0.000  0.000  0.462
```

In LAK, on a 7×6×4 mesh, the Fermi level is at 4.3832 eV. The settings and the last cycles are below, and then, as a sample of VASP's projections, those of the highest filled band at the first k-point. The atoms are 4 Al, 8 Y, in that order.

```
ENCUT = 500
ISMEAR = 0
SIGMA = 0.1
METAGGA = LAK
LORBIT = 1
RWIGS = 1.21 1.45

       N       E                     dE             d eps       ncg     rms          rms(c)
DAV:   9     0.115524016402E+03   -0.11889E-03   -0.42291E-06  3648   0.110E-02    0.137E-02
DAV:  10     0.115524007839E+03   -0.85633E-05   -0.17308E-06  3643   0.634E-03
   1 F= 0.11552401E+03 E0= 0.11554456E+03  d E =-.410991E-01

band    52 # energy    4.29877800 # occ.  1.76729912
ion      s     py     pz     px    dxy    dyz    dz2    dxz  x2-y2  fy3x2   fxyz   fyz2    fz3   fxz2   fzx2    fx3    tot
    1  0.000  0.002  0.000  0.000  0.002  0.002  0.000  0.000  0.000  0.000  0.000  0.000  0.000  0.000  0.000  0.000  0.006
    2  0.000  0.002  0.000  0.000  0.002  0.002  0.000  0.000  0.000  0.000  0.000  0.000  0.000  0.000  0.000  0.000  0.006
    3  0.000  0.002  0.000  0.000  0.002  0.002  0.000  0.000  0.000  0.000  0.000  0.000  0.000  0.000  0.000  0.000  0.006
    4  0.000  0.002  0.000  0.000  0.002  0.002  0.000  0.000  0.000  0.000  0.000  0.000  0.000  0.000  0.000  0.000  0.006
    5  0.000  0.004  0.000  0.000  0.042  0.007  0.000  0.000  0.000  0.000  0.000  0.000  0.000  0.000  0.000  0.000  0.053
    6  0.000  0.004  0.000  0.000  0.042  0.007  0.000  0.000  0.000  0.000  0.000  0.000  0.000  0.000  0.000  0.000  0.053
    7  0.000  0.004  0.000  0.000  0.042  0.007  0.000  0.000  0.000  0.000  0.000  0.000  0.000  0.000  0.000  0.000  0.053
    8  0.000  0.004  0.000  0.000  0.042  0.007  0.000  0.000  0.000  0.000  0.000  0.000  0.000  0.000  0.000  0.000  0.053
    9  0.000  0.004  0.000  0.000  0.024  0.028  0.000  0.000  0.000  0.000  0.000  0.000  0.000  0.000  0.000  0.000  0.056
   10  0.000  0.004  0.000  0.000  0.024  0.028  0.000  0.000  0.000  0.000  0.000  0.000  0.000  0.000  0.000  0.000  0.056
   11  0.000  0.004  0.000  0.000  0.024  0.028  0.000  0.000  0.000  0.000  0.000  0.000  0.000  0.000  0.000  0.000  0.056
   12  0.000  0.004  0.000  0.000  0.024  0.028  0.000  0.000  0.000  0.000  0.000  0.000  0.000  0.000  0.000  0.000  0.056
tot    0.000  0.040  0.000  0.000  0.269  0.149  0.000  0.000  0.000  0.000  0.000  0.001  0.000  0.000  0.000  0.000  0.459
```

The filled states of r²SCAN, per eV and atom, summed from VASP's projections with a Gaussian of standard deviation 0.15 eV, and the two spectra in barns per eV and atom, are below. Rows with next to no filled states are left out.

| Binding energy (eV) | Al s | Al p | Al d | Y s | Y p | Y d | At 1.5 keV | At 6 keV |
| --- | --- | --- | --- | --- | --- | --- | --- | --- |
| -0.4 | 0.000 | 0.000 | 0.000 | 0.000 | 0.000 | 0.002 | 13.3 | 0.201 |
| -0.2 | 0.000 | 0.003 | 0.001 | 0.001 | 0.003 | 0.030 | 45.1 | 0.688 |
| 0.0 | 0.001 | 0.012 | 0.004 | 0.004 | 0.012 | 0.129 | 96.5 | 1.49 |
| 0.2 | 0.002 | 0.021 | 0.007 | 0.008 | 0.020 | 0.217 | 138 | 2.19 |
| 0.4 | 0.002 | 0.025 | 0.005 | 0.007 | 0.020 | 0.172 | 154 | 2.53 |
| 0.6 | 0.002 | 0.044 | 0.004 | 0.006 | 0.025 | 0.152 | 168 | 2.87 |
| 0.8 | 0.002 | 0.076 | 0.004 | 0.007 | 0.036 | 0.221 | 195 | 3.39 |
| 1.0 | 0.002 | 0.088 | 0.004 | 0.008 | 0.040 | 0.224 | 211 | 3.78 |
| 1.2 | 0.002 | 0.085 | 0.003 | 0.011 | 0.039 | 0.195 | 211 | 3.95 |
| 1.4 | 0.003 | 0.085 | 0.003 | 0.015 | 0.036 | 0.190 | 206 | 4.05 |
| 1.6 | 0.004 | 0.090 | 0.002 | 0.020 | 0.034 | 0.192 | 196 | 4.07 |
| 1.8 | 0.005 | 0.078 | 0.002 | 0.023 | 0.028 | 0.159 | 170 | 3.78 |
| 2.0 | 0.006 | 0.049 | 0.001 | 0.021 | 0.019 | 0.093 | 133 | 3.26 |
| 2.2 | 0.008 | 0.035 | 0.001 | 0.020 | 0.014 | 0.061 | 105 | 2.87 |
| 2.4 | 0.009 | 0.035 | 0.001 | 0.022 | 0.012 | 0.056 | 94.9 | 2.83 |
| 2.6 | 0.009 | 0.038 | 0.001 | 0.026 | 0.013 | 0.052 | 97.7 | 3.15 |
| 2.8 | 0.010 | 0.042 | 0.001 | 0.036 | 0.014 | 0.053 | 105 | 3.62 |
| 3.0 | 0.011 | 0.044 | 0.001 | 0.045 | 0.015 | 0.052 | 101 | 3.7 |
| 3.2 | 0.006 | 0.030 | 0.000 | 0.035 | 0.010 | 0.032 | 77.6 | 2.96 |
| 3.4 | 0.002 | 0.013 | 0.000 | 0.017 | 0.004 | 0.013 | 43.6 | 1.72 |
| 3.6 | 0.000 | 0.002 | 0.000 | 0.003 | 0.001 | 0.002 | 17 | 0.69 |
| 4.4 | 0.001 | 0.000 | 0.000 | 0.000 | 0.000 | 0.000 | 12.3 | 0.334 |
| 4.6 | 0.018 | 0.000 | 0.000 | 0.000 | 0.002 | 0.005 | 45.8 | 1.26 |
| 4.8 | 0.096 | 0.001 | 0.000 | 0.003 | 0.010 | 0.025 | 106 | 2.96 |
| 5.0 | 0.191 | 0.001 | 0.000 | 0.007 | 0.022 | 0.044 | 157 | 4.47 |
| 5.2 | 0.156 | 0.002 | 0.000 | 0.011 | 0.020 | 0.029 | 158 | 4.66 |
| 5.4 | 0.097 | 0.002 | 0.000 | 0.012 | 0.014 | 0.013 | 124 | 3.87 |
| 5.6 | 0.070 | 0.001 | 0.000 | 0.012 | 0.010 | 0.006 | 91.6 | 3.03 |
| 5.8 | 0.055 | 0.001 | 0.000 | 0.012 | 0.007 | 0.004 | 70 | 2.44 |
| 6.0 | 0.043 | 0.001 | 0.000 | 0.012 | 0.005 | 0.002 | 54.4 | 1.99 |
| 6.2 | 0.029 | 0.001 | 0.000 | 0.010 | 0.003 | 0.001 | 42 | 1.59 |
| 6.4 | 0.027 | 0.001 | 0.000 | 0.010 | 0.002 | 0.001 | 32.6 | 1.28 |
| 6.6 | 0.018 | 0.000 | 0.000 | 0.007 | 0.001 | 0.000 | 24.1 | 0.968 |
| 6.8 | 0.012 | 0.000 | 0.000 | 0.005 | 0.001 | 0.000 | 15.7 | 0.644 |
| 7.0 | 0.005 | 0.000 | 0.000 | 0.003 | 0.000 | 0.000 | 8.33 | 0.347 |
| 7.2 | 0.001 | 0.000 | 0.000 | 0.000 | 0.000 | 0.000 | 3.19 | 0.134 |
| 22.8 | 0.000 | 0.000 | 0.000 | 0.000 | 0.003 | 0.000 | 371 | 11.8 |
| 23.0 | 0.000 | 0.000 | 0.000 | 0.000 | 0.168 | 0.000 | 1750 | 55.6 |
| 23.2 | 0.000 | 0.000 | 0.000 | 0.000 | 1.878 | 0.000 | 4870 | 155 |
| 23.4 | 0.000 | 0.000 | 0.000 | 0.000 | 5.178 | 0.000 | 8450 | 269 |
| 23.6 | 0.000 | 0.000 | 0.000 | 0.000 | 5.865 | 0.000 | 9730 | 310 |
| 23.8 | 0.001 | 0.000 | 0.000 | 0.000 | 4.409 | 0.000 | 7660 | 244 |
| 24.0 | 0.000 | 0.000 | 0.000 | 0.000 | 1.303 | 0.000 | 4010 | 128 |
| 24.2 | 0.000 | 0.000 | 0.000 | 0.000 | 0.105 | 0.000 | 1320 | 42.1 |
| 24.4 | 0.000 | 0.000 | 0.000 | 0.000 | 0.002 | 0.000 | 261 | 8.32 |

The peaks at 1.5 keV are below. A peak's place in LAK is the energy that has the same share of the electrons above it.

| Phase | Binding energy (eV) | In LAK (eV) | Height (b/eV per atom) | Made of |
| --- | --- | --- | --- | --- |
| Y2Al | 1.1 ± 0.1 | 1.2 | 212 | Y d 56%, Y p 31% |
| Y2Al | 5.1 ± 0.2 | 5.3 | 164 | Al s 64%, Y p 19%, Y d 11% |
| Y2Al | 23.6 ± 0.2 | 23.8 | 9730 | Y p 100% |

### Y, a competing phase

In r²SCAN, on a 12×12×7 mesh, the Fermi level is at 2.9929 eV. The settings and the last cycles are below, and then, as a sample of VASP's projections, those of the highest filled band at the first k-point. The atoms are 2 Y, in that order.

```
ENCUT = 500
ISMEAR = 0
SIGMA = 0.1
METAGGA = R2SCAN
LORBIT = 1
RWIGS = 1.45

       N       E                     dE             d eps       ncg     rms          rms(c)
DAV:   6    -0.405501992834E+02    0.53394E-05   -0.10370E-05  3548   0.239E-02    0.227E-02
DAV:   7    -0.405501998801E+02   -0.59670E-06   -0.38180E-07  1860   0.481E-03
   1 F= -.40550200E+02 E0= -.40540562E+02  d E =-.192763E-01

band    10 # energy    1.14011201 # occ.  2.00000000
ion      s     py     pz     px    dxy    dyz    dz2    dxz  x2-y2  fy3x2   fxyz   fyz2    fz3   fxz2   fzx2    fx3    tot
    1  0.034  0.000  0.000  0.000  0.000  0.000  0.138  0.000  0.000  0.000  0.000  0.000  0.000  0.000  0.000  0.000  0.172
    2  0.034  0.000  0.000  0.000  0.000  0.000  0.138  0.000  0.000  0.000  0.000  0.000  0.000  0.000  0.000  0.000  0.172
tot    0.067  0.000  0.000  0.000  0.000  0.000  0.277  0.000  0.000  0.001  0.000  0.000  0.000  0.000  0.000  0.000  0.344
```

In LAK, on a 12×12×7 mesh, the Fermi level is at 3.1308 eV. The settings and the last cycles are below, and then, as a sample of VASP's projections, those of the highest filled band at the first k-point. The atoms are 2 Y, in that order.

```
ENCUT = 500
ISMEAR = 0
SIGMA = 0.1
METAGGA = LAK
LORBIT = 1
RWIGS = 1.45

       N       E                     dE             d eps       ncg     rms          rms(c)
DAV:  13     0.328200083129E+02   -0.22930E-05   -0.12901E-08  1632   0.890E-04    0.130E-04
DAV:  14     0.328200075000E+02   -0.81296E-06   -0.43762E-09  1620   0.465E-04
   1 F= 0.32820007E+02 E0= 0.32829005E+02  d E =-.179946E-01

band    10 # energy    1.32090391 # occ.  2.00000000
ion      s     py     pz     px    dxy    dyz    dz2    dxz  x2-y2  fy3x2   fxyz   fyz2    fz3   fxz2   fzx2    fx3    tot
    1  0.032  0.000  0.000  0.000  0.000  0.000  0.139  0.000  0.000  0.000  0.000  0.000  0.000  0.000  0.000  0.000  0.171
    2  0.032  0.000  0.000  0.000  0.000  0.000  0.139  0.000  0.000  0.000  0.000  0.000  0.000  0.000  0.000  0.000  0.171
tot    0.063  0.000  0.000  0.000  0.000  0.000  0.277  0.000  0.000  0.001  0.000  0.000  0.000  0.000  0.000  0.000  0.342
```

The filled states of r²SCAN, per eV and atom, summed from VASP's projections with a Gaussian of standard deviation 0.15 eV, and the two spectra in barns per eV and atom, are below. Rows with next to no filled states are left out.

| Binding energy (eV) | Y s | Y p | Y d | At 1.5 keV | At 6 keV |
| --- | --- | --- | --- | --- | --- |
| -0.4 | 0.000 | 0.001 | 0.005 | 33.2 | 0.554 |
| -0.2 | 0.001 | 0.012 | 0.069 | 110 | 1.84 |
| 0.0 | 0.004 | 0.047 | 0.271 | 236 | 3.93 |
| 0.2 | 0.007 | 0.077 | 0.477 | 349 | 5.73 |
| 0.4 | 0.009 | 0.071 | 0.502 | 387 | 6.28 |
| 0.6 | 0.011 | 0.052 | 0.461 | 363 | 5.96 |
| 0.8 | 0.021 | 0.039 | 0.383 | 320 | 5.69 |
| 1.0 | 0.035 | 0.036 | 0.304 | 282 | 5.79 |
| 1.2 | 0.045 | 0.036 | 0.249 | 252 | 5.98 |
| 1.4 | 0.048 | 0.029 | 0.190 | 230 | 6.2 |
| 1.6 | 0.062 | 0.031 | 0.175 | 217 | 6.51 |
| 1.8 | 0.071 | 0.033 | 0.155 | 196 | 6.38 |
| 2.0 | 0.049 | 0.023 | 0.082 | 159 | 5.63 |
| 2.2 | 0.049 | 0.023 | 0.048 | 127 | 4.94 |
| 2.4 | 0.049 | 0.023 | 0.033 | 105 | 4.39 |
| 2.6 | 0.036 | 0.015 | 0.017 | 85.5 | 3.78 |
| 2.8 | 0.037 | 0.014 | 0.012 | 72.1 | 3.35 |
| 3.0 | 0.034 | 0.012 | 0.009 | 63.6 | 3.07 |
| 3.2 | 0.033 | 0.010 | 0.005 | 55.6 | 2.77 |
| 3.4 | 0.028 | 0.008 | 0.003 | 47.5 | 2.44 |
| 3.6 | 0.025 | 0.006 | 0.002 | 41 | 2.17 |
| 3.8 | 0.027 | 0.005 | 0.001 | 35.6 | 1.94 |
| 4.0 | 0.020 | 0.003 | 0.001 | 29.7 | 1.66 |
| 4.2 | 0.019 | 0.002 | 0.000 | 24.2 | 1.38 |
| 4.4 | 0.016 | 0.002 | 0.000 | 19.1 | 1.12 |
| 4.6 | 0.011 | 0.001 | 0.000 | 13.3 | 0.793 |
| 4.8 | 0.006 | 0.000 | 0.000 | 7.65 | 0.463 |
| 5.0 | 0.001 | 0.000 | 0.000 | 3.28 | 0.201 |
| 22.8 | 0.000 | 0.017 | 0.000 | 1070 | 34.1 |
| 23.0 | 0.000 | 0.647 | 0.000 | 4380 | 140 |
| 23.2 | 0.000 | 5.188 | 0.000 | 10400 | 332 |
| 23.4 | 0.000 | 10.194 | 0.000 | 15000 | 480 |
| 23.6 | 0.000 | 7.976 | 0.000 | 13900 | 441 |
| 23.8 | 0.000 | 3.745 | 0.000 | 8470 | 270 |
| 24.0 | 0.000 | 0.616 | 0.000 | 3410 | 109 |
| 24.2 | 0.000 | 0.023 | 0.000 | 864 | 27.5 |

The peaks at 1.5 keV are below. A peak's place in LAK is the energy that has the same share of the electrons above it.

| Phase | Binding energy (eV) | In LAK (eV) | Height (b/eV per atom) | Made of |
| --- | --- | --- | --- | --- |
| Y | 0.4 ± <0.1 | 0.4 | 387 | Y d 69%, Y p 29% |
| Y | 23.5 ± 0.2 | 23.7 | 15200 | Y p 100% |

### Sr, a competing phase

In r²SCAN, on a 11×11×11 mesh, the Fermi level is at 2.5114 eV. The settings and the last cycles are below, and then, as a sample of VASP's projections, those of the highest filled band at the first k-point. The atoms are 1 Sr, in that order.

```
ENCUT = 500
ISMEAR = 0
SIGMA = 0.1
METAGGA = R2SCAN
LORBIT = 1
RWIGS = 1.45

       N       E                     dE             d eps       ncg     rms          rms(c)
DAV:   6    -0.198123420575E+02   -0.91093E-05   -0.58361E-05  1684   0.648E-02    0.117E-01
DAV:   7    -0.198123429226E+02   -0.86505E-06   -0.23087E-06  1504   0.135E-02
   1 F= -.19812343E+02 E0= -.19808708E+02  d E =-.726907E-02

band     5 # energy   -1.30828366 # occ.  2.00000000
ion      s     py     pz     px    dxy    dyz    dz2    dxz  x2-y2  fy3x2   fxyz   fyz2    fz3   fxz2   fzx2    fx3    tot
    1  0.089  0.000  0.000  0.000  0.000  0.000  0.000  0.000  0.000  0.000  0.000  0.000  0.000  0.000  0.000  0.000  0.089
```

In LAK, on a 11×11×11 mesh, the Fermi level is at 2.5016 eV. The settings and the last cycles are below, and then, as a sample of VASP's projections, those of the highest filled band at the first k-point. The atoms are 1 Sr, in that order.

```
ENCUT = 500
ISMEAR = 0
SIGMA = 0.1
METAGGA = LAK
LORBIT = 1
RWIGS = 1.45

       N       E                     dE             d eps       ncg     rms          rms(c)
DAV:  18     0.150959951836E+02   -0.20719E-05   -0.26785E-07   880   0.482E-03    0.672E-03
DAV:  19     0.150959947640E+02   -0.41958E-06   -0.46709E-07   756   0.891E-03
   1 F= 0.15095995E+02 E0= 0.15099331E+02  d E =-.667216E-02

band     5 # energy   -1.37850880 # occ.  2.00000000
ion      s     py     pz     px    dxy    dyz    dz2    dxz  x2-y2  fy3x2   fxyz   fyz2    fz3   fxz2   fzx2    fx3    tot
    1  0.087  0.000  0.000  0.000  0.000  0.000  0.000  0.000  0.000  0.000  0.000  0.000  0.000  0.000  0.000  0.000  0.087
```

The filled states of r²SCAN, per eV and atom, summed from VASP's projections with a Gaussian of standard deviation 0.15 eV, and the two spectra in barns per eV and atom, are below. Rows with next to no filled states are left out.

| Binding energy (eV) | Sr s | Sr p | Sr d | At 1.5 keV | At 6 keV |
| --- | --- | --- | --- | --- | --- |
| -0.4 | 0.000 | 0.001 | 0.001 | 12 | 0.3 |
| -0.2 | 0.001 | 0.007 | 0.016 | 38.3 | 0.984 |
| 0.0 | 0.006 | 0.024 | 0.063 | 78.7 | 2.09 |
| 0.2 | 0.018 | 0.031 | 0.108 | 111 | 3.11 |
| 0.4 | 0.024 | 0.025 | 0.102 | 122 | 3.64 |
| 0.6 | 0.027 | 0.020 | 0.081 | 122 | 4.01 |
| 0.8 | 0.040 | 0.027 | 0.073 | 124 | 4.43 |
| 1.0 | 0.041 | 0.026 | 0.059 | 117 | 4.42 |
| 1.2 | 0.031 | 0.018 | 0.033 | 101 | 4.01 |
| 1.4 | 0.032 | 0.018 | 0.023 | 90 | 3.76 |
| 1.6 | 0.037 | 0.020 | 0.019 | 83.4 | 3.62 |
| 1.8 | 0.028 | 0.015 | 0.011 | 72 | 3.23 |
| 2.0 | 0.024 | 0.011 | 0.007 | 61.7 | 2.87 |
| 2.2 | 0.029 | 0.011 | 0.005 | 56.7 | 2.72 |
| 2.4 | 0.027 | 0.010 | 0.004 | 50.5 | 2.49 |
| 2.6 | 0.020 | 0.006 | 0.002 | 42.5 | 2.16 |
| 2.8 | 0.022 | 0.005 | 0.001 | 36.8 | 1.93 |
| 3.0 | 0.020 | 0.004 | 0.001 | 31.3 | 1.69 |
| 3.2 | 0.015 | 0.002 | 0.000 | 25 | 1.38 |
| 3.4 | 0.014 | 0.002 | 0.000 | 18.8 | 1.07 |
| 3.6 | 0.009 | 0.001 | 0.000 | 12.4 | 0.719 |
| 3.8 | 0.004 | 0.000 | 0.000 | 6.35 | 0.376 |
| 4.0 | 0.001 | 0.000 | 0.000 | 2.32 | 0.139 |
| 18.6 | 0.000 | 0.001 | 0.000 | 458 | 14 |
| 18.8 | 0.000 | 0.121 | 0.000 | 2600 | 79.6 |
| 19.0 | 0.000 | 2.752 | 0.000 | 8130 | 249 |
| 19.2 | 0.000 | 11.959 | 0.000 | 14000 | 430 |
| 19.4 | 0.000 | 10.581 | 0.000 | 13400 | 412 |
| 19.6 | 0.000 | 1.981 | 0.000 | 7150 | 219 |
| 19.8 | 0.000 | 0.077 | 0.000 | 2110 | 64.7 |
| 20.0 | 0.000 | 0.001 | 0.000 | 346 | 10.6 |

The peaks at 1.5 keV are below. A peak's place in LAK is the energy that has the same share of the electrons above it.

| Phase | Binding energy (eV) | In LAK (eV) | Height (b/eV per atom) | Made of |
| --- | --- | --- | --- | --- |
| Sr | 0.8 ± <0.1 | 0.8 | 124 | Sr p 39%, Sr s 35%, Sr d 26% |
| Sr | 19.3 ± 0.1 | 19.4 | 14800 | Sr p 100% |

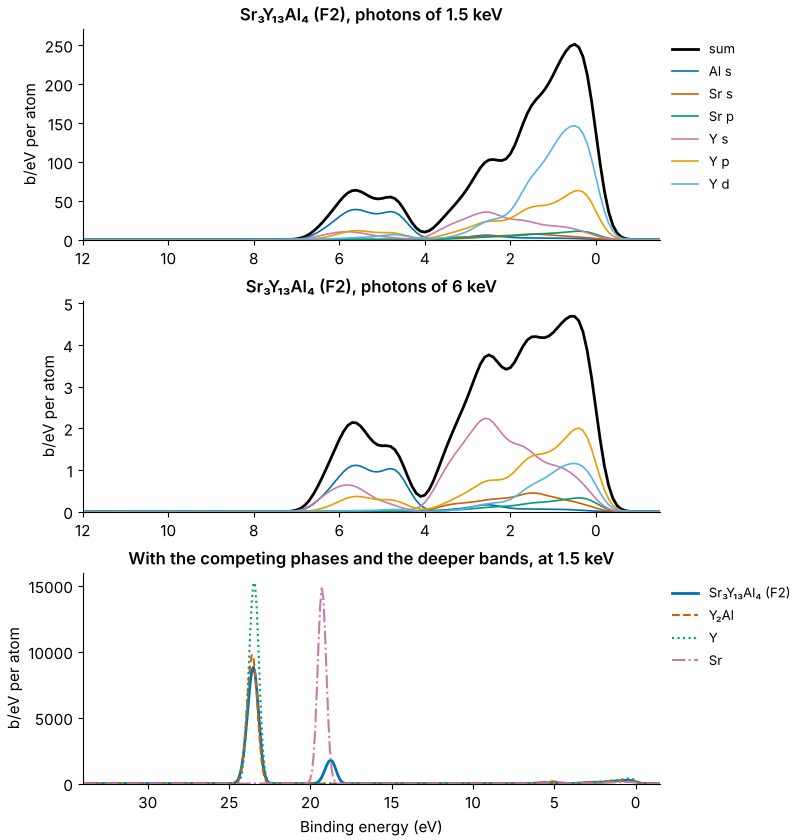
The valence photoemission of Sr3Y13Al4 (F2) in r²SCAN without spin–orbit coupling, by orbital at two photon energies, and beside its competing phases. Each crystal's energies are counted from its own valence top, or Fermi level if it has no gap, and lines are drawn 0.6 eV wide. The first two panels are scaled to the upper band, so a deeper peak may run off them.

### Wall times

Each is the whole time from the start to the converged result. Like runs can differ several times over from one machine to another.

```
VASP, r²SCAN, valence states, Sr3Y13Al4 (F2-1), 20 atoms, 500 eV, 10×6×2 k-points: 100.6 min on 16 virtual CPU cores (Intel(R) Xeon(R) Processor @ 2.80GHz)
VASP, LAK, valence states, Sr3Y13Al4 (F2-1), 20 atoms, 500 eV, 10×6×2 k-points: 56.3 min on 16 virtual CPU cores (AMD EPYC)
VASP, r²SCAN, valence states, Y2Al, 12 atoms, 500 eV, 7×6×4 k-points: 2.4 min on 16 virtual CPU cores (AMD EPYC)
VASP, LAK, valence states, Y2Al, 12 atoms, 500 eV, 7×6×4 k-points: 2.7 min on 16 virtual CPU cores (AMD EPYC)
VASP, r²SCAN, valence states, Y, 2 atoms, 500 eV, 12×12×7 k-points: 0.22 min on 16 virtual CPU cores (AMD EPYC)
VASP, LAK, valence states, Y, 2 atoms, 500 eV, 12×12×7 k-points: 0.55 min on 16 virtual CPU cores (AMD EPYC)
VASP, r²SCAN, valence states, Sr, 1 atoms, 500 eV, 11×11×11 k-points: 0.22 min on 16 virtual CPU cores (AMD EPYC)
VASP, LAK, valence states, Sr, 1 atoms, 500 eV, 11×11×11 k-points: 0.23 min on 16 virtual CPU cores (AMD EPYC)
```

## Surface energies, cleavage and equilibrium shape of Sr₃Y₁₃Al₄, polymorph F2

### Set-up

The slabs are cut from F2-1, the ordering of polymorph F2 that stands for the most weight at 300 K, 97%. Miller indices refer to the conventional Cm cell with a = 12.681, b = 3.761 and c = 26.693 Å, α = 90.0°, β = 94.4° and γ = 90.0°.

A face's energy γ is what it costs to make a unit of its area, found from a slab with two faces: γ = (E_slab − N e_crystal)/2A, where the slab has N atoms and A is the area of one side. It sets which faces a crystal shows, where it cleaves, and how much small particles or thin films pay for their surface.

The many faces and cuts are ranked first in PET-MAD, an open machine-learned potential trained on r²SCAN, with the D3 dispersion correction added. The faces tried are the lattice's densest planes and those whose planes of atoms lie furthest apart. Each is cut between every two planes of atoms, through a plane whose atoms can be shared between the two sides, and along the path that breaks the weakest bonds, which needn't be flat. Every slab has the crystal's own composition. The lowest cuts are relaxed with their middle held, first in their own symmetry and then after a random shake of 0.1 Å.

### The ranking in PET-MAD

| Face | Spacing of lattice planes (Å) | Widest empty space between planes of atoms (Å) | Faces of its kind, with their opposites |
| --- | --- | --- | --- |
| (001) | 26.61 | 2.21 | 2 |
| (100) | 6.32 | 0.69 | 2 |
| (2 0 −1) | 6.26 | 0.94 | 2 |
| (201) | 6.05 | 0.91 | 2 |
| (1 0 −1) | 5.89 | 1.13 | 2 |
| (101) | 5.55 | 0.71 | 2 |
| (2 0 −3) | 5.35 | 0.53 | 2 |
| (203) | 4.97 | 0.89 | 2 |
| (1 0 −2) | 4.77 | 0.64 | 2 |
| (102) | 4.42 | 0.58 | 2 |
| (312) | 2.72 | 1.94 | 4 |
| (010) | 1.88 | 1.88 | 2 |
| (104) | 2.85 | 1.40 | 2 |
| (1 1 −6) | 2.83 | 1.14 | 4 |

For the cuts that were relaxed the program returned the following, with energies in J/m². Each relaxation has at most 90 steps, and a shake is kept only if it gains over 0.02 J/m² and 4%. A result is rejected if an atom moves over 3 Å, atoms come too close, the slab swells by 2.4 Å or its surface energy falls below −0.03 J/m², which may also drop a real reconstruction. Broken bonds are counted for one surface cell, whose area is given. A bond's cutoff is put in the widest gap among that pair's distances in the crystal, between 1.15 and 1.4 times the shortest, which gives 3.73 Å for Al–Y, 4.36 Å for Al–Sr, 4.87 Å for Sr–Sr, 4.62 Å for Sr–Y and 4.12 Å for Y–Y.

| Face | Atoms | Area (Å²) | Like sides | Broken bonds | Largest move (Å) | As cut | Relaxed | Shaken |
| --- | --- | --- | --- | --- | --- | --- | --- | --- |
| (001) | 40 | 47.7 | no | 12 Sr–Sr, 4 Sr–Y | 0.71 | 0.600 | 0.533 | 0.533 |
| (001) | 40 | 47.7 | no | 10 Sr–Sr, 4 Sr–Y | 0.84 | 0.581 | 0.539 | 0.539 |
| (001) | 20 | 23.8 | no | 2 Sr–Y, 5 Sr–Sr | 0.21 | 0.555 | 0.539 | 0.539 |
| (001) | 20 | 23.8 | no | 5 Sr–Sr, 2 Sr–Y | 0.31 | 0.599 | 0.579 | 0.579 |
| (104) | 80 | 222.3 | no | 28 Y–Y, 12 Al–Y, 9 Sr–Sr, 11 Sr–Y, 2 Al–Sr | 0.65 | 1.092 | 1.038 | 1.038 |
| (312) | 80 | 233.5 | no | 15 Al–Y, 36 Y–Y, 7 Sr–Y, 8 Sr–Sr, 1 Al–Sr | 0.45 | 1.105 | 1.059 | 1.059 |
| (104) | 80 | 222.3 | no | 14 Al–Y, 26 Y–Y, 16 Sr–Y, 2 Al–Sr, 4 Sr–Sr | 0.63 | 1.117 | 1.063 | 1.064 |
| (104) | 80 | 222.3 | no | 32 Y–Y, 10 Al–Y, 9 Sr–Sr, 11 Sr–Y, 2 Al–Sr | 0.61 | 1.119 | 1.069 | 1.069 |
| (104) | 80 | 222.3 | no | 32 Y–Y, 10 Al–Y, 11 Sr–Y, 9 Sr–Sr, 2 Al–Sr | 0.57 | 1.118 | 1.069 | 1.069 |
| (2 0 −3) | 60 | 118.7 | no | 6 Sr–Sr, 5 Sr–Y, 8 Al–Y, 15 Y–Y | 0.51 | 1.122 | 1.070 | 1.070 |
| (312) | 160 | 467.0 | no | 30 Al–Y, 15 Sr–Y, 75 Y–Y, 16 Sr–Sr, 2 Al–Sr | 2.66 | 1.138 | 1.075 | 1.075 |
| (102) | 160 | 287.4 | no | 42 Y–Y, 20 Al–Y, 12 Sr–Y, 8 Sr–Sr, 4 Al–Sr | 1.18 | 1.178 | 1.081 | 1.077 |
| (102) | 80 | 143.7 | no | 21 Y–Y, 10 Al–Y, 6 Sr–Y, 4 Sr–Sr, 2 Al–Sr | 1.18 | 1.178 | 1.081 | 1.081 |
| (2 0 −1) | 60 | 101.4 | no | 4 Al–Y, 17 Y–Y, 4 Sr–Y, 3 Sr–Sr | 0.32 | 1.121 | 1.081 | 1.081 |
| (1 0 −2) | 60 | 133.0 | no | 2 Al–Sr, 8 Al–Y, 15 Y–Y, 9 Sr–Y, 6 Sr–Sr | 0.40 | 1.127 | 1.082 | 1.082 |
| (2 0 −1) | 60 | 101.4 | no | 17 Y–Y, 4 Al–Y, 4 Sr–Y, 3 Sr–Sr | 0.33 | 1.119 | 1.083 | 1.083 |
| (102) | 80 | 143.7 | no | 6 Sr–Y, 23 Y–Y, 8 Al–Y, 4 Sr–Sr, 2 Al–Sr | 1.47 | 1.167 | 1.083 | 1.084 |
| (2 0 −3) | 60 | 118.7 | no | 15 Y–Y, 8 Al–Y, 9 Sr–Y, 3 Sr–Sr | 0.87 | 1.147 | 1.090 | 1.089 |
| (2 0 −1) | 120 | 202.7 | no | 34 Y–Y, 10 Al–Y, 8 Sr–Y, 6 Sr–Sr | 1.07 | 1.155 | 1.091 | 1.091 |
| (1 1 −6) | 80 | 224.4 | no | 34 Y–Y, 15 Al–Y, 11 Sr–Sr, 8 Sr–Y, 1 Al–Sr | 0.59 | 1.151 | 1.093 | 1.093 |
| (1 0 −1) | 60 | 107.8 | no | 3 Sr–Sr, 7 Sr–Y, 15 Y–Y, 6 Al–Y | 0.51 | 1.137 | 1.095 | 1.095 |
| (1 0 −1) | 120 | 215.5 | no | 6 Sr–Sr, 14 Sr–Y, 30 Y–Y, 12 Al–Y | 0.58 | 1.136 | 1.095 | 1.095 |
| (2 0 −3) | 60 | 118.7 | no | 17 Y–Y, 4 Al–Y, 11 Sr–Y, 6 Sr–Sr | 0.35 | 1.127 | 1.095 | 1.096 |
| (1 0 −1) | 60 | 107.8 | no | 15 Y–Y, 6 Al–Y, 7 Sr–Y, 3 Sr–Sr | 0.57 | 1.135 | 1.096 | 1.096 |
| (2 0 −3) | 120 | 237.4 | no | 11 Sr–Sr, 12 Sr–Y, 2 Al–Sr, 16 Al–Y, 30 Y–Y | 1.00 | 1.154 | 1.097 (cut to 15 steps, as more were rejected) | rejected |
| (312) | 80 | 233.5 | no | 15 Al–Y, 8 Sr–Y, 39 Y–Y, 8 Sr–Sr, 1 Al–Sr | 2.59 | 1.171 | 1.100 | 1.100 |
| (2 0 −1) | 60 | 101.4 | no | 18 Y–Y, 4 Al–Y, 3 Sr–Y, 3 Sr–Sr | 0.33 | 1.138 | 1.101 | 1.101 |
| (1 0 −1) | 60 | 107.8 | no | 17 Y–Y, 4 Al–Y, 6 Sr–Y, 6 Sr–Sr | 0.33 | 1.135 | 1.101 | 1.101 |
| (1 0 −1) | 120 | 215.5 | no | 8 Sr–Sr, 14 Sr–Y, 30 Y–Y, 12 Al–Y | 0.57 | 1.144 | 1.102 | 1.102 |
| (1 1 −6) | 80 | 224.4 | no | 34 Y–Y, 15 Al–Y, 8 Sr–Y, 11 Sr–Sr, 1 Al–Sr | 0.44 | 1.158 | 1.102 | 1.102 |
| (2 0 −3) | 120 | 237.4 | no | 9 Sr–Sr, 12 Sr–Y, 2 Al–Sr, 16 Al–Y, 30 Y–Y | 0.50 | 1.157 | 1.107 | 1.107 |
| (312) | 160 | 467.0 | no | 30 Al–Y, 80 Y–Y, 14 Sr–Y, 16 Sr–Sr, 2 Al–Sr | 0.73 | 1.172 | 1.109 | 1.109 |
| (1 0 −2) | 60 | 133.0 | no | 21 Y–Y, 8 Al–Y, 6 Sr–Sr, 5 Sr–Y | 0.58 | 1.162 | 1.109 | 1.109 |
| (1 1 −6) | 80 | 224.4 | no | 6 Sr–Y, 36 Y–Y, 15 Al–Y, 6 Sr–Sr, 1 Al–Sr | 0.36 | 1.148 | 1.110 | 1.110 |
| (100) | 60 | 100.4 | no | 15 Y–Y, 6 Al–Y, 3 Sr–Sr, 3 Sr–Y, 2 Al–Sr | 0.50 | 1.162 | 1.111 | 1.111 |
| (101) | 60 | 114.4 | no | 20 Y–Y, 6 Al–Y, 5 Sr–Y, 4 Sr–Sr | 0.51 | 1.182 | 1.115 | 1.115 |
| (101) | 60 | 114.4 | no | 5 Sr–Y, 20 Y–Y, 6 Al–Y, 4 Sr–Sr | 0.73 | 1.183 | 1.115 | 1.115 |
| (1 0 −2) | 120 | 266.1 | no | 42 Y–Y, 16 Al–Y, 12 Sr–Sr, 10 Sr–Y | 0.59 | 1.162 | 1.115 | 1.115 |
| (1 1 −6) | 160 | 448.8 | no | 30 Al–Y, 17 Sr–Y, 71 Y–Y, 12 Sr–Sr, 2 Al–Sr | 0.50 | 1.160 | 1.116 | 1.116 |
| (101) | 60 | 114.4 | no | 6 Al–Y, 15 Y–Y, 8 Sr–Y, 4 Sr–Sr, 2 Al–Sr | 0.42 | 1.153 | 1.116 | 1.116 |
| (1 0 −2) | 60 | 133.0 | no | 21 Y–Y, 8 Al–Y, 6 Sr–Sr, 5 Sr–Y | 0.46 | 1.162 | 1.118 | 1.118 |
| (102) | 80 | 143.7 | no | 22 Y–Y, 10 Al–Y, 7 Sr–Y, 4 Sr–Sr | 0.69 | 1.180 | 1.119 | 1.119 |
| (201) | 60 | 105.0 | no | 8 Al–Y, 16 Y–Y, 5 Sr–Y, 3 Sr–Sr | 0.76 | 1.186 | 1.121 | 1.121 |
| (201) | 60 | 105.0 | no | 4 Sr–Y, 4 Sr–Sr, 8 Al–Y, 16 Y–Y | 0.50 | 1.186 | 1.123 | 1.123 |
| (010) | 100 | 337.5 | yes | 12 Sr–Sr, 10 Sr–Y, 30 Al–Y, 58 Y–Y, 2 Al–Sr | 1.96 | 1.200 | 1.125 | 1.125 |
| (203) | 120 | 255.4 | no | 9 Sr–Sr, 14 Sr–Y, 2 Al–Sr, 16 Al–Y, 40 Y–Y | 1.04 | 1.187 | 1.125 | 1.125 |
| (100) | 120 | 200.8 | no | 12 Al–Y, 30 Y–Y, 6 Sr–Sr, 6 Sr–Y, 4 Al–Sr | 0.73 | 1.173 | 1.126 | 1.126 |
| (100) | 120 | 200.8 | no | 12 Al–Y, 30 Y–Y, 6 Sr–Sr, 6 Sr–Y, 4 Al–Sr | 0.53 | 1.175 | 1.128 | 1.126 |
| (201) | 60 | 105.0 | no | 6 Al–Y, 17 Y–Y, 4 Sr–Y, 3 Sr–Sr, 2 Al–Sr | 0.73 | 1.190 | 1.128 | 1.127 |
| (101) | 60 | 114.4 | no | 22 Y–Y, 4 Al–Y, 5 Sr–Y, 4 Sr–Sr | 0.63 | 1.194 | 1.129 | 1.129 |
| (203) | 120 | 255.4 | no | 7 Sr–Sr, 14 Sr–Y, 2 Al–Sr, 16 Al–Y, 40 Y–Y | 1.00 | 1.186 | 1.131 | 1.131 |
| (101) | 120 | 228.8 | no | 38 Y–Y, 14 Al–Y, 10 Sr–Y, 8 Sr–Sr | 0.51 | 1.202 | 1.132 | 1.132 |
| (203) | 60 | 127.7 | no | 7 Sr–Y, 22 Y–Y, 4 Al–Y, 9 Sr–Sr | 0.61 | 1.185 | 1.133 | 1.133 |
| (201) | 60 | 105.0 | no | 5 Sr–Y, 4 Sr–Sr, 6 Al–Y, 15 Y–Y, 2 Al–Sr | 0.41 | 1.185 | 1.137 | 1.137 |
| (100) | 60 | 100.4 | no | 6 Al–Y, 15 Y–Y, 3 Sr–Sr, 3 Sr–Y, 2 Al–Sr | 0.73 | 1.184 | 1.140 | 1.140 |
| (100) | 60 | 100.4 | no | 6 Sr–Y, 17 Y–Y, 4 Al–Y, 4 Sr–Sr | 0.64 | 1.198 | 1.145 | 1.145 |
| (1 0 −1) | 60 | 107.8 | no | 26 Y–Y, 5 Sr–Y, 6 Sr–Sr | 1.16 | 1.289 | 1.154 | 1.154 |
| (201) | 60 | 105.0 | no | 19 Y–Y, 4 Al–Y, 6 Sr–Y, 4 Sr–Sr | 0.56 | 1.222 | 1.163 | 1.163 |
| (2 0 −1) | 60 | 101.4 | no | 26 Y–Y, 3 Sr–Y, 3 Sr–Sr | 1.19 | 1.278 | 1.165 | 1.165 |
| (100) | 60 | 100.4 | no | 26 Y–Y, 5 Sr–Y, 4 Sr–Sr | 1.27 | 1.358 | 1.266 | 1.266 |

A face's best cut is its lowest, though a tie within 5% goes to one with like sides, and then to the one with fewest atoms. The whole ranking took 9 minutes on a machine with 16 CPU cores.

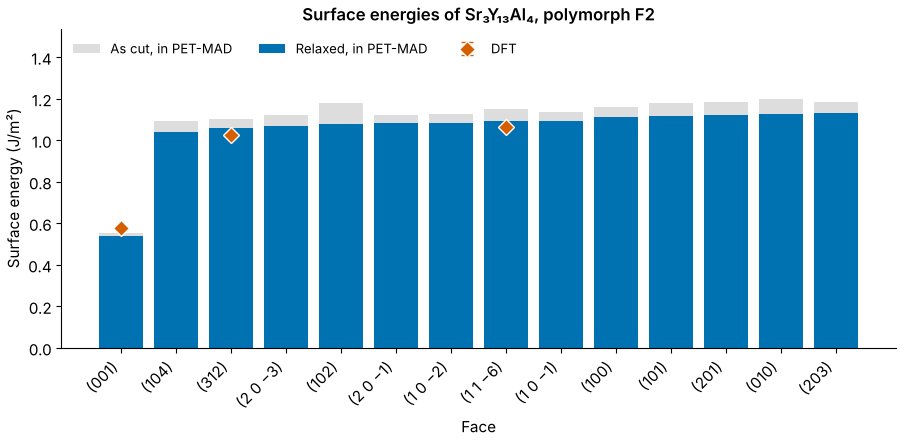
The energy of each face's best cut, before and after relaxing in PET-MAD, and in DFT for the faces that were run there, with their numerical errors where those are larger than the markers.

### The equilibrium shape

By Wulff's construction, the shape of least surface energy for its volume has each face at a distance from the centre in proportion to its γ. A face whose plane lies outside the others' doesn't appear. Where a slab's sides differ, both get their mean energy.

| Face | γ (J/m²) | Share of the area |
| --- | --- | --- |
| (001) | 0.539 | 44% |
| (104) | 1.038 | none |
| (312) | 1.059 | 25% |
| (2 0 −3) | 1.070 | 4% |
| (102) | 1.081 | none |
| (2 0 −1) | 1.081 | 7% |
| (1 0 −2) | 1.082 | none |
| (1 1 −6) | 1.093 | 8% |
| (1 0 −1) | 1.095 | 1% |
| (100) | 1.111 | 2% |
| (101) | 1.115 | 2% |
| (201) | 1.121 | 2% |
| (010) | 1.125 | 7% |
| (203) | 1.133 | none |

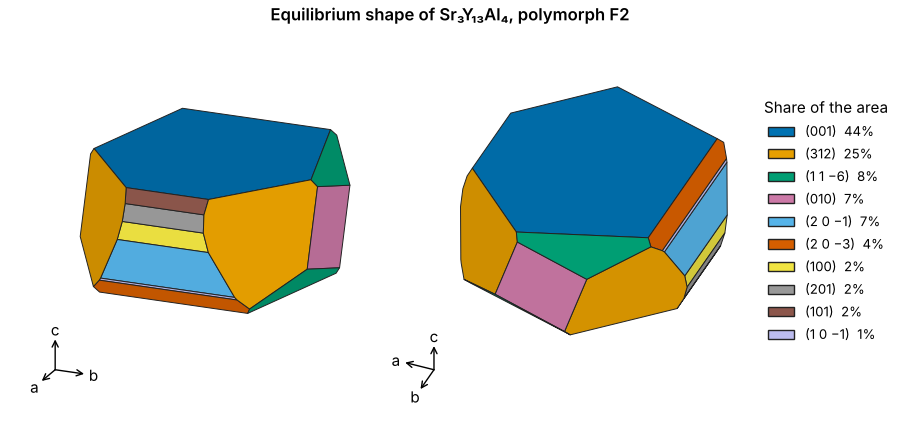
The equilibrium shape by Wulff's construction from PET-MAD's surface energies, seen from two directions. Faces that symmetry makes equal share a colour with their opposites, and the arrows are the cell's edges.

The mean over the area is Σ share × γ = 0.845 J/m², and the faces' spread about it is 32% of that. With the distances in units of γ, the shape has an area of 14.64 and a volume of 4.121, so its shape factor A/V^(2/3) is 5.69, against (36π)^(1/3) = 4.84 for a sphere. The crystal has 31.73 Å³ an atom, so a particle whose volume is that of a cube of side L has a surface energy per atom of 52.72 meV/Å² × 5.69 × 31.73 Å³/L, which is 190 meV for 5 nm, 48 meV for 20 nm and 10 meV for 100 nm.

### Slabs in DFT

The faces (001), (312) and (1 1 −6) are calculated in r²SCAN+rVV10, in VASP with a 600 eV cutoff. As it is calculated here, without spin or U, the crystal is a metal, so its levels are smeared by a Gaussian of 0.1 eV, and the energies used are energy(sigma->0). Each run starts from PET-MAD's slab. After each DFT point, the next geometry is the least of PET-MAD's energy with its slope corrected to DFT's forces, within 0.2 Å.

#### The (001) face

The slab has 20 atoms in 1 repeat of the crystal, and as cut is 24.8 Å thick between its outermost atoms, with 15.4 Å of vacuum. Its surface cell is 3.761 by 6.613 Å at 106.5°, with an area of 23.84 Å², and its k-mesh is 14×8×1. The cut breaks 2 Sr–Y bonds and 5 Sr–Sr bonds in each surface cell. Its two sides differ, so a dipole correction is applied, and the energy is the mean of the two. The 11 atoms nearest the middle are held.

The crystal itself is calculated first, in a cell with the same surface vectors and a 14×8×2 mesh, so that errors of the mesh cancel. VASP printed:

```
  FREE ENERGIE OF THE ION-ELECTRON SYSTEM (eV)
  ---------------------------------------------------
  free  energy   TOTEN  =      -348.90118802 eV

  energy  without entropy=     -348.78648756  energy(sigma->0) =     -348.84383779

 POSITION                                       TOTAL-FORCE (eV/Angst)
 -----------------------------------------------------------------------------------
      0.00000      2.40070     18.31363        -0.000000      0.005848      0.002802
      1.88040      2.28163     11.85936         0.000000     -0.001728     -0.003642
      1.88040     -1.65076     22.79689        -0.000000      0.011114     -0.009610
      1.88040      0.01726      7.28790        -0.000000      0.003827      0.018001
     -0.00000      4.89402      1.10551        -0.000000      0.010213      0.012719
     -0.00000     -0.46846     25.50754         0.000000     -0.001867      0.018927
      1.88040      1.82960      2.95538         0.000000     -0.004939     -0.000533
     -0.00000      2.19931      6.13364        -0.000000      0.043095     -0.010050
      0.00000      0.14724     13.13242         0.000000     -0.012515      0.016671
      1.88040      2.64372     24.12041         0.000000     -0.014296     -0.001257
      1.88040      4.54375     17.05074        -0.000000      0.010008     -0.012092
      1.88040      5.23224      4.97619         0.000000     -0.031760     -0.048720
     -0.00000      4.60953     10.93014        -0.000000      0.003389     -0.005881
     -0.00000      0.67317     22.02682        -0.000000      0.001550     -0.005728
      1.88040      0.09378     19.28855        -0.000000     -0.000616      0.010167
     -0.00000      1.15834      9.58796        -0.000000      0.010359     -0.009342
      1.88040      3.52555     20.56946         0.000000     -0.001045      0.010836
      1.88040      4.06775      8.20147         0.000000     -0.031474      0.009781
      0.00000      3.50005     14.16120        -0.000000      0.025968      0.008093
      1.88040      1.18373     16.02446         0.000000     -0.025131     -0.001141
 -----------------------------------------------------------------------------------
    total drift:                                0.001762      0.002645     -0.016677
```

Its 20 atoms have −348.8438 eV, or −17.44219 eV each, and its largest force is 0.058 eV/Å. Those leftover forces are taken off the slab's, and the work that they do is added back to its energy, so that only the face moves the atoms.

The slab's point 1:

```
       N       E                     dE             d eps       ncg     rms          rms(c)
DAV:   1    -0.347173822172E+03   -0.34717E+03   -0.42140E-05 12045   0.147E-02    0.445E-01
DAV:   2    -0.347185422128E+03   -0.11600E-01   -0.87976E-02 19875   0.299E-01    0.144E+00
DAV:   3    -0.347172629919E+03    0.12792E-01   -0.81201E-02 18015   0.339E-01    0.312E-01
DAV:   4    -0.347181898897E+03   -0.92690E-02   -0.54357E-02 17100   0.282E-01    0.123E+00
DAV:   5    -0.347181324863E+03    0.57403E-03   -0.58870E-03 16650   0.138E-01    0.113E+00
DAV:   6    -0.347172615778E+03    0.87091E-02   -0.59470E-02 18615   0.255E-01    0.113E-01
DAV:   7    -0.347173752653E+03   -0.11369E-02   -0.16540E-03 17205   0.111E-01    0.576E-02
DAV:   8    -0.347173757059E+03   -0.44052E-05   -0.19684E-04 14940   0.244E-02    0.482E-02
DAV:   9    -0.347173747233E+03    0.98253E-05   -0.24223E-05 12735   0.929E-03    0.393E-02
DAV:  10    -0.347173768910E+03   -0.21676E-04   -0.28890E-05 13215   0.114E-02    0.328E-02
DAV:  11    -0.347173788673E+03   -0.19763E-04   -0.16030E-05 11610   0.800E-03    0.204E-02
DAV:  12    -0.347173799954E+03   -0.11281E-04   -0.12399E-05 10860   0.604E-03    0.124E-02
DAV:  13    -0.347173812916E+03   -0.12962E-04   -0.93151E-06 10860   0.490E-03    0.107E-02
DAV:  14    -0.347173818490E+03   -0.55741E-05   -0.28966E-06 10485   0.400E-03
   1 F= -.34717382E+03 E0= -.34711546E+03  d E =-.116716E+00

  FREE ENERGIE OF THE ION-ELECTRON SYSTEM (eV)
  ---------------------------------------------------
  free  energy   TOTEN  =      -347.17381849 eV

  energy  without entropy=     -347.05710226  energy(sigma->0) =     -347.11546038

 dipolmoment           0.000000      0.000000      0.003672 electrons x Angstroem

 POSITION                                       TOTAL-FORCE (eV/Angst)
 -----------------------------------------------------------------------------------
      1.88040      0.03067     12.06869         0.000000     -0.034915      0.042643
      1.88040      2.28163     16.60398         0.000000     -0.003389     -0.004506
     -0.00000      2.40070     23.05825        -0.000000      0.014887     -0.000530
     -0.00000      4.68705     27.52498        -0.000000      0.004053     -0.002338
      1.88040      1.79695      7.77281        -0.000000      0.024948     -0.094012
      1.88040      5.86966     30.15865         0.000000     -0.012098      0.040668
     -0.00000      2.84078     32.25739         0.000000     -0.019347      0.054071
      1.88040      5.24664      9.83399         0.000000     -0.085277     -0.151741
     -0.00000      2.19804     10.87941        -0.000000      0.112411     -0.008732
      1.88040      4.05940     12.96888         0.000000     -0.050422      0.069070
     -0.00000      1.15834     14.33258        -0.000000      0.016197      0.074395
     -0.00000      4.60953     15.67476        -0.000000      0.012363      0.025063
     -0.00000      0.14724     17.87704         0.000000     -0.008924      0.022562
     -0.00000      3.50005     18.90582        -0.000000      0.026097     -0.003460
      1.88040      1.18373     20.76908         0.000000     -0.024058     -0.002795
      1.88040      4.54375     21.79536        -0.000000      0.003013     -0.009836
      1.88040      0.09378     24.03317         0.000000     -0.021669      0.004932
      1.88040      3.52555     25.31408         0.000000     -0.000903     -0.033910
     -0.00000      0.67317     26.77144        -0.000000      0.035882     -0.047676
      1.88040      2.64290     28.85907        -0.000000      0.011151      0.026131
 -----------------------------------------------------------------------------------
    total drift:                                0.001556     -0.000335      0.002361
```

The whole job in r²SCAN+rVV10, with the crystal's run, took 362 minutes on a machine with 60 CPU cores. For each point the relaxation's driver returned the following. Its force is the largest on a free atom, after the crystal's are taken off.

| Point | Energy (eV) | Work added back (eV) | Largest force (eV/Å) | Surface energy (J/m²) | Expected further fall (J/m²) | Electronic cycles |
| --- | --- | --- | --- | --- | --- | --- |
| 1 | −347.1155 | −0.0085 | 0.120 | 0.5778 | 0.0034 | 14 |

At the lowest point, γ = (E_slab + W − N e_crystal)/2A = (−347.1155 + (−0.0085) − 20 × (−17.44219))/(2 × 23.84) = 0.03606 eV/Å², or 0.578 J/m². PET-MAD gave 0.539. The largest force on a held atom is 0.08 eV/Å. No step was taken in DFT, so this is its energy at PET-MAD's geometry, and a step is expected to gain 0.0034 J/m².

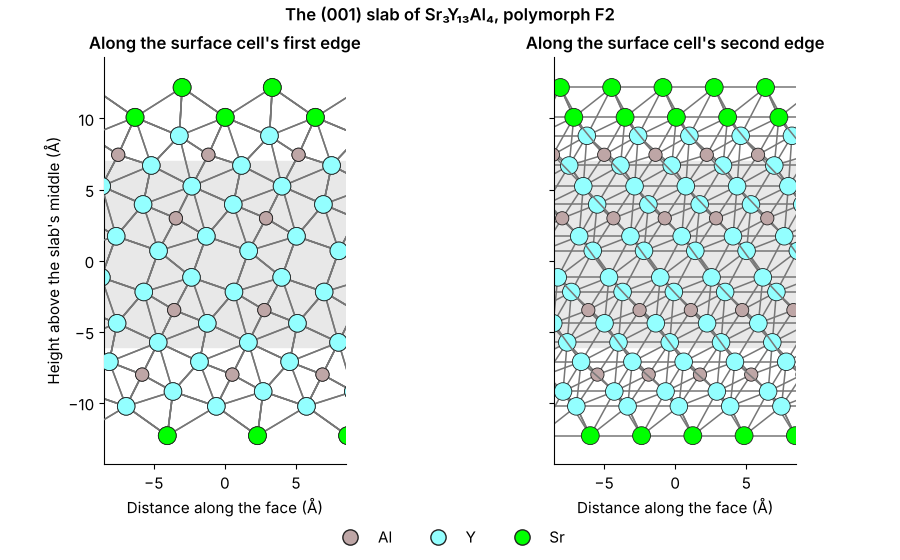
The (001) slab as PET-MAD relaxed it, seen edge on from two directions, with vacuum above and below. The grey band spans the atoms that were held where the crystal has them.

To test the thickness, the same cut is relaxed in PET-MAD with more repeats and a deeper skin of free atoms, in the cut's own symmetry. It returned:

| Atoms | Thickness (Å) | Energy (eV) | Crystal's energy per atom (eV) | γ (J/m²) |
| --- | --- | --- | --- | --- |
| 20 | 24.76 | −91.6985 | −4.665134 | 0.5389 |
| 40 | 51.38 | −185.0113 | −4.665134 | 0.5355 |
| 60 | 77.99 | −278.3240 | −4.665134 | 0.5322 |

Once relaxed it has Sr outermost. The atom that moved most is Sr 7, by 0.21 Å. The atoms are numbered in the order of VASP's output. In the table x and y lie in the face and z is the height above the slab's middle, all in Å. The move is from the atom's place in the crystal, and a positive outward move is away from the middle. Neighbours are counted out to the bonds' cutoffs.

| Atom | x | y | z | Move | Outward | Neighbours in the crystal, as cut and relaxed |
| --- | --- | --- | --- | --- | --- | --- |
| Al 1 | 1.880 | 0.031 | −8.013 | 0.039 | −0.036 | 8, 8, 8 |
| Al 2 | 1.880 | 2.282 | −3.478 | held |  | 8, 8, 8 |
| Al 3 | 0.000 | 2.401 | 2.977 | held |  | 8, 8, 8 |
| Al 4 | 0.000 | 4.687 | 7.443 | 0.017 | −0.017 | 8, 8, 8 |
| Sr 5 | 1.880 | 1.797 | −12.309 | 0.080 | −0.073 | 12, 7, 7 |
| Sr 6 | 1.880 | 5.870 | 10.077 | 0.094 | −0.094 | 13, 11, 11 |
| Sr 7 | 0.000 | 2.841 | 12.176 | 0.206 | −0.206 | 12, 7, 7 |
| Y 8 | 1.880 | 5.247 | −10.248 | 0.114 | −0.113 | 13, 11, 11 |
| Y 9 | 0.000 | 2.198 | −9.202 | 0.002 | −0.001 | 12, 12, 12 |
| Y 10 | 1.880 | 4.059 | −7.113 | 0.024 | −0.023 | 12, 12, 12 |
| Y 11 | 0.000 | 1.158 | −5.749 | held |  | 14, 14, 14 |
| Y 12 | 0.000 | 4.610 | −4.407 | held |  | 12, 12, 12 |
| Y 13 | 0.000 | 0.147 | −2.205 | held |  | 12, 12, 12 |
| Y 14 | 0.000 | 3.500 | −1.176 | held |  | 12, 12, 12 |
| Y 15 | 1.880 | 1.184 | 0.687 | held |  | 12, 12, 12 |
| Y 16 | 1.880 | 4.544 | 1.714 | held |  | 12, 12, 12 |
| Y 17 | 1.880 | 0.094 | 3.952 | held |  | 12, 12, 12 |
| Y 18 | 1.880 | 3.526 | 5.232 | held |  | 14, 14, 14 |
| Y 19 | 0.000 | 0.673 | 6.690 | held |  | 12, 12, 12 |
| Y 20 | 1.880 | 2.643 | 8.777 | 0.006 | −0.006 | 12, 12, 12 |

These are the cut slab's bonds that have an atom within 2 Å of the outermost ones, with the same pairs of atoms after relaxing.

| Bond | Count | Mean and range as cut (Å) | Relaxed (Å) |
| --- | --- | --- | --- |
| Sr–Sr | 5 | 3.980 (3.76 to 4.20) | 3.943 (3.76 to 4.14) |
| Sr–Y | 7 | 3.939 (3.71 to 4.06) | 3.877 (3.65 to 4.02) |

The surface stress f is the face's pull on the crystal along it. VASP printed these stresses for the slab's lowest point and then for the crystal, where a negative one is tension. x and y are those of the coordinates above, in which the surface cell's edges are (3.761, 0.000) and (−1.880, 6.340) Å.

```
  Direction    XX          YY          ZZ          XY          YZ          ZX
  in kB       1.35329    -2.60785     3.48370     0.00000    -0.04069     0.00000

  Direction    XX          YY          ZZ          XY          YZ          ZX
  in kB      -1.94761     0.90882     1.06848    -0.00000     0.10312    -0.00000
```

With the slab's cell of 957.7 Å³, and the 634.6 Å³ that its atoms fill in the crystal, f = −0.01 (σ_slab V_slab − σ_crystal V_crystal)/2A in N/m. So f_xx = −0.01 × (1.353 × 957.7 − (−1.948) × 634.6)/(2 × 23.84) = −0.53 N/m, and likewise f_yy = 0.64 and f_xy = 0.00. Its principal values are −0.53 and 0.64 N/m. A positive value means that the face would shrink, and each is the mean of the slab's two sides.

By Tersoff and Hamann's rule, an STM's current follows the density of the states between the Fermi level and the bias, at the tip. The tip is set to follow the density that those states have on average 2.5 Å above the outermost atom, or 8 times their largest near 5 Å if that is more. From VASP's partial densities the program returned:

| States | Window on the slab's zero (eV) | Levels in it | Density followed (e/Å³) | Lowest and highest tip (Å) | Corrugation (Å) |
| --- | --- | --- | --- | --- | --- |
| filled | 1.05 to 1.55 | 318 | 1.17e−03 | 2.33 and 2.65 | 0.32 |
| empty | 1.55 to 2.05 | 285 | 4.42e−03 | 2.02 and 2.87 | 0.85 |

The tip is kept between −2.0 and 5 Å. An image that rests on few levels depends on the k-mesh.

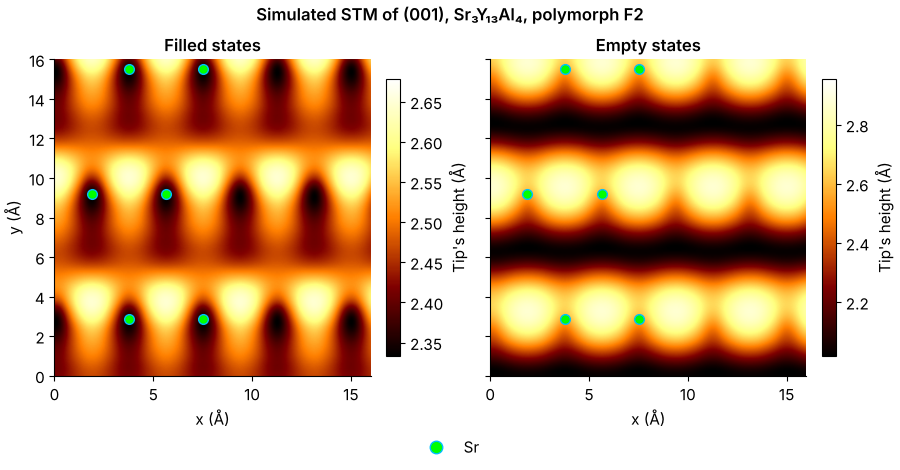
The (001) slab's upper side in a simulated constant-current STM, from its filled and empty states within 0.5 eV of the Fermi level. Heights are from the outermost atom, and the atoms within 1.2 Å of that are marked in the left half.

#### The (312) face

The slab has 80 atoms in 4 repeats of the crystal, and as cut is 8.9 Å thick between its outermost atoms, with 15.4 Å of vacuum. Its surface cell is 8.487 by 27.732 Å at 82.8°, with an area of 233.51 Å², and its k-mesh is 4×2×1. The cut breaks 15 Al–Y bonds, 36 Y–Y bonds, 7 Sr–Y bonds, 8 Sr–Sr bonds and 1 Al–Sr bond in each surface cell. For speed the projectors are applied in real space, here and in the crystal's run. Its two sides differ, so a dipole correction is applied, and the energy is the mean of the two. The 40 atoms nearest the middle are held.

The crystal itself is calculated first, in a cell with the same surface vectors and a 4×2×12 mesh, so that errors of the mesh cancel. VASP printed:

```
  FREE ENERGIE OF THE ION-ELECTRON SYSTEM (eV)
  ---------------------------------------------------
  free  energy   TOTEN  =      -348.90174854 eV

  energy  without entropy=     -348.78966553  energy(sigma->0) =     -348.84570703

 POSITION                                       TOTAL-FORCE (eV/Angst)
 -----------------------------------------------------------------------------------
      4.29342     23.06424      1.47529         0.004826      0.001026      0.004708
      2.95453     16.48489      1.11837        -0.002837     -0.008361     -0.004805
      5.04157      0.21252      1.36786         0.004844     -0.016659      0.000082
      7.24957     11.73202      1.21913         0.000641      0.018223      0.005374
      3.65630      5.28583      1.42565         0.008009      0.009043      0.009742
      7.17479      2.99149      1.45760        -0.000647      0.016711      0.003792
      0.11695      7.23560      1.28404        -0.004221      0.001277     -0.003548
      1.64309     10.60402      0.97011         0.033218     -0.017335      0.026005
      8.59662     17.71975      1.42821        -0.010839      0.013736     -0.006364
      2.26320      1.48124      1.74745        -0.008969     -0.002152     -0.008816
      7.14442     21.83775      1.17360         0.006212     -0.013163      0.002258
      5.15892      9.32929      1.26733        -0.024669     -0.043851     -0.034207
      5.94363     15.54993      1.02027         0.001095     -0.014078     -0.002689
      3.00280     26.94731      1.30762        -0.000269     -0.007507     -0.002219
      9.80662     24.03985      1.59848         0.004759      0.023176      0.010463
      0.86539     14.12082      1.17811         0.007162     -0.010298      0.003885
      6.38373     25.41299      1.41259        -0.002163      0.024247      0.004377
      4.28893     12.64542      1.33775        -0.019126      0.024144     -0.011254
      5.11474     18.86236      1.12752         0.019381      0.002714      0.018541
      2.13429     20.69878      1.47028        -0.016405     -0.000894     -0.015325
 -----------------------------------------------------------------------------------
    total drift:                               -0.019783     -0.008467      0.016494
```

Its 20 atoms have −348.8457 eV, or −17.44229 eV each, and its largest force is 0.061 eV/Å. Those leftover forces are taken off the slab's, and the work that they do is added back to its energy, so that only the face moves the atoms.

The slab's point 1:

```
       N       E                     dE             d eps       ncg     rms          rms(c)
DAV:   1    -0.136970069468E+04   -0.13697E+04   -0.32368E+01  6480   0.958E+00    0.744E+01
DAV:   2    -0.137701502332E+04   -0.73143E+01   -0.36365E+01  7650   0.800E+00    0.671E+01
DAV:   3    -0.136899445396E+04    0.80206E+01   -0.35628E+01  8160   0.693E+00    0.556E+01
DAV:   4    -0.137134210805E+04   -0.23477E+01   -0.26493E+01  7530   0.623E+00    0.448E+01
DAV:   5    -0.136560274543E+04    0.57394E+01   -0.16977E+01  7080   0.459E+00    0.111E+01
DAV:   6    -0.136566456762E+04   -0.61822E-01   -0.24252E+00  7215   0.203E+00    0.785E+00
DAV:   7    -0.136563824423E+04    0.26323E-01   -0.66803E-01  7545   0.835E-01    0.517E+00
DAV:   8    -0.136567083972E+04   -0.32595E-01   -0.35670E-01  6840   0.649E-01    0.451E+00
DAV:   9    -0.136564312731E+04    0.27712E-01   -0.25592E-01  6360   0.558E-01    0.227E+00
DAV:  10    -0.136566010208E+04   -0.16975E-01   -0.91773E-02  6615   0.359E-01    0.134E+00
DAV:  11    -0.136566573359E+04   -0.56315E-02   -0.16850E-02  6645   0.164E-01    0.858E-01
DAV:  12    -0.136567292787E+04   -0.71943E-02   -0.82575E-03  6225   0.140E-01    0.507E-01
DAV:  13    -0.136567757592E+04   -0.46481E-02   -0.58641E-03  6285   0.989E-02    0.309E-01
DAV:  14    -0.136568100013E+04   -0.34242E-02   -0.31058E-03  6735   0.730E-02    0.175E-01
DAV:  15    -0.136568377114E+04   -0.27710E-02   -0.15021E-03  5430   0.499E-02    0.116E-01
DAV:  16    -0.136568709371E+04   -0.33226E-02   -0.15593E-03  4830   0.477E-02    0.754E-02
DAV:  17    -0.136568947701E+04   -0.23833E-02   -0.13730E-03  5340   0.444E-02    0.535E-02
DAV:  18    -0.136569068156E+04   -0.12045E-02   -0.67092E-04  4665   0.331E-02    0.498E-02
DAV:  19    -0.136569448573E+04   -0.38042E-02   -0.31043E-03  4710   0.528E-02    0.468E-02
DAV:  20    -0.136569509487E+04   -0.60914E-03   -0.58699E-04  5715   0.266E-02    0.290E-02
DAV:  21    -0.136569690691E+04   -0.18120E-02   -0.20067E-03  4875   0.323E-02    0.317E-02
DAV:  22    -0.136569720388E+04   -0.29697E-03   -0.31067E-04  5400   0.168E-02    0.258E-02
DAV:  23    -0.136569761341E+04   -0.40953E-03   -0.25168E-04  4230   0.150E-02    0.167E-02
DAV:  24    -0.136569779310E+04   -0.17969E-03   -0.64150E-05  4875   0.801E-03    0.132E-02
DAV:  25    -0.136569810918E+04   -0.31609E-03   -0.57669E-05  4110   0.770E-03    0.105E-02
DAV:  26    -0.136569835124E+04   -0.24206E-03   -0.47358E-05  4395   0.584E-03    0.858E-03
DAV:  27    -0.136569853735E+04   -0.18611E-03   -0.30272E-05  4260   0.427E-03    0.589E-03
DAV:  28    -0.136569863368E+04   -0.96333E-04   -0.10679E-05  4050   0.301E-03    0.384E-03
DAV:  29    -0.136569876006E+04   -0.12638E-03   -0.25887E-05  4200   0.334E-03    0.261E-03
DAV:  30    -0.136569881161E+04   -0.51549E-04   -0.84830E-06  3930   0.229E-03    0.204E-03
DAV:  31    -0.136569884372E+04   -0.32108E-04   -0.69216E-06  3960   0.192E-03    0.146E-03
DAV:  32    -0.136569886118E+04   -0.17462E-04   -0.45170E-06  3930   0.163E-03
   1 F= -.13656989E+04 E0= -.13654289E+04  d E =-.539824E+00

  FREE ENERGIE OF THE ION-ELECTRON SYSTEM (eV)
  ---------------------------------------------------
  free  energy   TOTEN  =     -1365.69886118 eV

  energy  without entropy=    -1365.15903701  energy(sigma->0) =    -1365.42894910

 dipolmoment           0.000000      0.000000     -0.019149 electrons x Angstroem

 POSITION                                       TOTAL-FORCE (eV/Angst)
 -----------------------------------------------------------------------------------
      3.00928     16.43033      7.89681         0.147079      0.100575     -0.129550
      7.11344     11.85305      7.94454         0.197632      0.046227      0.048172
      5.07759      0.00969      8.11092         0.221680      0.181398     -0.073643
      4.12837     23.12373      8.21838         0.160750      0.108496     -0.062107
      8.94127     15.77134     10.56582        -0.080022     -0.091737      0.237114
      4.74970     11.01847     10.66658        -0.105945      0.211765      0.372992
      6.00341     27.01412     10.81531        -0.112541     -0.042315      0.171524
     10.28017     22.35068     10.92273        -0.076610     -0.001398      0.229442
      6.44140     15.05779     13.28338         0.106339     -0.030552     -0.211468
      2.24983     10.30492     13.38414         0.071338      0.167758     -0.333012
      3.50354     26.30057     13.53287         0.095199      0.015526      0.003781
      7.78029     21.63713     13.64029         0.073638      0.106378     -0.224062
      4.06106     14.30328     16.00964        -0.149912     -0.094425      0.005842
      8.10184      9.69954     16.12453        -0.147276     -0.125054     -0.006803
      9.69661     25.37168     16.23025        -0.123968      0.002306      0.014149
      5.22511     20.97793     16.32489        -0.141276     -0.059220      0.071936
      8.33161      7.10378      7.69896        -0.027399     -0.061710     -0.022986
      3.67926      5.58988      7.85416         0.022955     -0.070757     -0.049111
      7.07713      2.82614      7.92737         0.023407      0.013118     -0.048571
      6.10369      6.52204     10.73149        -0.054920     -0.037788     -0.028081
      1.15642      4.57228     10.87310         0.066287     -0.020830     -0.494622
      4.67492      2.27793     10.90505        -0.021079      0.126524     -0.230350
      3.60382      5.80849     13.44905        -0.220558     -0.050285      0.356832
      7.14317      3.85873     13.59066        -0.011675     -0.031821      0.219345
      2.17504      1.56438     13.62261         0.069495     -0.033403      0.337769
      0.82887      5.17765     16.50717         0.011584     -0.037825      0.038710
      4.71273      3.36756     16.60261         0.009911      0.006834      0.035506
      8.10401      0.71355     16.55538         0.097286      0.086506      0.084846
      1.46042     10.46898      7.83664         0.097797      0.051058     -0.059206
      5.96668     15.40559      7.83721         0.010270      0.171746     -0.034820
      5.04656     18.73036      8.10375         0.066014     -0.218302     -0.112315
      6.95789     21.69805      8.06116         0.159266      0.074911     -0.192879
      9.36548     14.10106      8.04333        -0.012603     -0.126201     -0.112516
      5.14351      9.41334      8.16654        -0.169233     -0.178686     -0.202005
     11.55101     26.70377      8.11146         0.003195      0.058170      0.006701
      4.16640     12.57407      8.11326         0.012770      0.092211      0.068220
      6.38366     25.35909      8.26066        -0.085289     -0.088774     -0.153445
      8.59201     17.62884      8.19802        -0.157400      0.063931      0.053013
     10.61046     20.70064      8.34396        -0.197037      0.072641     -0.048763
      9.65974     23.96458      8.40209         0.032510     -0.130558      0.118436
      2.27718      1.32468      8.44710         0.027425      0.112823      0.007971
      7.62984      9.89047     10.41756         0.129323     -0.220638     -0.078911
      3.44376     14.83638     10.46772         0.161474     -0.219525      0.081752
      2.61487     18.14881     10.57497        -0.108919      0.054182      0.173030
      4.64455     21.12420     10.62104         0.026052     -0.279224      0.107589
      6.85214     13.40727     10.62556        -0.245620      0.163294      0.173689
      2.65904      8.61574     10.71478        -0.285101      0.035014     -0.300132
      8.98954     26.23376     10.75507         0.219796     -0.133737      0.136678
      1.78905     11.93187     10.78520        -0.003372      0.118478      0.123418
      3.88385     24.69944     10.86004        -0.275466      0.178569      0.237612
      6.09675     17.00620     10.87566         0.096639     -0.092220      0.112814
      8.12104     19.98523     10.91773        -0.169887      0.140518     -0.234983
      7.30675     23.32630     11.04593         0.016814      0.006690      0.112511
      8.24995      0.76769     11.19490        -0.056272      0.107497     -0.333982
      5.12996      9.17692     13.13512        -0.064713      0.129705     -0.005690
      9.43050     14.12283     13.18528        -0.069579     -0.016419     -0.101485
      8.60161     17.43526     13.29253         0.189637     -0.139703      0.206212
     10.63129     20.41064     13.33860        -0.080102      0.082648     -0.101771
      4.35226     12.69371     13.34312         0.233469     -0.174055     -0.149554
      8.64579      7.90219     13.43234         0.124829     -0.071261      0.029864
      6.48967     25.52021     13.47263        -0.018127     -0.031041      0.106162
      7.77580     11.21832     13.50276        -0.160439      0.111214     -0.050733
      9.87060     23.98589     13.57760         0.191270     -0.257518     -0.267758
      3.59687     16.29265     13.59322        -0.076975      0.264058     -0.101351
      5.62116     19.27168     13.63528         0.116500     -0.072260     -0.134863
      4.80687     22.61275     13.76349        -0.082309      0.073397     -0.146780
      5.75007      0.05414     13.91246         0.184392      0.050789      0.193311
      2.54719      8.59949     15.78305         0.172767     -0.115340      0.059066
      7.02545     13.47323     15.83826        -0.043171      0.119293     -0.155971
      6.10207     16.71046     15.86743         0.215638     -0.088506      0.049526
      8.13753     19.76986     16.00230         0.160924     -0.033513     -0.032045
      1.82830     12.00670     15.90031         0.110879      0.063944      0.138558
      6.16499      7.37129     15.91216        -0.114769     -0.096283      0.073008
      4.17789     24.83891     16.10607         0.023867      0.038920     -0.033976
      5.18530     10.66993     16.20844        -0.061167     -0.060299      0.016010
      7.37558     23.27254     16.19518         0.030495      0.088138      0.080229
      9.73403     15.71650     16.15595        -0.182826     -0.064353      0.188205
      3.19393     18.67009     16.10849        -0.072036      0.236799      0.111780
     10.78462     22.05207     16.39839        -0.091414     -0.190298     -0.033158
      7.11284     26.92953     16.53819        -0.031585     -0.046215      0.100137
 -----------------------------------------------------------------------------------
    total drift:                               -0.010730      0.005784     -0.004534
```

The whole job in r²SCAN+rVV10, with the crystal's run, took 230 minutes on a machine with 60 CPU cores. For each point the relaxation's driver returned the following. Its force is the largest on a free atom, after the crystal's are taken off.

| Point | Energy (eV) | Work added back (eV) | Largest force (eV/Å) | Surface energy (J/m²) | Expected further fall (J/m²) | Electronic cycles |
| --- | --- | --- | --- | --- | --- | --- |
| 1 | −1365.4289 | 0.0013 | 0.301 | 1.0277 | 0.0094 | 32 |

At the lowest point, γ = (E_slab + W − N e_crystal)/2A = (−1365.4289 + (0.0013) − 80 × (−17.44229))/(2 × 233.51) = 0.06414 eV/Å², or 1.028 J/m². PET-MAD gave 1.059. The largest force on a held atom is 0.50 eV/Å. No step was taken in DFT, so this is its energy at PET-MAD's geometry, and a step is expected to gain 0.0094 J/m².

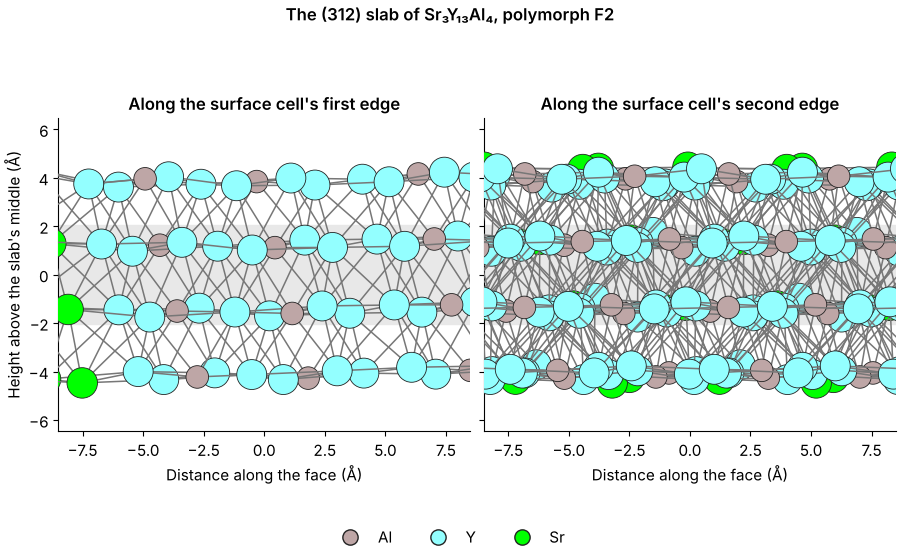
The (312) slab as PET-MAD relaxed it, seen edge on from two directions, with vacuum above and below. The grey band spans the atoms that were held where the crystal has them.

To test the thickness, the same cut is relaxed in PET-MAD with more repeats and a deeper skin of free atoms, in the cut's own symmetry. It returned:

| Atoms | Thickness (Å) | Energy (eV) | Crystal's energy per atom (eV) | γ (J/m²) |
| --- | --- | --- | --- | --- |
| 80 | 8.93 | −342.4265 | −4.666320 | 1.0593 |
| 100 | 11.65 | −435.7419 | −4.666320 | 1.0597 |

Once relaxed it has Sr, Y and Al outermost. The atom that moved most is Sr 26, by 0.45 Å. The atoms are numbered in the order of VASP's output. In the table x and y lie in the face and z is the height above the slab's middle, all in Å. The move is from the atom's place in the crystal, and a positive outward move is away from the middle. Neighbours are counted out to the bonds' cutoffs.

| Atom | x | y | z | Move | Outward | Neighbours in the crystal, as cut and relaxed |
| --- | --- | --- | --- | --- | --- | --- |
| Al 1 | 3.009 | 16.430 | −4.268 | 0.091 | −0.049 | 8, 6, 6 |
| Al 2 | 7.113 | 11.853 | −4.220 | 0.182 | +0.004 | 8, 6, 6 |
| Al 3 | 5.078 | 0.010 | −4.054 | 0.206 | −0.013 | 8, 6, 6 |
| Al 4 | 4.128 | 23.124 | −3.947 | 0.176 | −0.013 | 8, 6, 6 |
| Al 5 | 8.941 | 15.771 | −1.599 | held |  | 8, 8, 8 |
| Al 6 | 4.750 | 11.018 | −1.498 | held |  | 8, 8, 8 |
| Al 7 | 6.003 | 27.014 | −1.350 | held |  | 8, 8, 8 |
| Al 8 | 10.280 | 22.351 | −1.242 | held |  | 8, 8, 8 |
| Al 9 | 6.441 | 15.058 | 1.118 | held |  | 8, 8, 8 |
| Al 10 | 2.250 | 10.305 | 1.219 | held |  | 8, 8, 8 |
| Al 11 | 3.504 | 26.301 | 1.368 | held |  | 8, 8, 8 |
| Al 12 | 7.780 | 21.637 | 1.475 | held |  | 8, 8, 8 |
| Al 13 | 4.061 | 14.303 | 3.845 | 0.127 | +0.009 | 8, 6, 6 |
| Al 14 | 8.102 | 9.700 | 3.960 | 0.174 | +0.023 | 8, 6, 6 |
| Al 15 | 9.697 | 25.372 | 4.065 | 0.299 | −0.020 | 8, 6, 7 |
| Al 16 | 5.225 | 20.978 | 4.160 | 0.084 | −0.033 | 8, 6, 6 |
| Sr 17 | 8.332 | 7.104 | −4.466 | 0.437 | +0.315 | 12, 8, 8 |
| Sr 18 | 3.679 | 5.590 | −4.311 | 0.429 | +0.301 | 12, 8, 8 |
| Sr 19 | 7.077 | 2.826 | −4.238 | 0.323 | +0.260 | 13, 9, 9 |
| Sr 20 | 6.104 | 6.522 | −1.434 | held |  | 12, 12, 12 |
| Sr 21 | 1.156 | 4.572 | −1.292 | held |  | 12, 12, 12 |
| Sr 22 | 4.675 | 2.278 | −1.260 | held |  | 13, 13, 13 |
| Sr 23 | 3.604 | 5.808 | 1.284 | held |  | 12, 12, 12 |
| Sr 24 | 7.143 | 3.859 | 1.426 | held |  | 12, 12, 12 |
| Sr 25 | 2.175 | 1.564 | 1.458 | held |  | 13, 13, 13 |
| Sr 26 | 0.829 | 5.178 | 4.342 | 0.446 | +0.341 | 12, 8, 8 |
| Sr 27 | 4.713 | 3.368 | 4.438 | 0.375 | +0.294 | 12, 8, 8 |
| Sr 28 | 8.104 | 0.714 | 4.390 | 0.262 | +0.215 | 13, 9, 9 |
| Y 29 | 1.460 | 10.469 | −4.328 | 0.265 | −0.137 | 12, 8, 8 |
| Y 30 | 5.967 | 15.406 | −4.328 | 0.170 | −0.087 | 12, 8, 8 |
| Y 31 | 5.047 | 18.730 | −4.061 | 0.288 | −0.246 | 12, 8, 8 |
| Y 32 | 6.958 | 21.698 | −4.104 | 0.281 | −0.158 | 12, 8, 8 |
| Y 33 | 9.365 | 14.101 | −4.122 | 0.137 | −0.135 | 14, 10, 10 |
| Y 34 | 5.144 | 9.413 | −3.998 | 0.190 | −0.169 | 13, 9, 9 |
| Y 35 | 11.551 | 26.704 | −4.054 | 0.262 | −0.074 | 12, 8, 8 |
| Y 36 | 4.166 | 12.574 | −4.052 | 0.149 | −0.046 | 12, 9, 9 |
| Y 37 | 6.384 | 25.359 | −3.904 | 0.130 | −0.118 | 14, 10, 10 |
| Y 38 | 8.592 | 17.629 | −3.967 | 0.099 | −0.040 | 12, 9, 9 |
| Y 39 | 10.610 | 20.701 | −3.821 | 0.144 | −0.144 | 12, 9, 9 |
| Y 40 | 9.660 | 23.965 | −3.763 | 0.181 | −0.074 | 12, 9, 9 |
| Y 41 | 2.277 | 1.325 | −3.718 | 0.160 | +0.030 | 12, 9, 9 |
| Y 42 | 7.630 | 9.890 | −1.747 | held |  | 12, 12, 12 |
| Y 43 | 3.444 | 14.836 | −1.697 | held |  | 12, 12, 12 |
| Y 44 | 2.615 | 18.149 | −1.590 | held |  | 12, 12, 12 |
| Y 45 | 4.645 | 21.124 | −1.544 | held |  | 12, 12, 12 |
| Y 46 | 6.852 | 13.407 | −1.539 | held |  | 14, 14, 14 |
| Y 47 | 2.659 | 8.616 | −1.450 | held |  | 13, 13, 13 |
| Y 48 | 8.990 | 26.234 | −1.410 | held |  | 12, 12, 12 |
| Y 49 | 1.789 | 11.932 | −1.380 | held |  | 12, 12, 12 |
| Y 50 | 3.884 | 24.699 | −1.305 | held |  | 14, 14, 14 |
| Y 51 | 6.097 | 17.006 | −1.289 | held |  | 12, 12, 12 |
| Y 52 | 8.121 | 19.985 | −1.247 | held |  | 12, 12, 12 |
| Y 53 | 7.307 | 23.326 | −1.119 | held |  | 12, 12, 12 |
| Y 54 | 8.250 | 0.768 | −0.970 | held |  | 12, 12, 12 |
| Y 55 | 5.130 | 9.177 | 0.970 | held |  | 12, 12, 12 |
| Y 56 | 9.431 | 14.123 | 1.020 | held |  | 12, 12, 12 |
| Y 57 | 8.602 | 17.435 | 1.128 | held |  | 12, 12, 12 |
| Y 58 | 10.631 | 20.411 | 1.174 | held |  | 12, 12, 12 |
| Y 59 | 4.352 | 12.694 | 1.178 | held |  | 14, 14, 14 |
| Y 60 | 8.646 | 7.902 | 1.267 | held |  | 13, 13, 13 |
| Y 61 | 6.490 | 25.520 | 1.308 | held |  | 12, 12, 12 |
| Y 62 | 7.776 | 11.218 | 1.338 | held |  | 12, 12, 12 |
| Y 63 | 9.871 | 23.986 | 1.413 | held |  | 14, 14, 14 |
| Y 64 | 3.597 | 16.293 | 1.428 | held |  | 12, 12, 12 |
| Y 65 | 5.621 | 19.272 | 1.470 | held |  | 12, 12, 12 |
| Y 66 | 4.807 | 22.613 | 1.598 | held |  | 12, 12, 12 |
| Y 67 | 5.750 | 0.054 | 1.747 | held |  | 12, 12, 12 |
| Y 68 | 2.547 | 8.599 | 3.618 | 0.174 | −0.070 | 12, 9, 9 |
| Y 69 | 7.025 | 13.473 | 3.673 | 0.131 | −0.065 | 12, 9, 9 |
| Y 70 | 6.102 | 16.710 | 3.702 | 0.143 | −0.143 | 12, 9, 9 |
| Y 71 | 8.138 | 19.770 | 3.837 | 0.091 | −0.054 | 12, 9, 9 |
| Y 72 | 1.828 | 12.007 | 3.735 | 0.164 | −0.160 | 14, 10, 10 |
| Y 73 | 6.165 | 7.371 | 3.747 | 0.300 | −0.238 | 13, 9, 9 |
| Y 74 | 4.178 | 24.839 | 3.941 | 0.209 | −0.084 | 12, 9, 9 |
| Y 75 | 5.185 | 10.670 | 4.043 | 0.189 | −0.012 | 12, 8, 8 |
| Y 76 | 7.376 | 23.273 | 4.030 | 0.100 | −0.100 | 14, 10, 10 |
| Y 77 | 9.734 | 15.716 | 3.991 | 0.256 | −0.155 | 12, 8, 8 |
| Y 78 | 3.194 | 18.670 | 3.943 | 0.278 | −0.244 | 12, 8, 8 |
| Y 79 | 10.785 | 22.052 | 4.233 | 0.174 | −0.083 | 12, 8, 9 |
| Y 80 | 7.113 | 26.930 | 4.373 | 0.418 | −0.092 | 12, 8, 8 |

These are the cut slab's bonds that have an atom within 2 Å of the outermost ones, with the same pairs of atoms after relaxing.

| Bond | Count | Mean and range as cut (Å) | Relaxed (Å) |
| --- | --- | --- | --- |
| Al–Y | 60 | 3.139 (3.08 to 3.21) | 3.104 (2.96 to 3.28) |
| Al–Sr | 4 | 3.504 (3.50) | 3.530 (3.43 to 3.62) |
| Sr–Sr | 22 | 4.043 (3.76 to 4.48) | 4.242 (3.81 to 4.82) |
| Sr–Y | 26 | 3.936 (3.51 to 4.32) | 4.024 (3.56 to 4.53) |
| Y–Y | 118 | 3.617 (3.36 to 3.78) | 3.558 (3.29 to 3.86) |

The surface stress f is the face's pull on the crystal along it. VASP printed these stresses for the slab's lowest point and then for the crystal, where a negative one is tension. x and y are those of the coordinates above, in which the surface cell's edges are (8.487, 0.000) and (3.462, 27.515) Å.

```
  Direction    XX          YY          ZZ          XY          YZ          ZX
  in kB      -5.09336    -4.32838     1.52816     1.04054    -0.61169    -0.46116

  Direction    XX          YY          ZZ          XY          YZ          ZX
  in kB      -0.02022     1.14472    -0.26588    -0.41020     0.32433     1.27851
```

With the slab's cell of 5681.3 Å³, and the 2538.3 Å³ that its atoms fill in the crystal, f = −0.01 (σ_slab V_slab − σ_crystal V_crystal)/2A in N/m. So f_xx = −0.01 × (−5.093 × 5681.3 − (−0.020) × 2538.3)/(2 × 233.51) = 0.62 N/m, and likewise f_yy = 0.59 and f_xy = −0.15. Its principal values are 0.45 and 0.75 N/m. A positive value means that the face would shrink, and each is the mean of the slab's two sides.

By Tersoff and Hamann's rule, an STM's current follows the density of the states between the Fermi level and the bias, at the tip. The tip is set to follow the density that those states have on average 2.5 Å above the outermost atom, or 8 times their largest near 5 Å if that is more. From VASP's partial densities the program returned:

| States | Window on the slab's zero (eV) | Levels in it | Density followed (e/Å³) | Lowest and highest tip (Å) | Corrugation (Å) |
| --- | --- | --- | --- | --- | --- |
| filled | −0.58 to −0.08 | 138 | 1.13e−03 | 1.71 and 3.04 | 1.33 |
| empty | −0.08 to 0.42 | 165 | 2.40e−03 | 1.63 and 3.10 | 1.47 |

The tip is kept between −2.0 and 5 Å. An image that rests on few levels depends on the k-mesh.

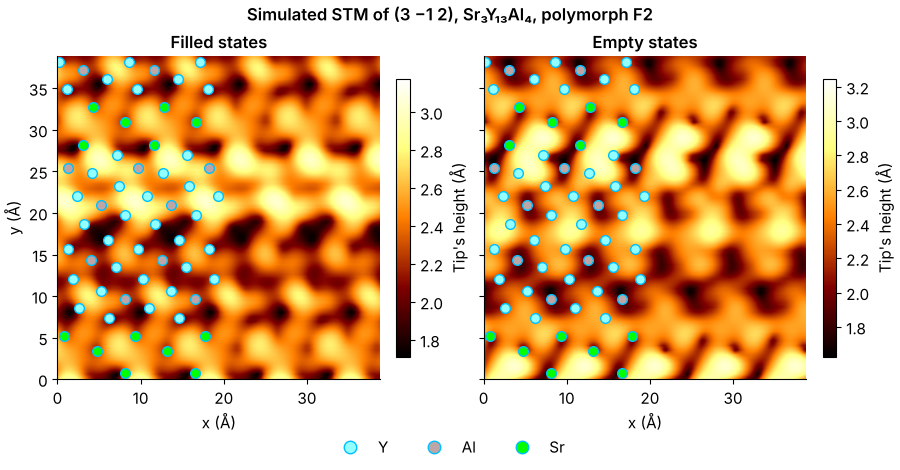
The (312) slab's upper side, which is (3 −1 2), in a simulated constant-current STM, from its filled and empty states within 0.5 eV of the Fermi level. Heights are from the outermost atom, and the atoms within 1.2 Å of that are marked in the left half.

#### The (1 1 −6) face

The slab has 80 atoms in 4 repeats of the crystal, and as cut is 11.2 Å thick between its outermost atoms, with 15.4 Å of vacuum. Its surface cell is 6.613 by 33.977 Å at 93.0°, with an area of 224.39 Å², and its k-mesh is 5×1×1. The cut breaks 34 Y–Y bonds, 15 Al–Y bonds, 11 Sr–Sr bonds, 8 Sr–Y bonds and 1 Al–Sr bond in each surface cell. For speed the projectors are applied in real space, here and in the crystal's run. Its two sides differ, so a dipole correction is applied, and the energy is the mean of the two. The 23 atoms nearest the middle are held.

The crystal itself is calculated first, in a cell with the same surface vectors and a 5×1×12 mesh, so that errors of the mesh cancel. VASP printed:

```
  FREE ENERGIE OF THE ION-ELECTRON SYSTEM (eV)
  ---------------------------------------------------
  free  energy   TOTEN  =      -348.90158258 eV

  energy  without entropy=     -348.78590742  energy(sigma->0) =     -348.84374500

 POSITION                                       TOTAL-FORCE (eV/Angst)
 -----------------------------------------------------------------------------------
      2.49885     32.29676      1.56341         0.004428      0.003527     -0.001115
      3.98870     23.85843      1.29863         0.002510     -0.002265      0.002740
      5.40036      4.52306      2.12076         0.010922     -0.002707      0.006271
      2.88713     17.63681      0.80145        -0.000291      0.013309     -0.010636
      2.55334     10.29291      1.48218         0.008847      0.008412     -0.003308
     -0.61409      7.97599      2.11694        -0.007592      0.006298     -0.007852
     -0.91926     12.32166      1.06523        -0.004824     -0.000897     -0.001115
      5.51379     15.99803      0.59011         0.047255     -0.000547      0.018301
      1.40775     25.59880      1.44691        -0.009970      0.005960     -0.008483
      2.90430      6.31863      2.25748        -0.008110     -0.006158      0.001804
     -1.52516     30.56589      1.41076         0.002196     -0.009763      0.008552
      2.34293     14.50683      0.57051        -0.029612     -0.047828      0.026630
      0.14192     22.42189      0.98022        -0.004291     -0.007491      0.004302
      1.54976      3.21064      1.70274        -0.002396      0.003593     -0.003747
     -0.24752     33.77284      1.85815         0.006079      0.011836     -0.007063
      3.44645     20.76043      1.04314         0.013640      0.000219      0.004985
      4.81907      1.45236      1.82891        -0.002102      0.016548     -0.013883
      0.15716     19.06780      1.13807        -0.030433      0.007430     -0.017384
      4.62216     26.99709      1.55646         0.019188      0.001177      0.006324
      1.86678     29.16829      1.29804        -0.015442     -0.000654     -0.005322
 -----------------------------------------------------------------------------------
    total drift:                                0.013135     -0.008730     -0.020068
```

Its 20 atoms have −348.8437 eV, or −17.44219 eV each, and its largest force is 0.062 eV/Å. Those leftover forces are taken off the slab's, and the work that they do is added back to its energy, so that only the face moves the atoms.

The slab's point 1:

```
       N       E                     dE             d eps       ncg     rms          rms(c)
DAV:   1    -0.137928414535E+04   -0.13793E+04   -0.44671E+01  3360   0.109E+01    0.816E+01
DAV:   2    -0.142648147869E+04   -0.47197E+02   -0.98661E+01  3945   0.152E+01    0.101E+02
DAV:   3    -0.136524642821E+04    0.61235E+02   -0.82657E+01  4080   0.946E+00    0.543E+01
DAV:   4    -0.136686489615E+04   -0.16185E+01   -0.28304E+01  3750   0.596E+00    0.387E+01
DAV:   5    -0.137112532876E+04   -0.42604E+01   -0.30110E+01  3615   0.627E+00    0.417E+01
DAV:   6    -0.136570045203E+04    0.54249E+01   -0.16606E+01  3690   0.429E+00    0.127E+01
DAV:   7    -0.136581223124E+04   -0.11178E+00   -0.43742E+00  3690   0.219E+00    0.950E+00
DAV:   8    -0.136563791145E+04    0.17432E+00   -0.27340E+00  3300   0.150E+00    0.753E+00
DAV:   9    -0.136554830947E+04    0.89602E-01   -0.63616E-01  3225   0.880E-01    0.472E+00
DAV:  10    -0.136554943453E+04   -0.11251E-02   -0.24637E-01  3585   0.509E-01    0.280E+00
DAV:  11    -0.136556261477E+04   -0.13180E-01   -0.52636E-02  3585   0.293E-01    0.195E+00
DAV:  12    -0.136556911455E+04   -0.64998E-02   -0.31239E-02  3465   0.209E-01    0.115E+00
DAV:  13    -0.136557818397E+04   -0.90694E-02   -0.13248E-02  3060   0.160E-01    0.834E-01
DAV:  14    -0.136558390636E+04   -0.57224E-02   -0.80579E-03  3240   0.119E-01    0.503E-01
DAV:  15    -0.136558842486E+04   -0.45185E-02   -0.50717E-03  3255   0.925E-02    0.218E-01
DAV:  16    -0.136559020561E+04   -0.17807E-02   -0.15290E-03  3510   0.485E-02    0.169E-01
DAV:  17    -0.136559335719E+04   -0.31516E-02   -0.15138E-03  2790   0.501E-02    0.149E-01
DAV:  18    -0.136559438989E+04   -0.10327E-02   -0.60750E-04  2595   0.321E-02    0.971E-02
DAV:  19    -0.136559686067E+04   -0.24708E-02   -0.12942E-03  2445   0.425E-02    0.591E-02
DAV:  20    -0.136559820379E+04   -0.13431E-02   -0.80686E-04  2565   0.325E-02    0.411E-02
DAV:  21    -0.136560005900E+04   -0.18552E-02   -0.10127E-03  2415   0.304E-02    0.297E-02
DAV:  22    -0.136560216332E+04   -0.21043E-02   -0.20984E-03  2655   0.341E-02    0.241E-02
DAV:  23    -0.136560262917E+04   -0.46585E-03   -0.35794E-04  2730   0.159E-02    0.218E-02
DAV:  24    -0.136560313733E+04   -0.50816E-03   -0.30451E-04  2460   0.129E-02    0.169E-02
DAV:  25    -0.136560353535E+04   -0.39802E-03   -0.39164E-04  2670   0.125E-02    0.146E-02
DAV:  26    -0.136560364138E+04   -0.10603E-03   -0.25644E-05  2310   0.510E-03    0.143E-02
DAV:  27    -0.136560379748E+04   -0.15610E-03   -0.96946E-05  2370   0.695E-03    0.123E-02
DAV:  28    -0.136560398811E+04   -0.19063E-03   -0.39765E-05  2220   0.523E-03    0.709E-03
DAV:  29    -0.136560410285E+04   -0.11475E-03   -0.24943E-05  2190   0.411E-03    0.613E-03
DAV:  30    -0.136560427545E+04   -0.17260E-03   -0.41291E-05  2160   0.429E-03    0.427E-03
DAV:  31    -0.136560436967E+04   -0.94220E-04   -0.18262E-05  2145   0.310E-03    0.354E-03
DAV:  32    -0.136560442583E+04   -0.56157E-04   -0.15711E-05  2115   0.273E-03    0.354E-03
DAV:  33    -0.136560446305E+04   -0.37223E-04   -0.98368E-06  2130   0.276E-03    0.190E-03
DAV:  34    -0.136560447742E+04   -0.14368E-04   -0.32855E-06  1770   0.170E-03
   1 F= -.13656045E+04 E0= -.13653380E+04  d E =-.532986E+00

  FREE ENERGIE OF THE ION-ELECTRON SYSTEM (eV)
  ---------------------------------------------------
  free  energy   TOTEN  =     -1365.60447742 eV

  energy  without entropy=    -1365.07149180  energy(sigma->0) =    -1365.33798461

 dipolmoment           0.000000      0.000000     -0.048842 electrons x Angstroem

 POSITION                                       TOTAL-FORCE (eV/Angst)
 -----------------------------------------------------------------------------------
      4.19948     24.08286      8.02044         0.157113     -0.003537      0.148589
      2.44023     32.29068      8.07844         0.088011     -0.089474     -0.123684
      5.28005      4.43568      8.59314         0.021640     -0.059279     -0.075544
      1.71556     19.90869     10.06007         0.120859     -0.195622      0.007582
      2.89086     26.10264     10.52491         0.010119      0.011761     -0.007086
      3.18816      0.58140     10.82884        -0.075707      0.080310      0.088716
      4.33102      6.75971     11.35072         0.102884      0.110651      0.201653
      0.74846     22.11010     12.85941        -0.015833      0.133402     -0.165157
      1.85003     28.33173     13.35659         0.126547      0.033998      0.079471
      2.13664      2.83959     13.62136        -0.300860     -0.171726     -0.224709
      3.26168      8.99636     14.17871         0.180501     -0.067345     -0.164923
     -0.36843     24.37812     15.60302        -0.017103      0.007362     -0.126600
      0.80642     30.52351     16.15349         0.037137      0.009742      0.074807
      1.13712      5.00515     16.43829        -0.080782      0.194165      0.038893
      2.26187     11.15112     16.98202        -0.066581      0.231350     -0.036776
     -1.36308     26.58179     18.44660        -0.058759      0.196148      0.036693
      2.82426     10.17070      7.87426         0.012839      0.073153     -0.056614
      6.08411      7.73645      8.41051        -0.070208      0.017153     -0.057407
      4.64438     14.56630      9.85814         0.021455      0.009964     -0.004786
      1.46149     12.48660     10.73620        -0.041172     -0.040932      0.014363
      4.92984     10.21264     11.34689         0.007682     -0.121774     -0.094049
      3.55533     16.79495     13.12319         0.232148     -0.214195      0.158318
      0.41466     14.76621     13.54014        -0.115391      0.181752     -0.030325
      3.86050     12.44928     14.17489        -0.006108      0.061372     -0.016473
      2.75169     19.18390     16.07991         0.035331     -0.012007     -0.004351
     -0.46778     17.14391     16.55177         0.012097     -0.008683      0.026408
      2.89228     14.60965     17.26506        -0.008799     -0.009022     -0.024101
      0.85498     21.11361     18.85806         0.021420     -0.064877      0.085339
      1.75053     29.27400      7.86267         0.122499     -0.048115     -0.160428
     -1.58380     30.65371      8.08724        -0.044220     -0.064641     -0.097119
      1.36951     25.40309      8.01669        -0.156190      0.072441     -0.059187
      4.54226     27.14596      8.08367        -0.009813     -0.038447      0.108207
      1.60569      3.33245      8.14593        -0.021933     -0.018198     -0.062270
      4.80507      1.41983      8.35884         0.031117      0.062038     -0.130282
     -0.20794     33.85212      8.32167        -0.107857     -0.054527      0.076460
      2.91321      6.32768      8.80314         0.054817      0.134720     -0.025207
      1.29488     16.92194     10.10315         0.033144     -0.063050     -0.115266
      4.44976     18.44216      9.98415        -0.077897     -0.121072     -0.129522
     -0.89582     24.87071     10.38971        -0.013197     -0.053697     -0.118782
      2.44821     22.99764     10.34343         0.126175     -0.088852      0.001897
     -0.85191     21.58044     10.23657        -0.164743      0.209019      0.042649
      0.73871     31.41876     10.56929        -0.179031     -0.070021     -0.062138
      4.03791     32.83510     10.67726         0.071326      0.022257      0.023608
      0.36104     27.91782     10.65130         0.043512      0.201666     -0.089396
      3.52337     29.24737     10.79875         0.123831     -0.018687      0.164509
      0.46506      5.40771     10.91598         0.020129     -0.005748      0.061928
      3.67127      3.66660     11.10451        -0.108587      0.064847     -0.067373
      0.44228      2.06685     11.03152         0.037120      0.056469      0.122990
      1.83496      8.55527     11.48744         0.004702     -0.081403     -0.229361
      0.20426     18.98012     12.62847        -0.483819      0.306943      0.242698
      3.37511     20.47132     12.64807         0.367928      0.086877     -0.023874
      4.61652     26.89518     13.03818        -0.188471      0.015082     -0.062399
      1.30778     25.23373     13.10109         0.138696      0.022880     -0.057579
      4.63176     23.54109     13.19602        -0.251622     -0.184797      0.063556
     -0.27190     33.64158     13.35600        -0.066573      0.140260      0.057517
      4.72591      1.10872     13.46871         0.109970     -0.107623      0.053786
     -0.73093     30.07210     13.50487        -0.080146     -0.043692     -0.014733
      2.48349     31.47039     13.61442         0.129383     -0.066191      0.132566
      6.02436      7.68393     13.76069        -0.044632      0.050919      0.093502
      2.68039      5.92566     13.88687         0.317026      0.003645     -0.099288
      6.00355      4.31568     13.91611        -0.063574     -0.115483      0.087791
      0.76562     10.79192     14.31544        -0.201700     -0.212998      0.075157
     -0.77342     21.23192     15.37795        -0.107013     -0.049781      0.159754
      2.25774     22.73254     15.51260         0.181939     -0.030958      0.026824
      3.58953     29.14786     15.92053        -0.108959      0.028101     -0.093162
      0.30905     27.44285     15.85856         0.059261     -0.026368      0.111864
      3.50097     25.81879     16.01192        -0.027473      0.042714     -0.060673
      0.44530      1.89767     16.12775         0.057851     -0.003530     -0.060789
      3.61477      3.26564     16.16003         0.023485     -0.189178      0.113769
      4.87808     32.23517     16.25030         0.089466      0.096103     -0.017288
      1.51883     33.56682     16.25956         0.030087      0.053108      0.000252
      4.94079      9.75113     16.59413        -0.036363      0.080796     -0.057018
      1.64538      8.13568     16.61605        -0.094532     -0.119914      0.105749
      4.91017      6.35753     16.66436         0.077291      0.061965      0.001029
     -0.23025     12.88281     16.81415         0.107009      0.058822      0.098929
      4.59424     23.51514     18.04793        -0.139022     -0.161953      0.047660
      1.08671     24.81766     18.16958         0.189244     -0.099545      0.034592
      2.44998     31.26184     18.57453        -0.264868     -0.028463     -0.085286
     -0.81403     29.59725     18.53708         0.091277     -0.007625      0.095895
      2.39678     27.91447     18.81591         0.073469      0.009074      0.025034
 -----------------------------------------------------------------------------------
    total drift:                                0.014693     -0.009075     -0.002181
```

The slab's point 2, which is its lowest:

```
       N       E                     dE             d eps       ncg     rms          rms(c)
DAV:   1    -0.136114869179E+04   -0.13611E+04   -0.56648E+02  2970   0.348E+01    0.796E+00
DAV:   2    -0.136561376415E+04   -0.44651E+01   -0.31313E+01  2790   0.730E+00    0.408E+00
DAV:   3    -0.136585351087E+04   -0.23975E+00   -0.22061E+00  4470   0.144E+00    0.464E+00
DAV:   4    -0.136582247167E+04    0.31039E-01   -0.32684E-01  3435   0.505E-01    0.333E+00
DAV:   5    -0.136582316073E+04   -0.68906E-03   -0.11029E-01  3315   0.329E-01    0.306E+00
DAV:   6    -0.136585314113E+04   -0.29980E-01   -0.24460E-01  3645   0.521E-01    0.312E+00
DAV:   7    -0.136581568786E+04    0.37453E-01   -0.24086E-01  3360   0.485E-01    0.103E+00
DAV:   8    -0.136582416543E+04   -0.84776E-02   -0.43702E-02  3405   0.239E-01    0.987E-01
DAV:   9    -0.136582530048E+04   -0.11351E-02   -0.11580E-02  3855   0.111E-01    0.782E-01
DAV:  10    -0.136582749615E+04   -0.21957E-02   -0.10334E-02  3630   0.108E-01    0.719E-01
DAV:  11    -0.136582762332E+04   -0.12717E-03   -0.62418E-03  3360   0.100E-01    0.247E-01
DAV:  12    -0.136582822707E+04   -0.60376E-03   -0.14377E-03  3585   0.448E-02    0.193E-01
DAV:  13    -0.136582852439E+04   -0.29731E-03   -0.41261E-04  3300   0.283E-02    0.147E-01
DAV:  14    -0.136582884018E+04   -0.31579E-03   -0.32821E-04  3360   0.271E-02    0.105E-01
DAV:  15    -0.136582900014E+04   -0.15996E-03   -0.15727E-04  2970   0.159E-02    0.526E-02
DAV:  16    -0.136582913101E+04   -0.13087E-03   -0.82100E-05  2550   0.111E-02    0.237E-02
DAV:  17    -0.136582919177E+04   -0.60757E-04   -0.13285E-05  2055   0.531E-03    0.171E-02
DAV:  18    -0.136582925377E+04   -0.62004E-04   -0.12976E-05  2025   0.375E-03    0.158E-02
DAV:  19    -0.136582933006E+04   -0.76286E-04   -0.11394E-05  2100   0.401E-03    0.686E-03
DAV:  20    -0.136582938050E+04   -0.50441E-04   -0.73664E-06  1935   0.274E-03    0.375E-03
DAV:  21    -0.136582941538E+04   -0.34885E-04   -0.42673E-06  1785   0.220E-03    0.286E-03
DAV:  22    -0.136582950480E+04   -0.89421E-04   -0.13975E-05  2130   0.271E-03    0.222E-03
DAV:  23    -0.136582953290E+04   -0.28099E-04   -0.26841E-06  1845   0.184E-03    0.158E-03
DAV:  24    -0.136582959572E+04   -0.62815E-04   -0.75710E-06  2025   0.223E-03    0.115E-03
DAV:  25    -0.136582964237E+04   -0.46655E-04   -0.62706E-06  1995   0.212E-03    0.951E-04
DAV:  26    -0.136582966741E+04   -0.25037E-04   -0.35209E-06  1875   0.177E-03    0.849E-04
DAV:  27    -0.136582971001E+04   -0.42604E-04   -0.10068E-05  2040   0.220E-03    0.682E-04
DAV:  28    -0.136582972746E+04   -0.17450E-04   -0.34497E-06  1935   0.178E-03
   1 F= -.13658297E+04 E0= -.13655678E+04  d E =-.523920E+00

  FREE ENERGIE OF THE ION-ELECTRON SYSTEM (eV)
  ---------------------------------------------------
  free  energy   TOTEN  =     -1365.82972746 eV

  energy  without entropy=    -1365.30580731  energy(sigma->0) =    -1365.56776739

 dipolmoment           0.000000      0.000000     -0.051695 electrons x Angstroem

 POSITION                                       TOTAL-FORCE (eV/Angst)
 -----------------------------------------------------------------------------------
      4.29199     24.03588      8.07665         0.011897     -0.018964      0.015356
      2.48039     32.25375      7.99395         0.012358     -0.030149     -0.004732
      5.26146      4.44032      8.53950         0.007890      0.013908      0.011055
      1.74727     19.81191     10.06318         0.018734     -0.014843     -0.033096
      2.88971     26.08484     10.53994         0.013829     -0.018873     -0.009307
      3.16215      0.60954     10.83412         0.004727      0.030139      0.002766
      4.33102      6.75971     11.35072         0.102428      0.141280      0.183352
      0.74846     22.11010     12.85941         0.000640      0.155328     -0.050481
      1.85003     28.33173     13.35659         0.114723      0.008930      0.085987
      2.13664      2.83959     13.62136        -0.183774     -0.135704     -0.238510
      3.26168      8.99636     14.17871         0.139395     -0.121145     -0.121021
     -0.35265     24.36666     15.59454         0.004094      0.015988     -0.013973
      0.77537     30.53326     16.15351        -0.005443      0.004633     -0.009794
      1.10756      5.09913     16.46170         0.011981      0.008150     -0.013333
      2.22919     11.28876     16.96088         0.010511      0.040221      0.015685
     -1.34864     26.59599     18.48995         0.026076      0.016857     -0.005642
      2.85354     10.27245      7.81277         0.002948      0.019442      0.004041
      6.08199      7.77407      8.37338        -0.003294      0.006679     -0.008581
      4.65297     14.51825      9.85215         0.001008      0.008915     -0.003852
      1.44124     12.44907     10.74588         0.009349      0.015183     -0.006914
      4.92984     10.21264     11.34689        -0.045494     -0.151967     -0.113365
      3.55533     16.79495     13.12319         0.207666     -0.175043      0.069087
      0.41466     14.76621     13.54014        -0.118574      0.179337     -0.017833
      3.86050     12.44928     14.17489         0.009485      0.113176     -0.057927
      2.78123     19.17417     16.08547        -0.002342      0.004206      0.008411
     -0.44414     17.16406     16.58145         0.009831      0.002313     -0.003811
      2.89917     14.66439     17.23638        -0.014387      0.007884      0.000953
      0.89532     21.05494     18.92537         0.016469     -0.002185      0.007680
      1.84578     29.24067      7.77799        -0.055598      0.042605      0.021954
     -1.55944     30.60714      8.00433         0.015439     -0.011227      0.010720
      1.36190     25.39801      8.01426        -0.012782      0.019123     -0.004690
      4.55638     27.10418      8.12909         0.022884     -0.017538      0.035744
      1.58278      3.33847      8.13279        -0.003169      0.004211     -0.003699
      4.79375      1.42391      8.31578        -0.008393      0.002477      0.015046
     -0.23072     33.82834      8.33856         0.014559      0.014922     -0.012665
      2.92887      6.40313      8.77651        -0.016354      0.020345     -0.005236
      1.32199     16.85427     10.01486        -0.056601     -0.031721      0.023375
      4.44146     18.38365      9.91520         0.070056     -0.001183      0.021813
     -0.85186     24.87922     10.40592        -0.018610      0.020304      0.018335
      2.48622     22.95408     10.33609         0.043357     -0.001322      0.014277
     -0.85765     21.58639     10.26100        -0.053372     -0.003257      0.005652
      0.71192     31.41210     10.52281         0.004320      0.005813     -0.042715
      4.02009     32.84845     10.64757        -0.015901     -0.027463     -0.025625
      0.39794     27.96803     10.61054         0.031408      0.011836     -0.035808
      3.56829     29.26769     10.81205         0.014276     -0.015163      0.004767
      0.46119      5.42320     10.89441        -0.012420     -0.004949     -0.013277
      3.63696      3.69297     11.06744        -0.009541      0.029966     -0.032980
      0.41979      2.08762     11.05283         0.006445     -0.001752      0.000566
      1.83496      8.55527     11.48744         0.000498     -0.069805     -0.266220
      0.20426     18.98012     12.62847        -0.464354      0.226799      0.125073
      3.37511     20.47132     12.64807         0.392997      0.028101     -0.020642
      4.61652     26.89518     13.03818        -0.093089      0.039374     -0.070619
      1.30778     25.23373     13.10109         0.167221      0.022828      0.027740
      4.63176     23.54109     13.19602        -0.241238     -0.236797      0.050277
     -0.27190     33.64158     13.35600        -0.132587      0.085317      0.016347
      4.72591      1.10872     13.46871         0.095077     -0.055419      0.054335
     -0.73093     30.07210     13.50487        -0.044756     -0.024947      0.002524
      2.48349     31.47039     13.61442         0.106412     -0.009457      0.085797
      6.02436      7.68393     13.76069        -0.004717      0.090006      0.087739
      2.68039      5.92566     13.88687         0.272830     -0.013816     -0.018442
      6.00355      4.31568     13.91611        -0.107044     -0.034203      0.084652
      0.76562     10.79192     14.31544        -0.224453     -0.156608      0.141596
     -0.76669     21.23471     15.42658        -0.028818     -0.026587      0.021122
      2.30449     22.71851     15.52304         0.036833      0.005873      0.020594
      3.57318     29.17963     15.90989        -0.012926      0.015386     -0.017038
      0.32992     27.43593     15.90327         0.012054     -0.019447      0.048539
      3.52763     25.82927     16.02041        -0.002825      0.026119     -0.012865
      0.46967      1.92824     16.10304        -0.018891     -0.008035     -0.001537
      3.60960      3.25660     16.19466        -0.018471      0.027957      0.018650
      4.89386     32.28268     16.29161         0.004214      0.000452     -0.014427
      1.52976     33.59299     16.24226         0.014367     -0.024896     -0.001610
      4.90527      9.83859     16.57548        -0.013504      0.004734     -0.018400
      1.61215      8.18309     16.66270         0.029093      0.007913     -0.022998
      4.90296      6.42819     16.66320        -0.011075      0.009505     -0.001550
     -0.23636     12.96888     16.86814        -0.003420     -0.012799     -0.000953
      4.60305     23.48202     18.06742        -0.024069     -0.047937      0.018414
      1.13288     24.77678     18.17559         0.021621     -0.021662     -0.003184
      2.33729     31.28340     18.56809        -0.003760     -0.011191      0.001916
     -0.81851     29.59808     18.57601         0.015490     -0.036203      0.005990
      2.44748     27.92313     18.83781        -0.041443      0.039719     -0.028575
 -----------------------------------------------------------------------------------
    total drift:                                0.012374     -0.003380     -0.000836
```

The whole job in r²SCAN+rVV10, with the crystal's run, took 189 minutes on a machine with 60 CPU cores. For each point the relaxation's driver returned the following. Its force is the largest on a free atom, after the crystal's are taken off.

| Point | Energy (eV) | Work added back (eV) | Largest force (eV/Å) | Surface energy (J/m²) | Expected further fall (J/m²) | Electronic cycles |
| --- | --- | --- | --- | --- | --- | --- |
| 1 | −1365.3380 | −0.0139 | 0.277 | 1.0718 | 0.0075 | 34 |
| 2 | −1365.5678 | −0.0087 | 0.065 | 1.0638 | 0.0003 | 28 |

At the lowest point, γ = (E_slab + W − N e_crystal)/2A = (−1365.5678 + (−0.0087) − 80 × (−17.44219))/(2 × 224.39) = 0.06640 eV/Å², or 1.064 J/m². PET-MAD gave 1.093. The largest force on a held atom is 0.53 eV/Å. The relaxation ends here, since a further step is expected to gain under 0.004 J/m².

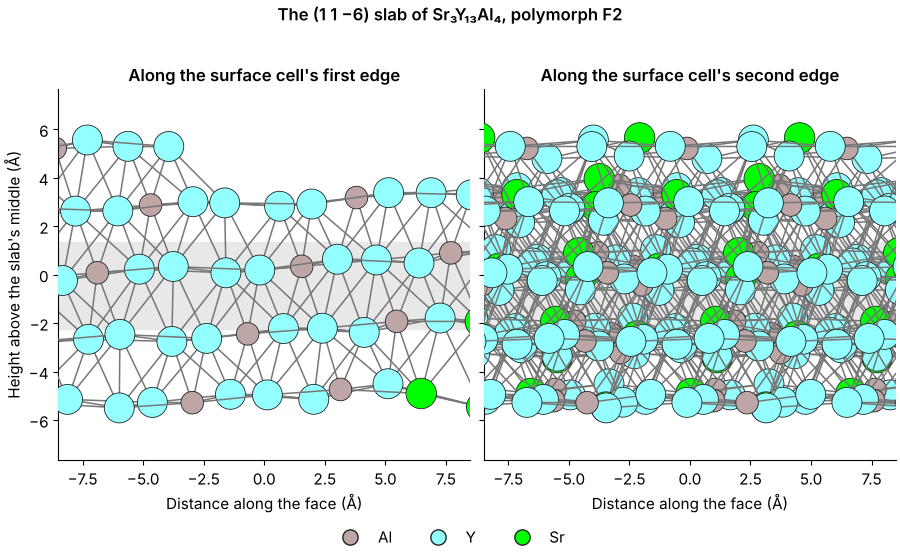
The (1 1 −6) slab at its lowest point in DFT, seen edge on from two directions, with vacuum above and below. The grey band spans the atoms that were held where the crystal has them.

To test the thickness, the same cut is relaxed in PET-MAD with more repeats and a deeper skin of free atoms, in the cut's own symmetry. It returned:

| Atoms | Thickness (Å) | Energy (eV) | Crystal's energy per atom (eV) | γ (J/m²) |
| --- | --- | --- | --- | --- |
| 80 | 11.15 | −342.7025 | −4.666310 | 1.0925 |
| 100 | 13.98 | −436.0335 | −4.666310 | 1.0923 |

To test the mesh, the first point is run again on 7×2×1, with the crystal on 7×2×16. The crystal's energy and then the slab's:

```
  FREE ENERGIE OF THE ION-ELECTRON SYSTEM (eV)
  ---------------------------------------------------
  free  energy   TOTEN  =      -348.90111123 eV

  energy  without entropy=     -348.78645798  energy(sigma->0) =     -348.84378461

  FREE ENERGIE OF THE ION-ELECTRON SYSTEM (eV)
  ---------------------------------------------------
  free  energy   TOTEN  =     -1365.60359832 eV

  energy  without entropy=    -1365.07326209  energy(sigma->0) =    -1365.33843021
```

With −0.0198 eV of work added back, they give 1.0716 J/m² against 1.0718, a change of −0.0002.

Once relaxed it has Sr, Y and Al outermost on top and Y, Sr and Al below. The atom that moved most is Sr 28, by 0.58 Å. The atoms are numbered in the order of VASP's output. In the table x and y lie in the face and z is the height above the slab's middle, all in Å. The move is from the atom's place in the crystal, and a positive outward move is away from the middle. Neighbours are counted out to the bonds' cutoffs.

| Atom | x | y | z | Move | Outward | Neighbours in the crystal, as cut and relaxed |
| --- | --- | --- | --- | --- | --- | --- |
| Al 1 | 4.292 | 24.036 | −5.199 | 0.515 | −0.376 | 8, 4, 5 |
| Al 2 | 2.480 | 32.254 | −5.282 | 0.055 | −0.029 | 8, 6, 6 |
| Al 3 | 5.261 | 4.440 | −4.737 | 0.163 | −0.017 | 8, 6, 6 |
| Al 4 | 1.747 | 19.812 | −3.213 | 0.099 | −0.032 | 8, 6, 6 |
| Al 5 | 2.890 | 26.085 | −2.736 | 0.033 | −0.011 | 8, 8, 8 |
| Al 6 | 3.162 | 0.610 | −2.442 | 0.060 | −0.041 | 8, 8, 8 |
| Al 7 | 4.331 | 6.760 | −1.925 | held |  | 8, 8, 8 |
| Al 8 | 0.748 | 22.110 | −0.417 | held |  | 8, 8, 8 |
| Al 9 | 1.850 | 28.332 | 0.081 | held |  | 8, 8, 8 |
| Al 10 | 2.137 | 2.840 | 0.345 | held |  | 8, 8, 8 |
| Al 11 | 3.262 | 8.996 | 0.903 | held |  | 8, 8, 8 |
| Al 12 | −0.353 | 24.367 | 2.319 | 0.100 | −0.093 | 8, 8, 8 |
| Al 13 | 0.775 | 30.533 | 2.877 | 0.047 | −0.031 | 8, 8, 8 |
| Al 14 | 1.108 | 5.099 | 3.186 | 0.048 | +0.012 | 8, 6, 6 |
| Al 15 | 2.229 | 11.289 | 3.685 | 0.081 | −0.046 | 8, 6, 6 |
| Al 16 | −1.349 | 26.596 | 5.214 | 0.050 | −0.025 | 8, 6, 6 |
| Sr 17 | 2.854 | 10.272 | −5.463 | 0.309 | +0.071 | 12, 6, 6 |
| Sr 18 | 6.082 | 7.774 | −4.903 | 0.262 | +0.146 | 13, 9, 9 |
| Sr 19 | 4.653 | 14.518 | −3.424 | 0.446 | +0.443 | 12, 9, 9 |
| Sr 20 | 1.441 | 12.449 | −2.530 | 0.097 | −0.034 | 12, 10, 10 |
| Sr 21 | 4.930 | 10.213 | −1.929 | held |  | 13, 12, 12 |
| Sr 22 | 3.555 | 16.795 | −0.153 | held |  | 12, 12, 12 |
| Sr 23 | 0.415 | 14.766 | 0.264 | held |  | 12, 12, 12 |
| Sr 24 | 3.861 | 12.449 | 0.899 | held |  | 13, 13, 13 |
| Sr 25 | 2.781 | 19.174 | 2.809 | 0.354 | +0.134 | 12, 10, 10 |
| Sr 26 | −0.444 | 17.164 | 3.305 | 0.340 | +0.213 | 12, 9, 10 |
| Sr 27 | 2.899 | 14.664 | 3.960 | 0.258 | +0.233 | 13, 9, 9 |
| Sr 28 | 0.895 | 21.055 | 5.649 | 0.582 | +0.146 | 12, 6, 7 |
| Y 29 | 1.846 | 29.241 | −5.498 | 0.108 | −0.078 | 12, 8, 8 |
| Y 30 | −1.559 | 30.607 | −5.272 | 0.199 | −0.192 | 12, 8, 8 |
| Y 31 | 1.362 | 25.398 | −5.262 | 0.264 | −0.165 | 12, 8, 8 |
| Y 32 | 4.556 | 27.104 | −5.147 | 0.212 | −0.171 | 12, 9, 9 |
| Y 33 | 1.583 | 3.338 | −5.143 | 0.135 | −0.028 | 12, 8, 8 |
| Y 34 | 4.794 | 1.424 | −4.960 | 0.093 | −0.085 | 14, 10, 10 |
| Y 35 | −0.231 | 33.828 | −4.937 | 0.098 | −0.078 | 12, 9, 9 |
| Y 36 | 2.929 | 6.403 | −4.500 | 0.146 | −0.117 | 12, 9, 9 |
| Y 37 | 1.322 | 16.854 | −3.261 | 0.246 | −0.214 | 13, 9, 9 |
| Y 38 | 4.441 | 18.384 | −3.361 | 0.177 | −0.095 | 12, 8, 8 |
| Y 39 | −0.852 | 24.879 | −2.870 | 0.305 | −0.196 | 12, 11, 11 |
| Y 40 | 2.486 | 22.954 | −2.940 | 0.133 | −0.063 | 14, 12, 12 |
| Y 41 | −0.858 | 21.586 | −3.015 | 0.306 | +0.107 | 12, 9, 10 |
| Y 42 | 0.712 | 31.412 | −2.753 | 0.086 | +0.005 | 12, 12, 12 |
| Y 43 | 4.020 | 32.848 | −2.628 | 0.046 | −0.007 | 12, 12, 12 |
| Y 44 | 0.398 | 27.968 | −2.665 | 0.160 | +0.066 | 12, 12, 12 |
| Y 45 | 3.568 | 29.268 | −2.464 | 0.045 | −0.026 | 12, 12, 12 |
| Y 46 | 0.461 | 5.423 | −2.382 | 0.049 | +0.038 | 12, 12, 12 |
| Y 47 | 3.637 | 3.693 | −2.209 | 0.113 | −0.009 | 14, 14, 14 |
| Y 48 | 0.420 | 2.088 | −2.223 | 0.054 | +0.035 | 12, 12, 12 |
| Y 49 | 1.835 | 8.555 | −1.789 | held |  | 12, 12, 12 |
| Y 50 | 0.204 | 18.980 | −0.648 | held |  | 13, 13, 13 |
| Y 51 | 3.375 | 20.471 | −0.628 | held |  | 12, 12, 12 |
| Y 52 | 4.617 | 26.895 | −0.238 | held |  | 12, 12, 12 |
| Y 53 | 1.308 | 25.234 | −0.175 | held |  | 14, 14, 14 |
| Y 54 | 4.632 | 23.541 | −0.080 | held |  | 12, 12, 12 |
| Y 55 | −0.272 | 33.642 | 0.080 | held |  | 12, 12, 12 |
| Y 56 | 4.726 | 1.109 | 0.193 | held |  | 12, 12, 12 |
| Y 57 | −0.731 | 30.072 | 0.229 | held |  | 12, 12, 12 |
| Y 58 | 2.483 | 31.470 | 0.338 | held |  | 12, 12, 12 |
| Y 59 | 6.024 | 7.684 | 0.485 | held |  | 12, 12, 12 |
| Y 60 | 2.680 | 5.926 | 0.611 | held |  | 14, 14, 14 |
| Y 61 | 6.004 | 4.316 | 0.640 | held |  | 12, 12, 12 |
| Y 62 | 0.766 | 10.792 | 1.039 | held |  | 12, 12, 12 |
| Y 63 | −0.767 | 21.235 | 2.151 | 0.104 | −0.030 | 13, 12, 12 |
| Y 64 | 2.304 | 22.719 | 2.247 | 0.048 | +0.047 | 12, 12, 12 |
| Y 65 | 3.573 | 29.180 | 2.634 | 0.070 | +0.044 | 12, 12, 12 |
| Y 66 | 0.330 | 27.436 | 2.627 | 0.101 | −0.026 | 14, 14, 14 |
| Y 67 | 3.528 | 25.829 | 2.744 | 0.062 | −0.004 | 12, 12, 12 |
| Y 68 | 0.470 | 1.928 | 2.827 | 0.090 | −0.081 | 12, 9, 9 |
| Y 69 | 3.610 | 3.257 | 2.919 | 0.143 | −0.102 | 12, 9, 9 |
| Y 70 | 4.894 | 32.283 | 3.016 | 0.094 | −0.041 | 12, 10, 10 |
| Y 71 | 1.530 | 33.593 | 2.966 | 0.258 | −0.200 | 12, 9, 9 |
| Y 72 | 4.905 | 9.839 | 3.299 | 0.097 | −0.013 | 12, 9, 9 |
| Y 73 | 1.612 | 8.183 | 3.387 | 0.056 | −0.052 | 14, 10, 10 |
| Y 74 | 4.903 | 6.428 | 3.387 | 0.151 | −0.081 | 12, 8, 8 |
| Y 75 | −0.236 | 12.969 | 3.592 | 0.290 | −0.275 | 12, 8, 8 |
| Y 76 | 4.603 | 23.482 | 4.791 | 0.232 | −0.217 | 13, 9, 9 |
| Y 77 | 1.133 | 24.777 | 4.900 | 0.235 | −0.128 | 12, 9, 9 |
| Y 78 | 2.337 | 31.283 | 5.292 | 0.207 | −0.126 | 12, 7, 7 |
| Y 79 | −0.819 | 29.598 | 5.300 | 0.212 | −0.181 | 14, 9, 9 |
| Y 80 | 2.447 | 27.923 | 5.562 | 0.103 | −0.014 | 12, 8, 8 |

These are the cut slab's bonds that have an atom within 2 Å of the outermost ones, with the same pairs of atoms after relaxing.

| Bond | Count | Mean and range as cut (Å) | Relaxed (Å) |
| --- | --- | --- | --- |
| Al–Y | 34 | 3.134 (3.08 to 3.21) | 3.090 (2.88 to 3.23) |
| Al–Sr | 4 | 3.504 (3.50) | 3.480 (3.43 to 3.60) |
| Sr–Sr | 12 | 4.063 (3.76 to 4.48) | 4.197 (3.89 to 4.68) |
| Sr–Y | 13 | 3.841 (3.51 to 4.06) | 3.888 (3.46 to 4.51) |
| Y–Y | 61 | 3.615 (3.36 to 3.78) | 3.569 (3.29 to 3.91) |

No surface stress is taken from this slab, since a held atom is under more than 0.5 eV/Å or has lost a neighbour.

By Tersoff and Hamann's rule, an STM's current follows the density of the states between the Fermi level and the bias, at the tip. The tip is set to follow the density that those states have on average 2.5 Å above the outermost atom, or 8 times their largest near 5 Å if that is more. From VASP's partial densities the program returned:

| States | Window on the slab's zero (eV) | Levels in it | Density followed (e/Å³) | Lowest and highest tip (Å) | Corrugation (Å) |
| --- | --- | --- | --- | --- | --- |
| filled | −0.69 to −0.19 | 69 | 5.07e−04 | 0.38 and 3.60 | 3.22 |
| empty | −0.19 to 0.31 | 80 | 1.02e−03 | 0.12 and 3.43 | 3.31 |

The tip is kept between −2.0 and 5 Å. An image that rests on few levels depends on the k-mesh.

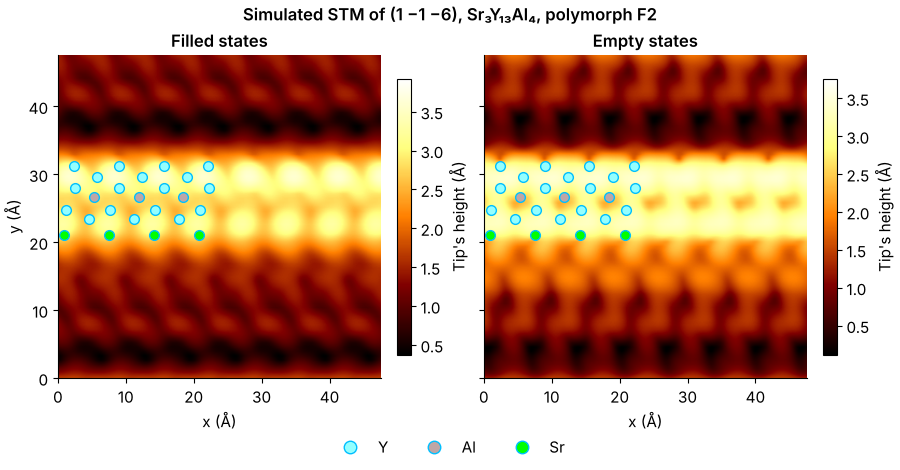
The (1 1 −6) slab's upper side, which is (1 −1 −6), in a simulated constant-current STM, from its filled and empty states within 0.5 eV of the Fermi level. Heights are from the outermost atom, and the atoms within 1.2 Å of that are marked in the left half.

### What the slabs give

| Face | DFT (J/m²) | PET-MAD (J/m²) | Ratio | 2γ in DFT (meV/Å²) |
| --- | --- | --- | --- | --- |
| (001) | 0.578 | 0.539 | 1.07 | 72.1 |
| (312) | 1.028 | 1.059 | 0.97 | 128.3 |
| (1 1 −6) | 1.064 | 1.093 | 0.97 | 132.8 |

The errors of (001) in J/m² are 0.003 for further relaxation, 0.007 for the thickness and 0.000 for the mesh, which combine as √(0.003² + 0.007² + 0.000²) = 0.008. The errors of (312) in J/m² are 0.009 for further relaxation, 0.000 for the thickness and 0.000 for the mesh, which combine as √(0.009² + 0.000² + 0.000²) = 0.009. The errors of (1 1 −6) in J/m² are 0.000 for further relaxation, 0.000 for the thickness and 0.000 for the mesh, which combine as √(0.000² + 0.000² + 0.000²) = 0.000 (rounded up to 0.01). The mesh's was found on (1 1 −6), and is taken for every face. The error bars cover further relaxation, the thickness and the mesh. They don't cover the functional's own error.

The least work that parts the crystal along (001) is that of making two faces, 2γ = 1.156 J/m². A real crack takes more.

### Result

Of the 3 faces calculated in r²SCAN+rVV10, the lowest is (001) at 0.58 ± 0.01 J/m², with Sr outermost. Its cut breaks 2 Sr–Y bonds and 5 Sr–Sr bonds in each surface cell. Making two such faces takes 2γ = 1.16 J/m², or 72 meV/Å². Next come (312) at 1.03 ± 0.01 and (1 1 −6) at 1.06 ± 0.01 J/m². PET-MAD gives 0.54, 1.06 and 1.09 for these. The error bars cover further relaxation, the thickness and the mesh. They don't cover the functional's own error. In PET-MAD the 14 faces run from 0.54 to 1.13 J/m².

By PET-MAD's energies the equilibrium crystal has the most area on (001) (44% of its area), (312) (25%) and (1 1 −6) (8%), with a mean of 0.84 J/m².

### Limits

The faces are clean, in vacuum and at 0 K, and have the crystal's own composition. A rearrangement that one shake missed, a reconstruction in a larger cell, another termination or adsorbed molecules could lower them. The relaxation of (312) ended with forces of up to 0.30 eV/Å. Its next step was expected to gain 0.009 J/m², and later ones could gain more. (001) has one DFT point, at PET-MAD's geometry. (312) has one DFT point, at PET-MAD's geometry. The two sides of (001) differ, so its energy is their mean. The two sides of (312) differ, so its energy is their mean. The two sides of (1 1 −6) differ, so its energy is their mean.

## Adsorption of small molecules on Sr₃Y₁₃Al₄, polymorph F2

### Set-up

The slabs are cut from F2-1, the ordering of polymorph F2 that stands for the most weight at 300 K, 97%. Its indices are those of the surface energies.

The adsorption energy is E = E_both − E_slab − E_molecule, which is negative where the molecule binds. It bears on how the crystal takes to air, and on its use as a sensor or a catalyst.

The face is (001), on its best cut. It is the upper side of the (001) slab, whose other side differs and isn't searched. It is in a slab of 80 atoms whose surface cell is 7.52 by 13.23 Å at 106.5°, with one molecule in it. The sites are searched in PET-MAD, an open machine-learned potential trained on r²SCAN, with the D3 dispersion correction added. In each try the molecule is turned at random, lowered at a random place until it touches, and relaxed together with 12 of the slab's atoms. Those over 4 Å under the top are held. Water is also started split, as OH and H. A molecule counts as split if its own bonds have changed. After each try the molecule is taken away and the face relaxed again. If that lies over 0.05 eV under the clean face, the molecule has also set off a change of the face, and E_slab is the changed face's energy. A try doesn't count if it gains over 6 eV, if it only swaps an H with the slab, or if the molecule or a piece of it ends over 4.5 Å from the slab.

### The search

PET-MAD returned −366.6979 eV for the clean slab, and the following for the molecules alone.

| Molecule | Energy (eV) | Bonds (Å) |
| --- | --- | --- |
| H₂O | −15.3019 | O–H 0.96, O–H 0.96 |
| CO₂ | −24.7570 | C–O 1.16, C–O 1.16 |
| CO | −16.0395 | O–C 1.13 |
| NH₃ | −20.7768 | N–H 1.01, N–H 1.01, N–H 1.01 |

#### H₂O

The contacts are the shortest distance from each of the molecule's elements to the slab, and name the molecule's atom first. The height is its mean above the face's outermost atom.

| Started | Ended | Energy (eV) | E_slab (eV) | Adsorption energy (eV) | Its bonds (Å) | Closest contacts (Å) | Height (Å) | Face's largest move (Å) | Counts |
| --- | --- | --- | --- | --- | --- | --- | --- | --- | --- |
| split | split | −385.7702 | −366.6979 | −3.770 | O–H 0.96 | H–Y 2.35, O–Sr 2.40 | −0.09 | 0.18 | yes |
| split | split | −385.7043 | −366.6979 | −3.704 | O–H 0.97 | H–Y 2.37, O–Sr 2.40 | −0.04 | 0.23 | yes |
| split | split | −385.5635 | −366.6979 | −3.564 | O–H 0.96 | H–Y 2.19, O–Sr 2.39 | −0.52 | 0.35 | yes |
| split | split | −385.5073 | −366.6979 | −3.507 | O–H 0.97 | O–Sr 2.35, H–Y 2.37 | −0.51 | 0.39 | yes |
| split | split | −385.2622 | −366.6979 | −3.262 | O–H 0.98 | H–Sr 2.33, O–Sr 2.36 | 0.20 | 0.53 | yes |
| split | split | −385.2140 | −366.6979 | −3.214 | O–H 0.96 | H–Sr 2.33, O–Sr 2.43 | 0.83 | 0.28 | yes |
| split | split | −385.1526 | −366.6979 | −3.153 | O–H 0.96 | O–Sr 2.34, H–Sr 2.41 | 1.27 | 0.27 | yes |
| split | split | −385.1522 | −366.6979 | −3.152 | O–H 0.96 | O–Sr 2.34, H–Sr 2.40 | 1.26 | 0.28 | yes |
| split | split | −385.1521 | −366.6979 | −3.152 | O–H 0.96 | O–Sr 2.34, H–Sr 2.40 | 1.27 | 0.26 | yes |
| split | split | −385.1300 | −366.6979 | −3.130 | O–H 0.97 | H–Sr 2.32, O–Sr 2.59 | 0.29 | 0.33 | yes |
| split | split | −385.1175 | −366.6979 | −3.118 | O–H 0.96 | O–Sr 2.31, H–Sr 2.40 | 0.76 | 0.59 | yes |
| split | split | −385.0701 | −366.6979 | −3.070 | O–H 0.96 | H–Sr 2.29, O–Sr 2.32 | 1.65 | 0.47 | yes |
| split | split | −384.9233 | −366.6979 | −2.924 | O–H 0.97 | H–Sr 2.31, O–Sr 2.42 | 0.45 | 1.14 | yes |
| split | split | −384.6239 | −366.6979 | −2.624 | O–H 0.98 | O–Sr 2.35, H–Sr 2.48 | 0.29 | 0.71 | yes, though still falling |
| whole | whole | −382.8484 | −366.6979 | −0.849 | O–H 0.99, O–H 0.99 | O–Sr 2.49, H–Sr 2.94 | 0.70 | 0.11 | yes |
| whole | whole | −382.8480 | −366.6979 | −0.848 | O–H 0.98, O–H 0.99 | O–Sr 2.50, H–Sr 2.94 | 0.71 | 0.11 | yes |
| whole | whole | −382.8472 | −366.6979 | −0.847 | O–H 0.99, O–H 0.99 | O–Sr 2.49, H–Sr 2.94 | 0.70 | 0.11 | yes |
| whole | whole | −382.8458 | −366.6979 | −0.846 | O–H 0.98, O–H 0.99 | O–Sr 2.49, H–Sr 2.94 | 0.68 | 0.09 | yes |
| whole | whole | −382.8023 | −366.6979 | −0.803 | O–H 0.97, O–H 0.99 | O–Sr 2.62, H–Sr 2.97 | 2.02 | 0.11 | yes |
| whole | whole | −382.8022 | −366.6979 | −0.802 | O–H 0.97, O–H 1.00 | O–Sr 2.62, H–Sr 2.97 | 1.92 | 0.15 | yes |
| whole | whole | −382.8014 | −366.6979 | −0.802 | O–H 0.97, O–H 1.00 | O–Sr 2.61, H–Sr 2.94 | 1.80 | 0.18 | yes |
| whole | whole | −382.8013 | −366.6979 | −0.802 | O–H 0.97, O–H 0.99 | O–Sr 2.62, H–Sr 2.98 | 1.97 | 0.15 | yes |
| whole | whole | −382.6191 | −366.6979 | −0.619 | O–H 0.97, O–H 0.97 | O–Sr 2.53, H–Sr 3.04 | 2.69 | 0.07 | yes |
| whole | whole | −382.6182 | −366.6979 | −0.618 | O–H 0.97, O–H 0.98 | O–Sr 2.51, H–Sr 2.93 | 1.97 | 0.15 | yes |
| whole | whole | −382.6023 | −366.6979 | −0.603 | O–H 0.96, O–H 0.96 | O–Sr 2.51, H–Sr 3.17 | 2.89 | 0.13 | yes |
| whole | whole | −382.5971 | −366.6979 | −0.597 | O–H 0.97, O–H 1.00 | O–Sr 2.54, H–Sr 2.99 | 1.22 | 0.26 | yes |
| whole | whole | −382.5784 | −366.6979 | −0.579 | O–H 0.96, O–H 0.97 | O–Sr 2.52, H–Sr 3.08 | 2.77 | 0.18 | yes |
| whole | whole | −382.5564 | −366.6979 | −0.557 | O–H 0.97, O–H 0.97 | O–Sr 2.53, H–Sr 3.02 | 2.62 | 0.48 | yes |

#### CO₂

| Started | Ended | Energy (eV) | E_slab (eV) | Adsorption energy (eV) | Its bonds (Å) | Closest contacts (Å) | Height (Å) | Face's largest move (Å) | Counts |
| --- | --- | --- | --- | --- | --- | --- | --- | --- | --- |
| whole | whole | −395.2588 | −366.6979 | −3.804 | C–O 1.42, C–O 1.48 | O–Y 2.32, C–Sr 2.63 | −1.74 | 2.98 | yes |
| whole | whole | −395.2088 | −366.6979 | −3.754 | C–O 1.30, C–O 1.32 | O–Sr 2.38, C–Sr 2.58 | 0.08 | 0.57 | yes |
| whole | whole | −394.9225 | −366.6979 | −3.468 | C–O 1.31, C–O 1.33 | O–Sr 2.36, C–Sr 2.60 | −0.19 | 0.80 | yes |
| whole | whole | −394.9107 | −366.6979 | −3.456 | C–O 1.34, C–O 1.34 | O–Sr 2.48, C–Sr 2.61 | −0.19 | 1.19 | yes |
| whole | whole | −394.7720 | −366.6979 | −3.317 | C–O 1.30, C–O 1.33 | O–Sr 2.38, C–Sr 2.59 | −0.03 | 0.95 | yes |
| whole | whole | −394.6897 | −366.6979 | −3.235 | C–O 1.33, C–O 1.33 | O–Sr 2.36, C–Sr 2.81 | −0.97 | 2.79 | yes |
| whole | whole | −393.4393 | −366.6979 | −1.984 | C–O 1.26, C–O 1.27 | O–Sr 2.36, C–Sr 2.59 | 1.25 | 1.75 | yes |
| whole | whole | −393.3532 | −366.6979 | −1.898 | C–O 1.26, C–O 1.26 | O–Sr 2.38, C–Sr 2.54 | 1.68 | 0.46 | yes |
| whole | whole | −393.3480 | −366.6979 | −1.893 | C–O 1.26, C–O 1.26 | O–Sr 2.37, C–Sr 2.54 | 1.73 | 0.64 | yes |
| whole | whole | −391.8063 | −366.6979 | −0.351 | C–O 1.16, C–O 1.17 | O–Sr 5.82, C–Sr 6.74 | 6.58 | 0.03 | no: it left the face |
| whole | whole | −391.7394 | −366.6979 | −0.285 | C–O 1.16, C–O 1.17 | O–Sr 4.69, C–Sr 5.35 | 5.28 | 0.06 | no: it left the face |
| whole | whole | −391.6933 | −366.6979 | −0.238 | C–O 1.16, C–O 1.20 | O–Sr 2.56, C–Sr 3.43 | 1.56 | 0.50 | yes, though still falling |
| whole | whole | −391.6506 | −366.6979 | −0.196 | C–O 1.16, C–O 1.18 | O–Sr 2.61, C–Sr 3.61 | 3.60 | 0.15 | yes |
| whole | whole | −391.6274 | −366.6979 | −0.173 | C–O 1.16, C–O 1.18 | O–Sr 2.67, C–Sr 3.53 | 2.76 | 0.29 | yes, though still falling |

#### CO

| Started | Ended | Energy (eV) | E_slab (eV) | Adsorption energy (eV) | Its bonds (Å) | Closest contacts (Å) | Height (Å) | Face's largest move (Å) | Counts |
| --- | --- | --- | --- | --- | --- | --- | --- | --- | --- |
| whole | whole | −386.1901 | −366.6979 | −3.453 | O–C 1.44 | C–Y 2.33, O–Y 2.34 | −1.92 | 2.94 | yes, though still falling |
| whole | whole | −386.1298 | −366.6979 | −3.392 | O–C 1.41 | C–Y 2.20, O–Sr 2.34 | −2.07 | 2.66 | yes |
| whole | whole | −386.1289 | −366.6979 | −3.392 | O–C 1.41 | C–Y 2.20, O–Sr 2.34 | −2.06 | 2.65 | yes |
| whole | whole | −385.9127 | −366.6979 | −3.175 | O–C 1.42 | C–Y 2.38, O–Sr 2.46 | −1.47 | 1.79 | yes |
| whole | whole | −385.7845 | −366.6979 | −3.047 | O–C 1.40 | C–Y 2.22, O–Sr 2.33 | −2.20 | 3.26 | yes |
| whole | whole | −385.3907 | −366.6979 | −2.653 | O–C 1.40 | O–Sr 2.31, C–Sr 2.59 | −1.15 | 2.28 | yes, though still falling |
| whole | whole | −385.3390 | −366.6979 | −2.602 | O–C 1.42 | O–Y 2.34, C–Sr 2.37 | −1.43 | 2.43 | yes, though still falling |
| whole | whole | −384.3894 | −366.6979 | −1.652 | O–C 1.29 | C–Sr 2.46, O–Sr 2.46 | −0.33 | 0.49 | yes, though still falling |
| whole | whole | −383.5801 | −366.6979 | −0.843 | O–C 1.21 | C–Sr 2.53, O–Sr 2.93 | 1.17 | 0.37 | yes, though still falling |
| whole | whole | −383.5263 | −366.6979 | −0.789 | O–C 1.19 | C–Sr 2.53, O–Sr 2.60 | 1.92 | 0.13 | yes |
| whole | whole | −383.5176 | −366.6979 | −0.780 | O–C 1.19 | C–Sr 2.55, O–Sr 2.59 | 2.05 | 0.15 | yes |
| whole | whole | −383.5163 | −366.6979 | −0.779 | O–C 1.19 | C–Sr 2.54, O–Sr 2.59 | 2.05 | 0.15 | yes |
| whole | whole | −383.4968 | −366.6979 | −0.759 | O–C 1.19 | C–Sr 2.54, O–Sr 2.59 | 2.12 | 0.13 | yes |
| whole | whole | −383.2371 | −366.6979 | −0.500 | O–C 1.15 | C–Sr 2.68, O–Sr 3.83 | 2.81 | 0.29 | yes, though still falling |

#### NH₃

| Started | Ended | Energy (eV) | E_slab (eV) | Adsorption energy (eV) | Its bonds (Å) | Closest contacts (Å) | Height (Å) | Face's largest move (Å) | Counts |
| --- | --- | --- | --- | --- | --- | --- | --- | --- | --- |
| whole | whole | −388.1728 | −366.6979 | −0.698 | N–H 1.01, N–H 1.01, N–H 1.01 | N–Sr 2.70, H–Sr 3.17 | 2.96 | 0.11 | yes |
| whole | whole | −388.1720 | −366.6979 | −0.697 | N–H 1.01, N–H 1.01, N–H 1.01 | N–Sr 2.68, H–Sr 3.15 | 2.94 | 0.12 | yes |
| whole | whole | −388.1698 | −366.6979 | −0.695 | N–H 1.01, N–H 1.01, N–H 1.01 | N–Sr 2.69, H–Sr 3.14 | 2.91 | 0.11 | yes |
| whole | whole | −388.1658 | −366.6979 | −0.691 | N–H 1.01, N–H 1.01, N–H 1.01 | N–Sr 2.68, H–Sr 3.14 | 2.93 | 0.07 | yes |
| whole | whole | −388.1607 | −366.6979 | −0.686 | N–H 1.01, N–H 1.01, N–H 1.01 | N–Sr 2.68, H–Sr 3.12 | 2.92 | 0.08 | yes |
| whole | whole | −388.1585 | −366.6979 | −0.684 | N–H 1.01, N–H 1.01, N–H 1.01 | N–Sr 2.69, H–Sr 3.15 | 2.95 | 0.47 | yes |
| whole | whole | −388.1532 | −366.6979 | −0.679 | N–H 1.01, N–H 1.01, N–H 1.02 | N–Sr 2.67, H–Sr 3.10 | 2.82 | 0.10 | yes |
| whole | whole | −388.1449 | −366.6979 | −0.670 | N–H 1.01, N–H 1.01, N–H 1.01 | N–Sr 2.69, H–Sr 3.14 | 2.86 | 0.18 | yes |
| whole | whole | −388.1442 | −366.6979 | −0.670 | N–H 1.01, N–H 1.01, N–H 1.02 | N–Sr 2.67, H–Sr 3.07 | 2.71 | 0.11 | yes |
| whole | whole | −388.1173 | −366.6979 | −0.643 | N–H 1.01, N–H 1.02, N–H 1.02 | N–Sr 2.65, H–Sr 3.06 | 2.07 | 0.20 | yes |
| whole | whole | −388.1155 | −366.6979 | −0.641 | N–H 1.01, N–H 1.02, N–H 1.02 | N–Sr 2.65, H–Sr 3.09 | 2.06 | 0.24 | yes |
| whole | whole | −388.1132 | −366.6979 | −0.639 | N–H 1.01, N–H 1.02, N–H 1.02 | N–Sr 2.65, H–Sr 3.06 | 2.14 | 0.21 | yes |
| whole | whole | −388.0983 | −366.6979 | −0.624 | N–H 1.01, N–H 1.02, N–H 1.02 | N–Sr 2.66, H–Sr 3.09 | 2.22 | 0.28 | yes |
| whole | whole | −388.0955 | −366.6979 | −0.621 | N–H 1.01, N–H 1.02, N–H 1.02 | N–Sr 2.65, H–Sr 3.11 | 2.19 | 0.26 | yes |

For the most strongly bound try, CO₂, E = −395.2588 − (−366.6979) − (−24.7570) = −3.804 eV. The whole search took 9 minutes on a machine with 60 CPU cores.

### Result

| Molecule | PET-MAD (eV) | Closest contacts (Å) |
| --- | --- | --- |
| CO₂ | −3.80 | O–Y 2.32, C–Sr 2.63 |
| H₂O, split | −3.77 | H–Y 2.35, O–Sr 2.40 |
| CO | −3.45 or lower | C–Y 2.33, O–Y 2.34 |
| H₂O | −0.85 | O–Sr 2.49, H–Sr 2.94 |
| NH₃ | −0.70 | N–Sr 2.70, H–Sr 3.17 |

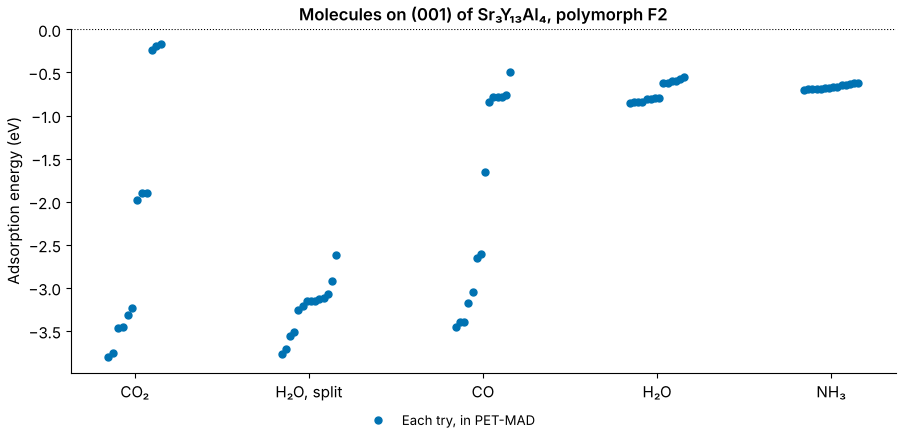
The adsorption energy at the end of each try that counts. Below zero the molecule is bound.

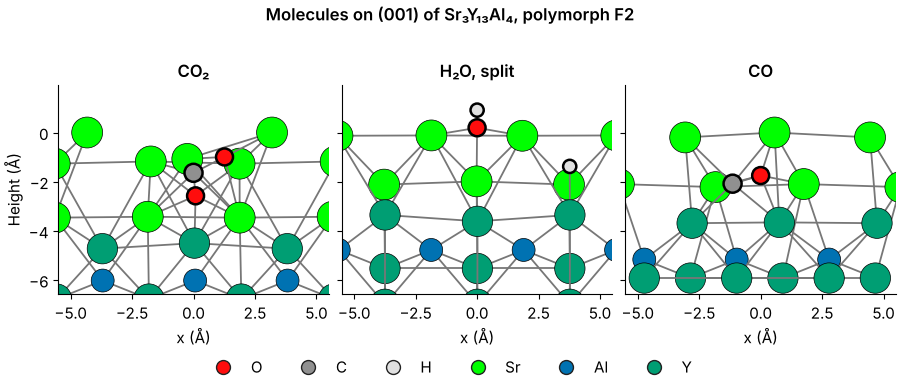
The geometries of the most strongly bound molecules in PET-MAD, seen along y, with a slice of the slab 7.2 Å deep. The molecule's atoms have heavy outlines and are drawn in front, and heights are from the face's outermost atom, which can lie outside the slice.

### Limits

These are static energies at 0 K for one molecule in each cell, with no zero-point energy or entropy. No barrier to splitting was calculated, and a search from random starts can miss the lowest site. Molecules with a spin, such as O₂, were left out, as PET-MAD has none. A try of CO₂ that ended 4.7 Å from the slab still has −0.28 eV, so PET-MAD probably overbinds this molecule by about that much. The lowest try of CO hadn't finished relaxing, so its energy is an upper bound in PET-MAD. Under CO₂ an atom of the face moves 3.0 Å. Under CO an atom of the face moves 2.9 Å. No try has a value in DFT, so these have no error bar.
